# Simulated properties of ErCrInO5, polymorph F1 (part 1 of 2)

The nominal charges in ErCrInO5 are Er +3, Cr +6, In +1 and O -2. A structure search gave the polymorphs and their orderings their names. “The learned potential” is the interatomic potential of that search. PET-MAD and PET-OMat are open learned potentials, and are named wherever they're used. Our DFT code, like VASP, is a plane-wave DFT code. These logs supplement a report on the compound, whose other calculations supply the inputs that aren't derived here.

F1-1, one ordering of polymorph F1, as relaxed in r²SCAN+rVV10 with no U, in fractional coordinates:
Pmc21; a 5.892, b 7.624, c 8.440, α 90.0, β 90.0, γ 90.0
Er 2b 0.500 0.359 0.166
Er 2b 0.500 0.074 0.847
Cr 4c 0.746 0.718 0.013
In 2a 0.000 0.119 0.155
In 2a 0.000 0.346 0.842
O 2b 0.500 0.876 0.080
O 2a 0.000 0.609 0.922
O 4c 0.269 0.851 0.812
O 2b 0.500 0.577 0.932
O 4c 0.261 0.417 0.684
O 2a 0.000 0.850 0.125
O 4c 0.753 0.223 0.991
Er has 6 or 8 O at 2.19–2.58 Å; Cr has 6 O at 1.77–2.03 Å; In has 5 or 6 O at 2.07–2.37 Å.
By those neighbours, the Er polyhedra share corners and edges with one another and form sheets; the Cr polyhedra share edges with one another and form chains; the In polyhedra share corners and edges with one another and form chains. All the bonds between cations and anions together form a three-dimensional network.

A calculation below may use another cell or other axes, or relax the structure again.

## The Hubbard U of ErCrInO5, polymorph F1

Semilocal functionals spread the electrons of a partly filled d or f shell too far, because each electron partly repels itself. DFT+U adds a penalty on fractional occupations of that shell, and its strength U has to come from somewhere. Here it is calculated in two ways, in VASP 6.6.1 with r²SCAN.

The structure is state F1-1 of polymorph F1. These are its lattice vectors in Å, and its atoms with their fractional coordinates:

```
   5.8925    0.0000    0.0000
   0.0000    7.6239    0.0000
   0.0000    0.0000    8.4399
1 O 0.5000 0.8761 0.0796
2 O 0.0000 0.6090 0.9216
3 O 0.2694 0.8512 0.8124
4 O 0.5000 0.5775 0.9321
5 O 0.5000 0.4225 0.4320
6 O 0.5000 0.1239 0.5796
7 O 0.2609 0.4166 0.6840
8 O 0.2694 0.1488 0.3124
9 O 0.2609 0.5834 0.1840
10 O 0.0000 0.8501 0.1246
11 O 0.7391 0.5834 0.1840
12 O 0.7306 0.8512 0.8124
13 O 0.7306 0.1488 0.3124
14 O 0.7391 0.4166 0.6840
15 O 0.0000 0.3910 0.4216
16 O 1.0000 0.1499 0.6246
17 O 0.7535 0.2235 0.9912
18 O 0.2465 0.7765 0.4912
19 O 0.2465 0.2235 0.9912
20 O 0.7535 0.7765 0.4912
21 Cr 0.7460 0.7185 0.0128
22 Cr 0.2540 0.7185 0.0128
23 Cr 0.7460 0.2815 0.5128
24 Cr 0.2540 0.2815 0.5128
25 In 0.0000 0.1194 0.1547
26 In 0.0000 0.3465 0.8420
27 In 0.0000 0.8806 0.6547
28 In 1.0000 0.6535 0.3420
29 Er 0.5000 0.3591 0.1659
30 Er 0.5000 0.0735 0.8472
31 Er 0.5000 0.9265 0.3472
32 Er 0.5000 0.6409 0.6659
```

### The U that matches a hybrid functional

A hybrid functional removes part of the same self-interaction error as a U does, with no parameter for each element. So one way to fix U is to ask at which value r²SCAN+U leaves the same moment on the open shell as HSE06 does. That moment measures how far the shell's electrons are shared with its neighbours. All these runs have the cell of 32 atoms, a 2×2×2 k-mesh and a cutoff of 500 eV, so that they can be compared directly. The U has Dudarev's form, in which it stands for U − J. Every run starts from the orbitals at U = 4 eV, directly or through its neighbours in U, and is restarted if it doesn't settle, sometimes from free atoms. The inputs shown are excerpts, and the cycles shown are the last start's last. HSE06 has PRECFOCK = Fast. In the tables of moments, ion 21 is Cr, ion 22 is Cr, ion 23 is Cr, ion 24 is Cr.

#### r²SCAN+U at U = 0 eV

```
DAV:  33    -0.497455392065E+03    0.66050E-04   -0.12027E-04  4144   0.102E-01    0.165E-01
DAV:  34    -0.497455364455E+03    0.27610E-04   -0.23455E-04  4888   0.903E-02
   1 F= -.49745536E+03 E0= -.49745536E+03  d E =-.241771E-47  mag=     8.0000

 magnetization (x)
# of ion       s       p       d       f       tot
   21        0.010   0.014   1.900   0.000   1.924
   22        0.010   0.014   1.900   0.000   1.924
   23        0.010   0.014   1.900   0.000   1.924
   24        0.010   0.014   1.900   0.000   1.924
```

| Spin | Highest filled level (eV) | Lowest empty level (eV) |
| --- | --- | --- |
| 1 | 4.6402 | 5.2873 |
| 2 | 3.7673 | 6.6999 |

The gap is 5.2873 − (4.6402) = 0.6471 eV.

#### r²SCAN+U at U = 2 eV

```
DAV:  19    -0.491931640199E+03   -0.13475E-03   -0.29774E-04  6112   0.128E-01    0.494E-01
DAV:  20    -0.491931612635E+03    0.27564E-04   -0.29899E-05  3888   0.115E-01
   1 F= -.49193161E+03 E0= -.49193161E+03  d E =-.551813E-21  mag=     8.0000

 magnetization (x)
# of ion       s       p       d       f       tot
   21        0.011   0.014   1.951   0.000   1.976
   22        0.011   0.014   1.951   0.000   1.976
   23        0.011   0.014   1.951   0.000   1.976
   24        0.011   0.014   1.951   0.000   1.976
```

| Spin | Highest filled level (eV) | Lowest empty level (eV) |
| --- | --- | --- |
| 1 | 4.1526 | 5.4286 |
| 2 | 3.7896 | 7.0746 |

The gap is 5.4286 − (4.1526) = 1.2760 eV.

#### r²SCAN+U at U = 4 eV

```
ENCUT = 500
LASPH = True
LMAXMIX = 6
EDIFF = 3.2e-05
ISMEAR = 0
SIGMA = 0.03
ISPIN = 2
LDAU = True
LDAUTYPE = 2
LDAUL = -1 2 -1 -1
LDAUU = 0 4 0 0
LDAUJ = 0 0 0 0
METAGGA = R2SCAN
ISTART = 0
ICHARG = 2
```

```
DAV:  27    -0.486650077166E+03   -0.46633E-04   -0.21353E-04  5584   0.151E-01    0.164E-02
DAV:  28    -0.486650104837E+03   -0.27671E-04   -0.16536E-04  5672   0.952E-02
   1 F= -.48665010E+03 E0= -.48665010E+03  d E =-.365042E-61  mag=     7.9999

 magnetization (x)
# of ion       s       p       d       f       tot
   21        0.011   0.015   1.997   0.000   2.023
   22        0.011   0.015   1.997   0.000   2.023
   23        0.011   0.015   1.997   0.000   2.023
   24        0.011   0.015   1.997   0.000   2.023
```

| Spin | Highest filled level (eV) | Lowest empty level (eV) |
| --- | --- | --- |
| 1 | 3.9145 | 5.6398 |
| 2 | 3.8274 | 7.4882 |

The gap is 5.6398 − (3.9145) = 1.7253 eV.

#### r²SCAN+U at U = 6 eV

```
DAV:  10    -0.481590106494E+03   -0.15798E-03   -0.68879E-04  8832   0.296E-01    0.626E-02
DAV:  11    -0.481590123183E+03   -0.16689E-04   -0.18978E-04  6400   0.212E-01
   1 F= -.48159012E+03 E0= -.48159012E+03  d E =-.248436E-17  mag=     8.0000

 magnetization (x)
# of ion       s       p       d       f       tot
   21        0.011   0.015   2.037   0.000   2.064
   22        0.011   0.015   2.037   0.000   2.064
   23        0.011   0.015   2.037   0.000   2.064
   24        0.011   0.015   2.037   0.000   2.064
```

| Spin | Highest filled level (eV) | Lowest empty level (eV) |
| --- | --- | --- |
| 1 | 3.8378 | 5.9222 |
| 2 | 3.8605 | 7.8404 |

The gap is 5.9222 − (3.8605) = 2.0617 eV.

#### r²SCAN+U at U = 8 eV

```
DAV:  12    -0.476749021370E+03   -0.42162E-04   -0.96419E-05  5320   0.144E-01    0.351E-02
DAV:  13    -0.476749034532E+03   -0.13162E-04   -0.23197E-05  4424   0.139E-01
   1 F= -.47674903E+03 E0= -.47674903E+03  d E =-.797757E-19  mag=     8.0000

 magnetization (x)
# of ion       s       p       d       f       tot
   21        0.011   0.016   2.077   0.000   2.104
   22        0.011   0.016   2.077   0.000   2.104
   23        0.011   0.016   2.077   0.000   2.104
   24        0.011   0.016   2.077   0.000   2.104
```

| Spin | Highest filled level (eV) | Lowest empty level (eV) |
| --- | --- | --- |
| 1 | 3.8859 | 6.3305 |
| 2 | 3.8939 | 8.0096 |

The gap is 6.3305 − (3.8939) = 2.4366 eV.

#### r²SCAN+U at U = 10 eV

```
DAV:  14    -0.472137681650E+03   -0.44755E-04   -0.17229E-04  5952   0.154E-01    0.237E-02
DAV:  15    -0.472137696043E+03   -0.14393E-04   -0.51675E-05  4760   0.973E-02
   1 F= -.47213770E+03 E0= -.47213770E+03  d E =-.137909E-63  mag=     8.0000

 magnetization (x)
# of ion       s       p       d       f       tot
   21        0.012   0.016   2.128   0.000   2.156
   22        0.012   0.016   2.128   0.000   2.156
   23        0.012   0.016   2.128   0.000   2.156
   24        0.012   0.016   2.128   0.000   2.156
```

| Spin | Highest filled level (eV) | Lowest empty level (eV) |
| --- | --- | --- |
| 1 | 3.9364 | 6.6233 |
| 2 | 3.9265 | 8.0374 |

The gap is 6.6233 − (3.9364) = 2.6869 eV.

#### HSE06

```
ENCUT = 500
LASPH = True
LMAXMIX = 6
EDIFF = 0.000128
ISMEAR = 0
SIGMA = 0.03
ISPIN = 2
GGA = PE
LHFCALC = True
HFSCREEN = 0.20787
PRECFOCK = Fast
ISTART = 1
ICHARG = 0
```

```
DAV:   9    -0.306004249120E+03    0.12877E-03   -0.25824E-04  5400   0.196E-01    0.231E-01
DAV:  10    -0.306004198226E+03    0.50894E-04   -0.29701E-04  5640   0.183E-01
   1 F= -.30600420E+03 E0= -.30600420E+03  d E =-.217570E-12  mag=     8.0000

 magnetization (x)
# of ion       s       p       d       f       tot
   21        0.010   0.014   1.936   0.000   1.960
   22        0.010   0.014   1.936   0.000   1.960
   23        0.010   0.014   1.936   0.000   1.960
   24        0.010   0.014   1.936   0.000   1.960
```

| Spin | Highest filled level (eV) | Lowest empty level (eV) |
| --- | --- | --- |
| 1 | 3.3918 | 5.8195 |
| 2 | 3.0680 | 7.3329 |

The gap is 5.8195 − (3.3918) = 2.4277 eV.

#### Matching

The gap matches HSE06's at U = 6 + 2 × (2.4277 − 2.0617) / (2.4366 − 2.0617) = 7.95 eV. Between those runs, 0.1 eV of gap is worth 0.53 eV of U.

The gap reaches half of HSE06's at U = 0 + 2 × (1.2139 − 0.6471) / (1.2760 − 0.6471) = 1.80 eV. No shell that gets a U is given a lower one, so that the crystal stays clearly an insulator, as it is in HSE06.

Cr's mean moment is 1.9360 μB in HSE06, and 1.9000 and 1.9510 at U = 0 and 2 eV. So U = 0 + 2 × (1.9360 − 1.9000) / (1.9510 − 1.9000) = 1.41 eV. Atom by atom the same working gives 1.41, 1.41, 1.41, 1.41, and those that match have a standard deviation of 0.00 eV. The moment changes by 0.0255 μB per eV there, so its last printed digit is worth 0.04 eV. In quadrature these give ± 0.04 eV, which is numerical only.

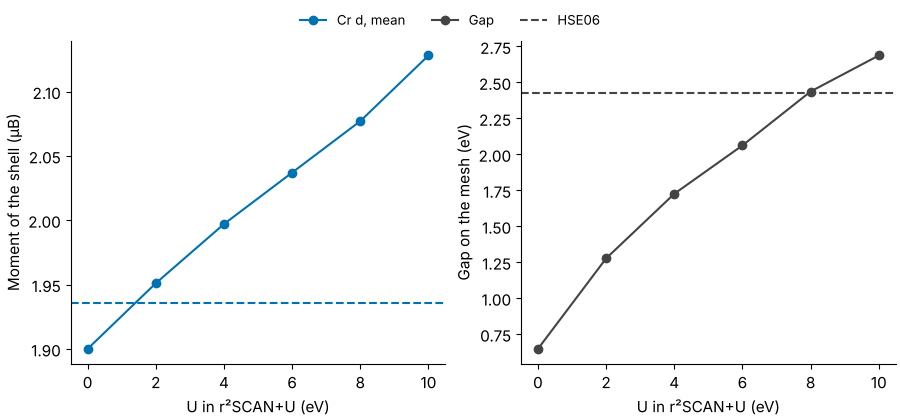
The open shell's moment (left) and the gap (right) in r²SCAN+U against U. The dashed lines are HSE06's values on the same cell and k-mesh.

### Linear response

The exact energy is straight between whole numbers of electrons, and a semilocal functional's is curved. DFT+U assumes that the same should hold for one shell. Linear response measures that curvature. The levels of one atom's shell are lowered by a small amount α, and the shell's electrons N are counted. With the density held the answer is χ₀ = dN/dα, which comes from the orbitals mixing anew, and in a metal also from their refilling. Once the density is self-consistent it is χ, which the electrons' repulsion has made smaller. Then U = 1/χ − 1/χ₀. In VASP the shift is LDAUTYPE = 3, whose LDAUU and LDAUJ lower the two spins' levels. It can't be joined with a U, so the state that answers is plain r²SCAN's. A meta-GGA's potential depends on the kinetic-energy density too, so that is held along with the density. The occupation matrices are held with them, which is why the bare count is read from the table of charges. Only the shifted atom's own answer is inverted, and not the matrix over all sites.

#### Cr (atom 21), in a cell of 32 atoms

The cell is the primitive one, which puts the shifted atom's nearest image 5.89 Å away, and the k-mesh is 3×2×2. The shifted atom is made a species of its own, so these outputs number the ions anew, with it as ion 1. Of the other Cr, ion 30 lies 2.9 Å from it, ion 31 lies 5.38 Å from it, ion 32 lies 6.11 Å from it.

The main lines of the ground state's input and its cycles, both from its last start if it needed several, the shell's occupation matrix for each spin, and the charges and moments:

```
ENCUT = 500
LASPH = True
LMAXMIX = 6
EDIFF = 6.4e-07
ISMEAR = 0
SIGMA = 0.03
ISPIN = 2
METAGGA = R2SCAN
LDAU = True
LDAUTYPE = 3
LDAUL = 2 -1 -1 -1 2
LDAUU = 0 0 0 0 0
LDAUJ = 0 0 0 0 0
ISTART = 0
ICHARG = 2
```

```
       N       E                     dE             d eps       ncg     rms          rms(c)
DAV:   1     0.823169759977E+04    0.82317E+04   -0.66325E+04  8552   0.522E+03
DAV:   2     0.338156852916E+04   -0.48501E+04   -0.43715E+04  7258   0.192E+03
DAV:   3     0.819823939454E+03   -0.25617E+04   -0.24252E+04  8898   0.975E+02
DAV:   4    -0.134988023282E+03   -0.95481E+03   -0.87855E+03 10360   0.719E+02
DAV:   5    -0.451015282643E+03   -0.31603E+03   -0.29616E+03  9736   0.537E+02
DAV:   6    -0.579168192949E+03   -0.12815E+03   -0.12231E+03 10624   0.341E+02    0.109E+02
DAV:   7    -0.485675454746E+03    0.93493E+02   -0.45960E+02 10080   0.254E+02    0.623E+01
DAV:   8    -0.489156426733E+03   -0.34810E+01   -0.16725E+02 10624   0.129E+02    0.404E+01
DAV:   9    -0.493083049567E+03   -0.39266E+01   -0.61453E+01 10600   0.800E+01    0.315E+01
DAV:  10    -0.495471589576E+03   -0.23885E+01   -0.36193E+01 10544   0.564E+01    0.171E+01
DAV:  11    -0.496975508718E+03   -0.15039E+01   -0.15133E+01 10616   0.369E+01    0.121E+01
DAV:  12    -0.497219619731E+03   -0.24411E+00   -0.56136E+00 10624   0.226E+01    0.794E+00
DAV:  13    -0.497201453574E+03    0.18166E-01   -0.35862E+00 10608   0.187E+01    0.452E+00
DAV:  14    -0.497346208858E+03   -0.14476E+00   -0.14740E+00 10496   0.105E+01    0.298E+00
DAV:  15    -0.497427121930E+03   -0.80913E-01   -0.81504E-01 10624   0.710E+00    0.103E+00
DAV:  16    -0.497453927065E+03   -0.26805E-01   -0.37191E-01 10544   0.493E+00    0.624E-01
DAV:  17    -0.497468197908E+03   -0.14271E-01   -0.17252E-01 10624   0.236E+00    0.363E-01
DAV:  18    -0.497475517473E+03   -0.73196E-02   -0.84533E-02 10560   0.169E+00    0.278E-01
DAV:  19    -0.497479995250E+03   -0.44778E-02   -0.43294E-02 10624   0.101E+00    0.163E-01
DAV:  20    -0.497482072685E+03   -0.20774E-02   -0.21245E-02 10560   0.795E-01    0.103E-01
DAV:  21    -0.497483193540E+03   -0.11209E-02   -0.10809E-02 10624   0.453E-01    0.561E-02
DAV:  22    -0.497483711977E+03   -0.51844E-03   -0.56858E-03 10456   0.376E-01    0.323E-02
DAV:  23    -0.497484038137E+03   -0.32616E-03   -0.29335E-03  9680   0.246E-01    0.234E-02
DAV:  24    -0.497484167631E+03   -0.12949E-03   -0.15418E-03  8656   0.167E-01    0.183E-02
DAV:  25    -0.497484260916E+03   -0.93285E-04   -0.80625E-04  8312   0.119E-01    0.135E-02
DAV:  26    -0.497484294504E+03   -0.33588E-04   -0.42826E-04  8152   0.853E-02    0.482E-03
DAV:  27    -0.497484325055E+03   -0.30551E-04   -0.22471E-04  6320   0.620E-02    0.593E-03
DAV:  28    -0.497484331460E+03   -0.64047E-05   -0.11895E-04  6016   0.451E-02    0.241E-03
DAV:  29    -0.497484341203E+03   -0.97432E-05   -0.62952E-05  5680   0.334E-02    0.316E-03
DAV:  30    -0.497484342154E+03   -0.95062E-06   -0.33532E-05  5592   0.269E-02    0.102E-03
DAV:  31    -0.497484345807E+03   -0.36536E-05   -0.17840E-05  5440   0.198E-02    0.159E-03
DAV:  32    -0.497484345719E+03    0.88712E-07   -0.95351E-06  5280   0.172E-02    0.646E-04
DAV:  33    -0.497484347038E+03   -0.13193E-05   -0.50587E-06  5032   0.135E-02    0.854E-04
DAV:  34    -0.497484346890E+03    0.14794E-06   -0.27434E-06  4912   0.119E-02
   1 F= -.49748435E+03 E0= -.49748435E+03  d E =-.854436E-11  mag=     8.0000
```

```
spin component  1
  0.3938 -0.0911 -0.1540 -0.1416 -0.0990
 -0.0911  0.5373  0.1577  0.0513 -0.1878
 -0.1540  0.1577  0.5387  0.1934 -0.0387
 -0.1416  0.0513  0.1934  0.4704  0.1595
 -0.0990 -0.1878 -0.0387  0.1595  0.7227
spin component  2
  0.1904  0.0051  0.0163  0.0627  0.0049
  0.0051  0.1851 -0.0747 -0.0046  0.0567
  0.0163 -0.0747  0.1408 -0.0115 -0.0217
  0.0627 -0.0046 -0.0115  0.1447 -0.0150
  0.0049  0.0567 -0.0217 -0.0150  0.0953
```

```
 total charge
# of ion       s       p       d       f       tot
    1        2.111   6.208   3.391   0.043  11.753
   30        2.111   6.208   3.391   0.043  11.753
   31        2.111   6.208   3.391   0.043  11.753
   32        2.111   6.208   3.391   0.043  11.753

 magnetization (x)
# of ion       s       p       d       f       tot
    1        0.010   0.014   1.898   0.000   1.923
   30        0.010   0.014   1.898   0.000   1.923
   31        0.010   0.014   1.898   0.000   1.923
   32        0.010   0.014   1.898   0.000   1.923
```

The two traces add to 2.6629 + 0.7563 = 3.4192 d electrons. The table of charges is a slightly different projection, and has 3.391. A run with the density held has this input, and a self-consistent one ICHARG = 1 in place of 11:

```
ENCUT = 500
LASPH = True
LMAXMIX = 6
EDIFF = 6.4e-07
ISMEAR = 0
SIGMA = 0.03
ISPIN = 2
METAGGA = R2SCAN
LDAU = True
LDAUTYPE = 3
LDAUL = 2 -1 -1 -1 2
LDAUU = 0.2 0.0 0.0 0.0 0.0
LDAUJ = 0.2 0.0 0.0 0.0 0.0
ISTART = 1
ICHARG = 11
```

With the density held, and LDAUU = 0 and LDAUJ = 0, which should give back the ground state:

```
DAV:   5    -0.497484347348E+03   -0.21471E-07   -0.21080E-07  4288   0.745E-03
DAV:   6    -0.497484347367E+03   -0.19114E-07   -0.19268E-07  4288   0.724E-03
   1 F= -.49748435E+03 E0= -.49748435E+03  d E =-.284861E-17  mag=     8.0000

 total charge
# of ion       s       p       d       f       tot
    1        2.111   6.208   3.391   0.043  11.753
   30        2.111   6.208   3.391   0.043  11.753
   31        2.111   6.208   3.391   0.043  11.753
   32        2.111   6.208   3.391   0.043  11.753

 magnetization (x)
# of ion       s       p       d       f       tot
    1        0.010   0.014   1.898   0.000   1.923
   30        0.010   0.014   1.898   0.000   1.923
   31        0.010   0.014   1.898   0.000   1.923
   32        0.010   0.014   1.898   0.000   1.923
```

With the density held, and LDAUU = 0.2 and LDAUJ = 0.2:

```
DAV:   5    -0.498175246346E+03   -0.78183E-06   -0.78154E-06  4528   0.267E-02
DAV:   6    -0.498175246720E+03   -0.37410E-06   -0.37417E-06  4480   0.202E-02
   1 F= -.49817525E+03 E0= -.49817525E+03  d E =-.757861E-38  mag=     8.0000

 total charge
# of ion       s       p       d       f       tot
    1        2.111   6.208   3.461   0.043  11.823
   30        2.111   6.208   3.385   0.043  11.747
   31        2.111   6.208   3.391   0.043  11.753
   32        2.111   6.208   3.390   0.043  11.752

 magnetization (x)
# of ion       s       p       d       f       tot
    1        0.010   0.014   1.914   0.000   1.938
   30        0.010   0.014   1.893   0.000   1.918
   31        0.010   0.014   1.898   0.000   1.923
   32        0.010   0.014   1.898   0.000   1.922
```

With the density held, and LDAUU = -0.2 and LDAUJ = -0.2:

```
DAV:   5    -0.496807350050E+03   -0.82380E-06   -0.82384E-06  4552   0.262E-02
DAV:   6    -0.496807350442E+03   -0.39224E-06   -0.39208E-06  4480   0.201E-02
   1 F= -.49680735E+03 E0= -.49680735E+03  d E =-.250653E-48  mag=     8.0000

 total charge
# of ion       s       p       d       f       tot
    1        2.111   6.208   3.323   0.043  11.685
   30        2.111   6.208   3.397   0.043  11.759
   31        2.111   6.208   3.391   0.043  11.753
   32        2.111   6.208   3.392   0.043  11.754

 magnetization (x)
# of ion       s       p       d       f       tot
    1        0.010   0.014   1.883   0.000   1.908
   30        0.010   0.014   1.904   0.000   1.928
   31        0.010   0.014   1.899   0.000   1.923
   32        0.010   0.014   1.899   0.000   1.924
```

Self-consistent, with LDAUU = 0.2 and LDAUJ = 0.2:

```
DAV:  11    -0.498169830780E+03    0.15291E-05   -0.85581E-07  4464   0.175E-02    0.451E-03
DAV:  12    -0.498169831077E+03   -0.29730E-06   -0.31631E-07  4216   0.117E-02
   1 F= -.49816983E+03 E0= -.49816983E+03  d E =-.151998E-14  mag=     8.0000

spin component  1
  0.3959 -0.0904 -0.1530 -0.1412 -0.0985
 -0.0904  0.5391  0.1577  0.0508 -0.1869
 -0.1530  0.1577  0.5415  0.1920 -0.0382
 -0.1412  0.0508  0.1920  0.4728  0.1585
 -0.0985 -0.1869 -0.0382  0.1585  0.7242
spin component  2
  0.1920  0.0051  0.0164  0.0631  0.0050
  0.0051  0.1865 -0.0751 -0.0046  0.0570
  0.0164 -0.0751  0.1418 -0.0116 -0.0217
  0.0631 -0.0046 -0.0116  0.1459 -0.0150
  0.0050  0.0570 -0.0217 -0.0150  0.0962
```

The traces are 2.6735 + 0.7624 = 3.4359.

Self-consistent, with LDAUU = -0.2 and LDAUJ = -0.2:

```
DAV:  11    -0.496802156289E+03   -0.92146E-06   -0.65616E-07  4352   0.126E-02    0.363E-03
DAV:  12    -0.496802156176E+03    0.11233E-06   -0.34493E-07  4288   0.110E-02
   1 F= -.49680216E+03 E0= -.49680216E+03  d E =-.527379E-56  mag=     8.0000

spin component  1
  0.3918 -0.0917 -0.1549 -0.1419 -0.0995
 -0.0917  0.5354  0.1576  0.0519 -0.1887
 -0.1549  0.1576  0.5359  0.1947 -0.0391
 -0.1419  0.0519  0.1947  0.4680  0.1604
 -0.0995 -0.1887 -0.0391  0.1604  0.7212
spin component  2
  0.1888  0.0050  0.0163  0.0623  0.0048
  0.0050  0.1838 -0.0742 -0.0047  0.0564
  0.0163 -0.0742  0.1398 -0.0115 -0.0216
  0.0623 -0.0047 -0.0115  0.1435 -0.0149
  0.0048  0.0564 -0.0216 -0.0149  0.0945
```

The traces are 2.6523 + 0.7504 = 3.4027.

With the density held, and LDAUU = 0.1 and LDAUJ = 0.1:

```
DAV:   5    -0.497828022942E+03   -0.28089E-06   -0.28071E-06  4440   0.226E-02
DAV:   6    -0.497828023077E+03   -0.13506E-06   -0.13525E-06  4288   0.175E-02
   1 F= -.49782802E+03 E0= -.49782802E+03  d E =-.151390E-19  mag=     8.0000

 total charge
# of ion       s       p       d       f       tot
    1        2.111   6.208   3.426   0.043  11.788
   30        2.111   6.208   3.388   0.043  11.750
   31        2.111   6.208   3.391   0.043  11.753
   32        2.111   6.208   3.390   0.043  11.752

 magnetization (x)
# of ion       s       p       d       f       tot
    1        0.010   0.014   1.906   0.000   1.931
   30        0.010   0.014   1.896   0.000   1.921
   31        0.010   0.014   1.898   0.000   1.923
   32        0.010   0.014   1.898   0.000   1.923
```

With the density held, and LDAUU = -0.1 and LDAUJ = -0.1:

```
DAV:   5    -0.497144143531E+03   -0.28472E-06   -0.28468E-06  4424   0.226E-02
DAV:   6    -0.497144143667E+03   -0.13650E-06   -0.13612E-06  4288   0.176E-02
   1 F= -.49714414E+03 E0= -.49714414E+03  d E =-.304289E-14  mag=     8.0000

 total charge
# of ion       s       p       d       f       tot
    1        2.111   6.208   3.357   0.043  11.719
   30        2.111   6.208   3.394   0.043  11.756
   31        2.111   6.208   3.391   0.043  11.753
   32        2.111   6.208   3.391   0.043  11.753

 magnetization (x)
# of ion       s       p       d       f       tot
    1        0.010   0.014   1.891   0.000   1.915
   30        0.010   0.014   1.901   0.000   1.925
   31        0.010   0.014   1.899   0.000   1.923
   32        0.010   0.014   1.899   0.000   1.923
```

Self-consistent, with LDAUU = 0.1 and LDAUJ = 0.1:

```
DAV:  10    -0.497826677720E+03    0.90317E-06   -0.11027E-06  4712   0.144E-02    0.275E-03
DAV:  11    -0.497826677511E+03    0.20881E-06   -0.56788E-07  4288   0.136E-02
   1 F= -.49782668E+03 E0= -.49782668E+03  d E =-.140203E-14  mag=     8.0000

spin component  1
  0.3949 -0.0907 -0.1535 -0.1414 -0.0988
 -0.0907  0.5382  0.1577  0.0511 -0.1874
 -0.1535  0.1577  0.5401  0.1927 -0.0385
 -0.1414  0.0511  0.1927  0.4716  0.1590
 -0.0988 -0.1874 -0.0385  0.1590  0.7235
spin component  2
  0.1912  0.0051  0.0164  0.0629  0.0050
  0.0051  0.1858 -0.0749 -0.0046  0.0569
  0.0164 -0.0749  0.1413 -0.0116 -0.0217
  0.0629 -0.0046 -0.0116  0.1453 -0.0150
  0.0050  0.0569 -0.0217 -0.0150  0.0957
```

The traces are 2.6683 + 0.7593 = 3.4276.

Self-consistent, with LDAUU = -0.1 and LDAUJ = -0.1:

```
DAV:   9    -0.497142840271E+03   -0.25948E-06   -0.51758E-07  4376   0.159E-02    0.454E-03
DAV:  10    -0.497142840829E+03   -0.55893E-06   -0.50636E-07  4312   0.122E-02
   1 F= -.49714284E+03 E0= -.49714284E+03  d E =-.593411E-13  mag=     8.0000

spin component  1
  0.3928 -0.0914 -0.1545 -0.1417 -0.0992
 -0.0914  0.5364  0.1577  0.0516 -0.1883
 -0.1545  0.1577  0.5373  0.1940 -0.0389
 -0.1417  0.0516  0.1940  0.4692  0.1600
 -0.0992 -0.1883 -0.0389  0.1600  0.7220
spin component  2
  0.1896  0.0050  0.0163  0.0625  0.0049
  0.0050  0.1845 -0.0744 -0.0046  0.0566
  0.0163 -0.0744  0.1403 -0.0115 -0.0216
  0.0625 -0.0046 -0.0115  0.1441 -0.0149
  0.0049  0.0566 -0.0216 -0.0149  0.0949
```

The traces are 2.6577 + 0.7534 = 3.4111.

With the density held, and LDAUU = 0.2 and LDAUJ = -0.2:

```
DAV:   5    -0.497872611281E+03   -0.78746E-06   -0.78721E-06  4552   0.265E-02
DAV:   6    -0.497872611655E+03   -0.37431E-06   -0.37453E-06  4480   0.202E-02
   1 F= -.49787261E+03 E0= -.49787261E+03  d E =-.104446E-37  mag=     8.0000

 total charge
# of ion       s       p       d       f       tot
    1        2.111   6.208   3.408   0.043  11.770
   30        2.111   6.208   3.386   0.043  11.748
   31        2.111   6.208   3.391   0.043  11.753
   32        2.111   6.208   3.390   0.043  11.752

 magnetization (x)
# of ion       s       p       d       f       tot
    1        0.010   0.014   1.968   0.000   1.992
   30        0.010   0.014   1.893   0.000   1.917
   31        0.010   0.014   1.898   0.000   1.923
   32        0.010   0.014   1.898   0.000   1.922
```

With the density held, and LDAUU = -0.2 and LDAUJ = 0.2:

```
DAV:   5    -0.497109985114E+03   -0.81816E-06   -0.81818E-06  4528   0.264E-02
DAV:   6    -0.497109985507E+03   -0.39238E-06   -0.39172E-06  4480   0.202E-02
   1 F= -.49710999E+03 E0= -.49710999E+03  d E =-.173797E-48  mag=     8.0000

 total charge
# of ion       s       p       d       f       tot
    1        2.111   6.208   3.377   0.043  11.739
   30        2.111   6.208   3.396   0.043  11.758
   31        2.111   6.208   3.391   0.043  11.753
   32        2.111   6.208   3.392   0.043  11.754

 magnetization (x)
# of ion       s       p       d       f       tot
    1        0.010   0.014   1.829   0.000   1.854
   30        0.010   0.014   1.904   0.000   1.929
   31        0.010   0.014   1.899   0.000   1.923
   32        0.010   0.014   1.899   0.000   1.924
```

Self-consistent, with LDAUU = 0.2 and LDAUJ = -0.2:

```
DAV:   9    -0.497876215023E+03    0.48622E-07   -0.67843E-06  7504   0.265E-02    0.402E-03
DAV:  10    -0.497876215028E+03   -0.48458E-08   -0.18124E-06  5576   0.130E-02
   1 F= -.49787622E+03 E0= -.49787622E+03  d E =-.678340E-18  mag=     8.0000

spin component  1
  0.4049 -0.0877 -0.1488 -0.1410 -0.0957
 -0.0877  0.5464  0.1576  0.0484 -0.1830
 -0.1488  0.1576  0.5523  0.1855 -0.0354
 -0.1410  0.0484  0.1855  0.4838  0.1536
 -0.0957 -0.1830 -0.0354  0.1536  0.7306
spin component  2
  0.1781  0.0041  0.0146  0.0605  0.0036
  0.0041  0.1747 -0.0720 -0.0038  0.0537
  0.0146 -0.0720  0.1313 -0.0093 -0.0221
  0.0605 -0.0038 -0.0093  0.1341 -0.0130
  0.0036  0.0537 -0.0221 -0.0130  0.0885
```

The traces are 2.7180 + 0.7067 = 3.4247.

Self-consistent, with LDAUU = -0.2 and LDAUJ = 0.2:

```
DAV:   9    -0.497113924445E+03   -0.19608E-05   -0.76648E-06  7544   0.258E-02    0.366E-03
DAV:  10    -0.497113924760E+03   -0.31577E-06   -0.18400E-06  5464   0.133E-02
   1 F= -.49711392E+03 E0= -.49711392E+03  d E =-.409277E-55  mag=     8.0000

spin component  1
  0.3825 -0.0941 -0.1589 -0.1426 -0.1020
 -0.0941  0.5273  0.1579  0.0541 -0.1924
 -0.1589  0.1579  0.5249  0.2006 -0.0413
 -0.1426  0.0541  0.2006  0.4575  0.1651
 -0.1020 -0.1924 -0.0413  0.1651  0.7142
spin component  2
  0.2034  0.0062  0.0183  0.0648  0.0065
  0.0062  0.1960 -0.0771 -0.0056  0.0599
  0.0183 -0.0771  0.1510 -0.0142 -0.0210
  0.0648 -0.0056 -0.0142  0.1561 -0.0172
  0.0065  0.0599 -0.0210 -0.0172  0.1028
```

The traces are 2.6064 + 0.8093 = 3.4157.

For shifts of ±0.2 eV, χ₀ = (3.461 − 3.323) / 0.4 = 0.34500 and χ = (3.4359 − 3.4027) / 0.4 = 0.08300 electrons per eV. So U = 1/χ − 1/χ₀ = 12.05 − 2.90 = 9.15 eV, which the rounding of the printed numbers leaves uncertain by 0.05.

The energy falls by Nα + χα²/2, so the last cycles' energies give the same quantities by another road: χ₀ = (2 × (-497.4843474) − (-498.1752467) − (-496.8073504)) / 0.2² = 0.34756, and χ = (2 × (-497.4843469) − (-498.1698311) − (-496.8021562)) / 0.2² = 0.08234. From these U = 9.27 eV.

For shifts of ±0.1 eV, χ₀ = (3.426 − 3.357) / 0.2 = 0.34500 and χ = (3.4276 − 3.4111) / 0.2 = 0.08250 electrons per eV. So U = 1/χ − 1/χ₀ = 12.12 − 2.90 = 9.22 eV, which the rounding of the printed numbers leaves uncertain by 0.10.

The energy falls by Nα + χα²/2, so the last cycles' energies give the same quantities by another road: χ₀ = (2 × (-497.4843474) − (-497.8280231) − (-497.1441437)) / 0.1² = 0.34720, and χ = (2 × (-497.4843469) − (-497.8266775) − (-497.1428408)) / 0.1² = 0.08246. From these U = 9.25 eV.

For Hund's J the two spins are counted apart. With the density held they are half the sum and half the difference of the charge and the moment.

| Run | Lowering of ↑ (eV) | Of ↓ (eV) | ↑ electrons | ↓ electrons |
| --- | --- | --- | --- | --- |
| bare | 0.2 | 0.2 | 2.6875 | 0.7735 |
| bare | -0.2 | -0.2 | 2.6030 | 0.7200 |
| bare | 0.2 | -0.2 | 2.6880 | 0.7200 |
| bare | -0.2 | 0.2 | 2.6030 | 0.7740 |
| screened | 0.2 | 0.2 | 2.6735 | 0.7624 |
| screened | -0.2 | -0.2 | 2.6523 | 0.7504 |
| screened | 0.2 | -0.2 | 2.7180 | 0.7067 |
| screened | -0.2 | 0.2 | 2.6064 | 0.8093 |

Half the sum of the two kinds of shift's slopes is the answer to ↑ alone, and half their difference that to ↓ alone. With a row for each spin that answers and a column for each that is shifted, χ₀ = [[0.2119, -0.0006], [-0.0006, 0.1344]] and χ = [[0.1660, -0.1130], [-0.1133, 0.1433]]. Then f = χ⁻¹ − χ₀⁻¹ = [[8.32, 10.27], [10.29, 7.67]] eV, and J = (f↑↓ + f↓↑ − f↑↑ − f↓↓) / 4 = 1.14 eV. With no numerical error f↑↓ and f↓↑ would be equal. That formula weighs the two spins equally. Under opposite shifts they really change by a = 0.2790 and b = -0.2565 per eV, and with those weights J = −((f↑↑ − f↓↑)a + (f↑↓ − f↓↓)b) / (2(a − b)) = 1.13 eV. The latter is the one quoted, and moving the printed numbers at random by their rounding moves it by 0.010 eV.

#### Cr (atom 21), in a cell of 64 atoms

The cell is the primitive one repeated 2×1×1, which puts the shifted atom's nearest image 7.62 Å away, and the k-mesh is 2×2×2. The shifted atom is made a species of its own, so these outputs number the ions anew, with it as ion 1. Of the other Cr, ion 58 lies 2.9 Å from it, ion 59 lies 5.38 Å from it, ion 60 lies 6.11 Å from it, ion 61 lies 5.89 Å from it, ion 62 lies 2.99 Å from it, ion 63 lies 7.98 Å from it, ion 64 lies 6.15 Å from it.

The main lines of the ground state's input and its cycles, both from its last start if it needed several, the shell's occupation matrix for each spin, and the charges and moments:

```
ENCUT = 500
LASPH = True
LMAXMIX = 6
EDIFF = 1.28e-06
ISMEAR = 0
SIGMA = 0.03
ISPIN = 2
METAGGA = R2SCAN
LDAU = True
LDAUTYPE = 3
LDAUL = 2 -1 -1 -1 2
LDAUU = 0 0 0 0 0
LDAUJ = 0 0 0 0 0
ISTART = 0
ICHARG = 2
```

```
       N       E                     dE             d eps       ncg     rms          rms(c)
DAV:   1     0.188499752257E+05    0.18850E+05   -0.10208E+05 15683   0.525E+03
DAV:   2     0.834499692289E+04   -0.10505E+05   -0.91815E+04 12880   0.187E+03
DAV:   3     0.222500800577E+04   -0.61200E+04   -0.57980E+04 15152   0.961E+02
DAV:   4     0.218746523070E+02   -0.22031E+04   -0.20329E+04 20389   0.794E+02
DAV:   5    -0.728763719645E+03   -0.75064E+03   -0.68141E+03 19632   0.582E+02
DAV:   6    -0.106004690626E+04   -0.33128E+03   -0.30340E+03 21070   0.390E+02    0.159E+02
DAV:   7    -0.949223699864E+03    0.11082E+03   -0.13789E+03 20432   0.304E+02    0.890E+01
DAV:   8    -0.968230297498E+03   -0.19007E+02   -0.48606E+02 21184   0.168E+02    0.536E+01
DAV:   9    -0.980386216291E+03   -0.12156E+02   -0.18215E+02 21184   0.908E+01    0.348E+01
DAV:  10    -0.987921886993E+03   -0.75357E+01   -0.92150E+01 21136   0.685E+01    0.177E+01
DAV:  11    -0.991960821706E+03   -0.40389E+01   -0.41603E+01 20360   0.472E+01    0.167E+01
DAV:  12    -0.993629680355E+03   -0.16689E+01   -0.17901E+01 21168   0.226E+01    0.136E+01
DAV:  13    -0.994041081829E+03   -0.41140E+00   -0.10149E+01 20688   0.213E+01    0.799E+00
DAV:  14    -0.994520478229E+03   -0.47940E+00   -0.54375E+00 21184   0.122E+01    0.407E+00
DAV:  15    -0.994771071276E+03   -0.25059E+00   -0.24874E+00 19760   0.827E+00    0.163E+00
DAV:  16    -0.994848346110E+03   -0.77275E-01   -0.12017E+00 20792   0.569E+00    0.108E+00
DAV:  17    -0.994906462988E+03   -0.58117E-01   -0.60858E-01 20816   0.338E+00    0.569E-01
DAV:  18    -0.994934366194E+03   -0.27903E-01   -0.31862E-01 21152   0.226E+00    0.322E-01
DAV:  19    -0.994951733886E+03   -0.17368E-01   -0.16436E-01 20808   0.169E+00    0.321E-01
DAV:  20    -0.994959701062E+03   -0.79672E-02   -0.82179E-02 20160   0.119E+00    0.139E-01
DAV:  21    -0.994964203832E+03   -0.45028E-02   -0.42550E-02 21056   0.716E-01    0.125E-01
DAV:  22    -0.994966272191E+03   -0.20684E-02   -0.22784E-02 20448   0.545E-01    0.453E-02
DAV:  23    -0.994967564743E+03   -0.12926E-02   -0.11855E-02 20784   0.371E-01    0.703E-02
DAV:  24    -0.994968114549E+03   -0.54981E-03   -0.62215E-03 18672   0.241E-01    0.348E-02
DAV:  25    -0.994968492067E+03   -0.37752E-03   -0.32949E-03 17176   0.182E-01    0.434E-02
DAV:  26    -0.994968623406E+03   -0.13134E-03   -0.17668E-03 15256   0.135E-01    0.151E-02
DAV:  27    -0.994968745087E+03   -0.12168E-03   -0.93947E-04 14664   0.941E-02    0.235E-02
DAV:  28    -0.994968778094E+03   -0.33007E-04   -0.49829E-04 13144   0.668E-02    0.134E-02
DAV:  29    -0.994968818587E+03   -0.40493E-04   -0.26602E-04 12416   0.506E-02    0.149E-02
DAV:  30    -0.994968826091E+03   -0.75041E-05   -0.14223E-04 11872   0.398E-02    0.809E-03
DAV:  31    -0.994968839919E+03   -0.13828E-04   -0.76006E-05 11296   0.300E-02    0.815E-03
DAV:  32    -0.994968841391E+03   -0.14724E-05   -0.41008E-05 10936   0.241E-02    0.504E-03
DAV:  33    -0.994968846766E+03   -0.53748E-05   -0.22109E-05 10528   0.201E-02    0.443E-03
DAV:  34    -0.994968846850E+03   -0.84074E-07   -0.12074E-05 10232   0.168E-02
   1 F= -.99496885E+03 E0= -.99496885E+03  d E =-.573562E-16  mag=    16.0000
```

```
spin component  1
  0.3938 -0.0911 -0.1540 -0.1416 -0.0990
 -0.0911  0.5373  0.1577  0.0513 -0.1879
 -0.1540  0.1577  0.5387  0.1934 -0.0388
 -0.1416  0.0513  0.1934  0.4704  0.1596
 -0.0990 -0.1879 -0.0388  0.1596  0.7227
spin component  2
  0.1904  0.0051  0.0163  0.0627  0.0049
  0.0051  0.1852 -0.0747 -0.0046  0.0567
  0.0163 -0.0747  0.1408 -0.0115 -0.0217
  0.0627 -0.0046 -0.0115  0.1447 -0.0150
  0.0049  0.0567 -0.0217 -0.0150  0.0953
```

```
 total charge
# of ion       s       p       d       f       tot
    1        2.111   6.208   3.391   0.043  11.753
   58        2.111   6.208   3.391   0.043  11.753
   59        2.111   6.208   3.391   0.043  11.753
   60        2.111   6.208   3.391   0.043  11.753
   61        2.111   6.208   3.391   0.043  11.753
   62        2.111   6.208   3.391   0.043  11.753
   63        2.111   6.208   3.391   0.043  11.753
   64        2.111   6.208   3.391   0.043  11.753

 magnetization (x)
# of ion       s       p       d       f       tot
    1        0.010   0.014   1.898   0.000   1.923
   58        0.010   0.014   1.898   0.000   1.923
   59        0.010   0.014   1.898   0.000   1.923
   60        0.010   0.014   1.898   0.000   1.923
   61        0.010   0.014   1.898   0.000   1.923
   62        0.010   0.014   1.898   0.000   1.923
   63        0.010   0.014   1.898   0.000   1.923
   64        0.010   0.014   1.898   0.000   1.923
```

The two traces add to 2.6629 + 0.7564 = 3.4193 d electrons. The table of charges is a slightly different projection, and has 3.391. A run with the density held has this input, and a self-consistent one ICHARG = 1 in place of 11:

```
ENCUT = 500
LASPH = True
LMAXMIX = 6
EDIFF = 1.28e-06
ISMEAR = 0
SIGMA = 0.03
ISPIN = 2
METAGGA = R2SCAN
LDAU = True
LDAUTYPE = 3
LDAUL = 2 -1 -1 -1 2
LDAUU = 0.2 0.0 0.0 0.0 0.0
LDAUJ = 0.2 0.0 0.0 0.0 0.0
ISTART = 1
ICHARG = 11
```

With the density held, and LDAUU = 0 and LDAUJ = 0, which should give back the ground state:

```
DAV:   5    -0.994968851107E+03   -0.11967E-06   -0.11964E-06  8336   0.130E-02
DAV:   6    -0.994968851214E+03   -0.10705E-06   -0.10676E-06  8320   0.124E-02
   1 F= -.99496885E+03 E0= -.99496885E+03  d E =-.142850E-36  mag=    16.0000

 total charge
# of ion       s       p       d       f       tot
    1        2.111   6.208   3.391   0.043  11.753
   58        2.111   6.208   3.391   0.043  11.753
   59        2.111   6.208   3.391   0.043  11.753
   60        2.111   6.208   3.391   0.043  11.753
   61        2.111   6.208   3.391   0.043  11.753
   62        2.111   6.208   3.391   0.043  11.753
   63        2.111   6.208   3.391   0.043  11.753
   64        2.111   6.208   3.391   0.043  11.753

 magnetization (x)
# of ion       s       p       d       f       tot
    1        0.010   0.014   1.898   0.000   1.923
   58        0.010   0.014   1.898   0.000   1.923
   59        0.010   0.014   1.898   0.000   1.923
   60        0.010   0.014   1.898   0.000   1.923
   61        0.010   0.014   1.898   0.000   1.923
   62        0.010   0.014   1.898   0.000   1.923
   63        0.010   0.014   1.898   0.000   1.923
   64        0.010   0.014   1.898   0.000   1.923
```

With the density held, and LDAUU = 0.2 and LDAUJ = 0.2:

```
DAV:   5    -0.995659772514E+03   -0.10384E-05   -0.10382E-05  9016   0.245E-02
DAV:   6    -0.995659773004E+03   -0.49023E-06   -0.49051E-06  8808   0.183E-02
   1 F= -.99565977E+03 E0= -.99565977E+03  d E =-.156211E-29  mag=    16.0000

 total charge
# of ion       s       p       d       f       tot
    1        2.111   6.208   3.462   0.043  11.823
   58        2.111   6.208   3.388   0.043  11.749
   59        2.111   6.208   3.391   0.043  11.753
   60        2.111   6.208   3.390   0.043  11.752
   61        2.111   6.208   3.391   0.043  11.753
   62        2.111   6.208   3.389   0.043  11.750
   63        2.111   6.208   3.391   0.043  11.753
   64        2.111   6.208   3.390   0.043  11.752

 magnetization (x)
# of ion       s       p       d       f       tot
    1        0.010   0.014   1.914   0.000   1.939
   58        0.010   0.014   1.895   0.000   1.920
   59        0.010   0.014   1.898   0.000   1.923
   60        0.010   0.014   1.898   0.000   1.922
   61        0.010   0.014   1.898   0.000   1.923
   62        0.010   0.014   1.896   0.000   1.921
   63        0.010   0.014   1.898   0.000   1.923
   64        0.010   0.014   1.898   0.000   1.922
```

With the density held, and LDAUU = -0.2 and LDAUJ = -0.2:

```
DAV:   5    -0.994291875204E+03   -0.10846E-05   -0.10839E-05  8984   0.244E-02
DAV:   6    -0.994291875715E+03   -0.51099E-06   -0.51137E-06  8808   0.182E-02
   1 F= -.99429188E+03 E0= -.99429188E+03  d E =-.314332E-13  mag=    16.0000

 total charge
# of ion       s       p       d       f       tot
    1        2.111   6.208   3.323   0.043  11.685
   58        2.111   6.208   3.394   0.043  11.756
   59        2.111   6.208   3.391   0.043  11.753
   60        2.111   6.208   3.391   0.043  11.753
   61        2.111   6.208   3.391   0.043  11.753
   62        2.111   6.208   3.393   0.043  11.755
   63        2.111   6.208   3.391   0.043  11.753
   64        2.111   6.208   3.391   0.043  11.753

 magnetization (x)
# of ion       s       p       d       f       tot
    1        0.010   0.014   1.883   0.000   1.907
   58        0.010   0.014   1.901   0.000   1.926
   59        0.010   0.014   1.898   0.000   1.923
   60        0.010   0.014   1.899   0.000   1.923
   61        0.010   0.014   1.899   0.000   1.923
   62        0.010   0.014   1.900   0.000   1.925
   63        0.010   0.014   1.898   0.000   1.923
   64        0.010   0.014   1.899   0.000   1.923
```

Self-consistent, with LDAUU = 0.2 and LDAUJ = 0.2:

```
DAV:  10    -0.995654336042E+03    0.64566E-05   -0.23397E-05 16912   0.398E-02    0.206E-02
DAV:  11    -0.995654335689E+03    0.35249E-06   -0.51729E-06 12176   0.200E-02
   1 F= -.99565434E+03 E0= -.99565434E+03  d E =-.126660E-15  mag=    16.0000

spin component  1
  0.3959 -0.0904 -0.1530 -0.1412 -0.0985
 -0.0904  0.5392  0.1577  0.0507 -0.1869
 -0.1530  0.1577  0.5416  0.1919 -0.0382
 -0.1412  0.0507  0.1919  0.4728  0.1586
 -0.0985 -0.1869 -0.0382  0.1586  0.7242
spin component  2
  0.1920  0.0051  0.0164  0.0631  0.0050
  0.0051  0.1865 -0.0751 -0.0046  0.0570
  0.0164 -0.0751  0.1418 -0.0116 -0.0218
  0.0631 -0.0046 -0.0116  0.1459 -0.0150
  0.0050  0.0570 -0.0218 -0.0150  0.0962
```

The traces are 2.6737 + 0.7624 = 3.4361.

Self-consistent, with LDAUU = -0.2 and LDAUJ = -0.2:

```
DAV:  11    -0.994286657329E+03   -0.14402E-05   -0.64598E-06 13232   0.200E-02    0.127E-02
DAV:  12    -0.994286658014E+03   -0.68456E-06   -0.11293E-06  8640   0.122E-02
   1 F= -.99428666E+03 E0= -.99428666E+03  d E =-.105137E-11  mag=    16.0000

spin component  1
  0.3918 -0.0917 -0.1550 -0.1420 -0.0995
 -0.0917  0.5355  0.1577  0.0518 -0.1888
 -0.1550  0.1577  0.5358  0.1947 -0.0392
 -0.1420  0.0518  0.1947  0.4680  0.1605
 -0.0995 -0.1888 -0.0392  0.1605  0.7212
spin component  2
  0.1888  0.0050  0.0163  0.0623  0.0048
  0.0050  0.1839 -0.0743 -0.0047  0.0564
  0.0163 -0.0743  0.1397 -0.0115 -0.0216
  0.0623 -0.0047 -0.0115  0.1435 -0.0149
  0.0048  0.0564 -0.0216 -0.0149  0.0945
```

The traces are 2.6523 + 0.7504 = 3.4027.

With the density held, and LDAUU = 0.2 and LDAUJ = -0.2:

```
DAV:   5    -0.995357118378E+03   -0.10106E-05   -0.10100E-05  8960   0.245E-02
DAV:   6    -0.995357118867E+03   -0.48857E-06   -0.48915E-06  8808   0.183E-02
   1 F= -.99535712E+03 E0= -.99535712E+03  d E =-.156211E-29  mag=    16.0000

 total charge
# of ion       s       p       d       f       tot
    1        2.111   6.208   3.408   0.043  11.770
   58        2.111   6.208   3.388   0.043  11.750
   59        2.111   6.208   3.391   0.043  11.753
   60        2.111   6.208   3.390   0.043  11.752
   61        2.111   6.208   3.391   0.043  11.753
   62        2.111   6.208   3.389   0.043  11.751
   63        2.111   6.208   3.391   0.043  11.753
   64        2.111   6.208   3.390   0.043  11.752

 magnetization (x)
# of ion       s       p       d       f       tot
    1        0.010   0.014   1.968   0.000   1.992
   58        0.010   0.014   1.895   0.000   1.920
   59        0.010   0.014   1.898   0.000   1.923
   60        0.010   0.014   1.898   0.000   1.922
   61        0.010   0.014   1.898   0.000   1.923
   62        0.010   0.014   1.896   0.000   1.920
   63        0.010   0.014   1.898   0.000   1.923
   64        0.010   0.014   1.898   0.000   1.922
```

With the density held, and LDAUU = -0.2 and LDAUJ = 0.2:

```
DAV:   5    -0.994594529339E+03   -0.11126E-05   -0.11121E-05  9040   0.245E-02
DAV:   6    -0.994594529852E+03   -0.51264E-06   -0.51272E-06  8808   0.182E-02
   1 F= -.99459453E+03 E0= -.99459453E+03  d E =-.314332E-13  mag=    16.0000

 total charge
# of ion       s       p       d       f       tot
    1        2.111   6.208   3.377   0.043  11.739
   58        2.111   6.208   3.394   0.043  11.756
   59        2.111   6.208   3.391   0.043  11.753
   60        2.111   6.208   3.391   0.043  11.753
   61        2.111   6.208   3.391   0.043  11.753
   62        2.111   6.208   3.393   0.043  11.755
   63        2.111   6.208   3.391   0.043  11.753
   64        2.111   6.208   3.391   0.043  11.753

 magnetization (x)
# of ion       s       p       d       f       tot
    1        0.010   0.014   1.829   0.000   1.854
   58        0.010   0.014   1.902   0.000   1.926
   59        0.010   0.014   1.899   0.000   1.923
   60        0.010   0.014   1.899   0.000   1.923
   61        0.010   0.014   1.899   0.000   1.923
   62        0.010   0.014   1.901   0.000   1.925
   63        0.010   0.014   1.898   0.000   1.923
   64        0.010   0.014   1.899   0.000   1.923
```

Self-consistent, with LDAUU = 0.2 and LDAUJ = -0.2:

```
DAV:   9    -0.995360708038E+03   -0.36831E-07   -0.75724E-06 13336   0.206E-02    0.418E-03
DAV:  10    -0.995360707900E+03    0.13813E-06   -0.15206E-06  9424   0.111E-02
   1 F= -.99536071E+03 E0= -.99536071E+03  d E =-.370197E-17  mag=    16.0000

spin component  1
  0.4048 -0.0878 -0.1489 -0.1409 -0.0956
 -0.0878  0.5465  0.1577  0.0484 -0.1830
 -0.1489  0.1577  0.5524  0.1856 -0.0353
 -0.1409  0.0484  0.1856  0.4836  0.1537
 -0.0956 -0.1830 -0.0353  0.1537  0.7308
spin component  2
  0.1781  0.0041  0.0146  0.0605  0.0036
  0.0041  0.1748 -0.0720 -0.0038  0.0536
  0.0146 -0.0720  0.1313 -0.0093 -0.0221
  0.0605 -0.0038 -0.0093  0.1341 -0.0130
  0.0036  0.0536 -0.0221 -0.0130  0.0885
```

The traces are 2.7181 + 0.7068 = 3.4249.

Self-consistent, with LDAUU = -0.2 and LDAUJ = 0.2:

```
DAV:   9    -0.994598465010E+03   -0.22609E-05   -0.79673E-06 13656   0.196E-02    0.393E-03
DAV:  10    -0.994598465444E+03   -0.43377E-06   -0.14292E-06  9296   0.108E-02
   1 F= -.99459847E+03 E0= -.99459847E+03  d E =-.525218E-37  mag=    16.0000

spin component  1
  0.3826 -0.0941 -0.1589 -0.1427 -0.1021
 -0.0941  0.5274  0.1579  0.0540 -0.1925
 -0.1589  0.1579  0.5247  0.2004 -0.0416
 -0.1427  0.0540  0.2004  0.4576  0.1652
 -0.1021 -0.1925 -0.0416  0.1652  0.7139
spin component  2
  0.2034  0.0062  0.0183  0.0648  0.0065
  0.0062  0.1960 -0.0771 -0.0056  0.0599
  0.0183 -0.0771  0.1510 -0.0142 -0.0209
  0.0648 -0.0056 -0.0142  0.1561 -0.0172
  0.0065  0.0599 -0.0209 -0.0172  0.1028
```

The traces are 2.6062 + 0.8093 = 3.4155.

For shifts of ±0.2 eV, χ₀ = (3.462 − 3.323) / 0.4 = 0.34750 and χ = (3.4361 − 3.4027) / 0.4 = 0.08350 electrons per eV. So U = 1/χ − 1/χ₀ = 11.98 − 2.88 = 9.10 eV, which the rounding of the printed numbers leaves uncertain by 0.05.

The energy falls by Nα + χα²/2, so the last cycles' energies give the same quantities by another road: χ₀ = (2 × (-994.9688512) − (-995.6597730) − (-994.2918757)) / 0.2² = 0.34866, and χ = (2 × (-994.9688468) − (-995.6543357) − (-994.2866580)) / 0.2² = 0.08250. From these U = 9.25 eV.

For Hund's J the two spins are counted apart. With the density held they are half the sum and half the difference of the charge and the moment.

| Run | Lowering of ↑ (eV) | Of ↓ (eV) | ↑ electrons | ↓ electrons |
| --- | --- | --- | --- | --- |
| bare | 0.2 | 0.2 | 2.6880 | 0.7740 |
| bare | -0.2 | -0.2 | 2.6030 | 0.7200 |
| bare | 0.2 | -0.2 | 2.6880 | 0.7200 |
| bare | -0.2 | 0.2 | 2.6030 | 0.7740 |
| screened | 0.2 | 0.2 | 2.6737 | 0.7624 |
| screened | -0.2 | -0.2 | 2.6523 | 0.7504 |
| screened | 0.2 | -0.2 | 2.7181 | 0.7068 |
| screened | -0.2 | 0.2 | 2.6062 | 0.8093 |

Half the sum of the two kinds of shift's slopes is the answer to ↑ alone, and half their difference that to ↓ alone. With a row for each spin that answers and a column for each that is shifted, χ₀ = [[0.2125, 0.0000], [0.0000, 0.1350]] and χ = [[0.1666, -0.1131], [-0.1131, 0.1431]]. Then f = χ⁻¹ − χ₀⁻¹ = [[8.25, 10.24], [10.24, 7.67]] eV, and J = (f↑↓ + f↓↑ − f↑↑ − f↓↓) / 4 = 1.14 eV. With no numerical error f↑↓ and f↓↑ would be equal. That formula weighs the two spins equally. Under opposite shifts they really change by a = 0.2798 and b = -0.2563 per eV, and with those weights J = −((f↑↑ − f↓↑)a + (f↑↓ − f↓↓)b) / (2(a − b)) = 1.13 eV. The latter is the one quoted, and moving the printed numbers at random by their rounding moves it by 0.010 eV.

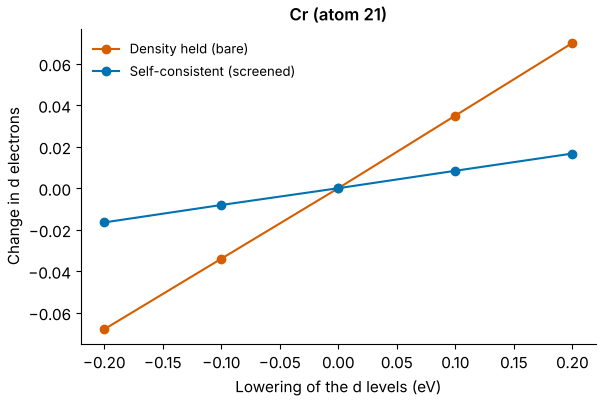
The electrons that one atom's shell gains as its levels are lowered, in the cell of 32 atoms. U is the inverse slope of the screened line less that of the bare one.

#### Results of the linear response

Cr (atom 21) has U = 9.10 eV in the cell of 64 atoms, from the counts. Its errors are 0.05 eV from the printed digits, 0.15 eV from the difference between counts and energies, 0.02 eV from halving the shift (by the energies), 0.05 eV from the change from the smaller cell, or 0.17 eV in quadrature. Its J is 1.13 ± 0.01 eV, with 0.01 from the printed digits, 0.01 from the weighting of the spins, 0.00 from the cell.

### The U that is adopted

All of this crystal's polymorphs share one U for each element, so that their results can be compared. It was fixed on polymorph F1, and is rounded to 0.1 eV. Cr takes the lowest U that gives half of HSE06's gap, which by convention is the least that a shell is given.

| Element | U (eV) | Fixed by |
| --- | --- | --- |
| Cr | 1.8 | half of HSE06's gap |


```
```

### Limits

The open shells' moments start parallel. That need not be the lowest spin order, so gaps in another order or on another k-mesh will differ. There is no spin–orbit coupling, and the atoms are held where r²SCAN+rVV10 put them. The runs leave out rVV10. A U belongs to the projectors on which it acts, here those of VASP's Cr_sv_GW, and doesn't carry over to another code or another PAW file. Only the atoms named were shifted. Any other kind of site may answer differently, which the errors leave out. A matched U is a fit to HSE06, and the linear response's is a curvature of r²SCAN's energy, so the two need not agree, and neither's error covers their difference. The gap reaches half of HSE06's only at U = 1.8 eV, above the U that matches Cr's moment.

## Elastic constants of ErCrInO5, polymorph F1

The elastic tensor says how hard the crystal is to deform in each way, and so whether it is mechanically stable, how stiff a polycrystal or a film of it would be, and how fast sound travels in it. It is found here by straining the cell a little, relaxing the atoms and reading the stress.

The values are for this polymorph's structure F1-1.

### The set-up

The calculations are in VASP, with the projector augmented-wave method, plane waves up to 600 eV and r²SCAN+rVV10 with a Hubbard U of 1.8 eV on Cr's d shell (fitted to half of HSE06's gap). The cell has 32 atoms, and its k-mesh is 3×3×3, centred on Γ. There is no spin–orbit coupling. The 4f electrons of Er are frozen in the core, as in the trivalent ion, so any moment of theirs, its coupling to strain and any change of valence are left out. Every distorted cell keeps that mesh and the same Fourier grids, of which the finer is 90×120×128, so that the errors of the grids cancel between cells. VASP calculates one fixed geometry at a time, which is called a point, and a quasi-Newton optimiser outside it moves the atoms between points, with a first guess at the curvatures that it corrects as it goes. The U comes from a separate calculation on this compound, and is held fixed as the cell is strained. No error bar here covers its uncertainty. The spins are in the lowest collinear order that was found for this structure. The cell's moment is 8.00 μB, and the moments within the atoms' spheres are 1.67, 1.67, 1.67, 1.67 μB on Cr.

The U and these settings move the minimum a little, so the cell was relaxed again, from where an earlier relaxation had ended, and then the atoms alone. The points' volumes were 379.15, 380.09, 380.15, 380.15, 380.15, 380.15, 380.15, 380.15, 380.15, 380.15, 380.15, 380.15, 380.15, 380.15, 380.15, 380.15, 380.15, 380.15 and 380.15 Å³. A soft crystal's stress depends strongly on where its atoms sit, so the limit on forces is 3 meV/Å, or 6 after eight points. A relaxation that never meets its limits ends by calculating its best geometry again. VASP's input for the last of these points was:

```
ENCUT = 600
PREC = Normal
LASPH = True
GGA_COMPAT = False
LMAXMIX = 6
LREAL = False
ISIF = 2
ALGO = Normal
EDIFF = 1.6e-06
NELM = 100
NELMIN = 14
NBANDS = 165
ISMEAR = 0
SIGMA = 0.03
NGXF = 90
NGYF = 120
NGZF = 128
NGX = 40
NGY = 48
NGZ = 54
AMIX = 0.2
AMIX_MAG = 0.6
BMIX_MAG = 0.3
AMIN = 0.03
ISPIN = 2
MAGMOM = 0.0 0.0 0.0 0.0 0.0 0.0 0.0 0.0 0.0 0.0 0.0 0.0 0.0 0.0 0.0 0.0 0.0 0.0 0.0 0.0 1.92 1.92 1.92 1.92 0.0 0.0 0.0 0.0 0.0 0.0 0.0 0.0
LDAU = True
LDAUTYPE = 2
LDAUL = -1 2 -1 -1
LDAUU = 0.0 1.8 0.0 0.0
LDAUJ = 0 0 0 0
METAGGA = R2SCAN
LUSE_VDW = True
IVDW_NL = 2
BPARAM = 11.95
CPARAM = 0.0093
```

At the first point the electrons settled in these cycles, whose columns are the step, the energy in eV, its change, the change of the band energy, the number of evaluations, and the residuals of the orbitals and of the density:

```
DAV:   1     0.883248034111E+04    0.88325E+04   -0.74253E+04  8612   0.590E+03
DAV:   2     0.375787256596E+04   -0.50746E+04   -0.45347E+04  7154   0.209E+03
DAV:   3     0.101040028295E+04   -0.27475E+04   -0.25930E+04  8700   0.109E+03
DAV:   4    -0.295897636687E+02   -0.10400E+04   -0.95893E+03 10240   0.768E+02
DAV:   5    -0.405164195024E+03   -0.37557E+03   -0.35063E+03  9784   0.588E+02
DAV:   6    -0.549460591406E+03   -0.14430E+03   -0.13661E+03 10480   0.390E+02    0.118E+02
DAV:   7    -0.465996251728E+03    0.83464E+02   -0.56248E+02 10032   0.287E+02    0.632E+01
DAV:   8    -0.474844453923E+03   -0.88482E+01   -0.20666E+02 10624   0.154E+02    0.404E+01
DAV:   9    -0.479911243054E+03   -0.50668E+01   -0.70829E+01 10560   0.872E+01    0.285E+01
DAV:  10    -0.482778826373E+03   -0.28676E+01   -0.41873E+01 10600   0.639E+01    0.140E+01
DAV:  11    -0.484423400680E+03   -0.16446E+01   -0.16984E+01 10536   0.517E+01    0.115E+01
DAV:  12    -0.485081046576E+03   -0.65765E+00   -0.65340E+00 10624   0.202E+01    0.886E+00
DAV:  13    -0.485171652702E+03   -0.90606E-01   -0.33267E+00 10552   0.176E+01    0.581E+00
DAV:  14    -0.485338810249E+03   -0.16716E+00   -0.20111E+00 10624   0.112E+01    0.293E+00
DAV:  15    -0.485420898480E+03   -0.82088E-01   -0.76874E-01 10536   0.741E+00    0.126E+00
DAV:  16    -0.485452338180E+03   -0.31440E-01   -0.33084E-01 10624   0.410E+00    0.600E-01
DAV:  17    -0.485466918014E+03   -0.14580E-01   -0.15961E-01 10624   0.279E+00    0.407E-01
DAV:  18    -0.485474263249E+03   -0.73452E-02   -0.83392E-02 10624   0.199E+00    0.307E-01
DAV:  19    -0.485478576121E+03   -0.43129E-02   -0.42237E-02 10496   0.152E+00    0.151E-01
DAV:  20    -0.485480811763E+03   -0.22356E-02   -0.21030E-02 10624   0.808E-01    0.123E-01
DAV:  21    -0.485481960909E+03   -0.11491E-02   -0.10764E-02 10336   0.657E-01    0.474E-02
DAV:  22    -0.485482521184E+03   -0.56027E-03   -0.54974E-03 10504   0.417E-01    0.498E-02
DAV:  23    -0.485482806015E+03   -0.28483E-03   -0.28417E-03  8440   0.321E-01    0.313E-02
DAV:  24    -0.485482971002E+03   -0.16499E-03   -0.15089E-03  8848   0.222E-01    0.183E-02
DAV:  25    -0.485483056819E+03   -0.85817E-04   -0.76928E-04  7976   0.166E-01    0.166E-02
DAV:  26    -0.485483105992E+03   -0.49173E-04   -0.41035E-04  7536   0.122E-01    0.145E-02
DAV:  27    -0.485483127817E+03   -0.21825E-04   -0.21424E-04  7176   0.914E-02    0.146E-02
DAV:  28    -0.485483140688E+03   -0.12870E-04   -0.11154E-04  6472   0.679E-02    0.619E-03
DAV:  29    -0.485483148153E+03   -0.74652E-05   -0.60972E-05  6488   0.558E-02    0.378E-03
DAV:  30    -0.485483151583E+03   -0.34298E-05   -0.33866E-05  6160   0.411E-02    0.296E-03
DAV:  31    -0.485483153272E+03   -0.16892E-05   -0.16433E-05  5288   0.305E-02    0.247E-03
DAV:  32    -0.485483154065E+03   -0.79353E-06   -0.87159E-06  5064   0.244E-02
```

For each point the next listing has VASP's last cycle, its energy in eV and its stress, and then the largest force. The stress is in kbar, in the order xx, yy, zz, xy, yz, zx, and is positive in compression. Below, stresses are multiplied by −0.1, to be in GPa and positive in tension, and are put in the order xx, yy, zz, yz, xz, xy.

```
point 1
DAV:  32    -0.485483154065E+03   -0.79353E-06   -0.87159E-06  5064   0.244E-02
   1 F= -.48548315E+03 E0= -.48548315E+03  d E =-.431744E-23  mag=     8.0000
  in kB       1.84304    -0.37667     1.00582     0.00000     0.00000     0.00000
  largest force 184.0 meV/Å
point 2
DAV:  17    -0.485493792897E+03   -0.92292E-06   -0.74139E-06  5680   0.249E-02
   1 F= -.48549379E+03 E0= -.48549379E+03  d E =-.201066E-13  mag=     8.0000
  in kB      -5.32603    -5.41782    -5.32328     0.00000     0.00000     0.00000
  largest force 22.3 meV/Å
point 3
DAV:   9    -0.485493857050E+03    0.30075E-06   -0.64730E-06  5424   0.315E-02
   1 F= -.48549386E+03 E0= -.48549386E+03  d E =-.790113E-11  mag=     8.0000
  in kB      -5.89654    -5.94599    -5.94837     0.00000     0.00000     0.00000
  largest force 11.1 meV/Å
point 4
DAV:   5    -0.485493857836E+03   -0.18220E-06   -0.95539E-07  3776   0.135E-02
   1 F= -.48549386E+03 E0= -.48549386E+03  d E =-.345797E-76  mag=     8.0000
  in kB      -5.84404    -5.90227    -5.89208     0.00000     0.00000     0.00000
  largest force 6.1 meV/Å
point 5
DAV:  11    -0.485493817945E+03   -0.71844E-06   -0.31135E-06  4784   0.274E-02
   1 F= -.48549382E+03 E0= -.48549382E+03  d E =-.186081E-17  mag=     8.0000
  in kB      -5.69793    -5.73603    -5.81937     0.00000     0.00000     0.00000
  largest force 14.8 meV/Å
point 6
DAV:   9    -0.485493864449E+03    0.14235E-06   -0.13316E-05  6504   0.393E-02
   1 F= -.48549386E+03 E0= -.48549386E+03  d E =-.741689E-15  mag=     8.0000
  in kB      -5.73081    -5.82216    -5.82346     0.00000     0.00000     0.00000
  largest force 10.1 meV/Å
point 7
DAV:   7    -0.485493847555E+03    0.28987E-07   -0.64202E-06  5344   0.295E-02
   1 F= -.48549385E+03 E0= -.48549385E+03  d E =-.674758E-14  mag=     8.0000
  in kB      -5.77075    -5.85275    -5.87543     0.00000     0.00000     0.00000
  largest force 18.1 meV/Å
point 8
DAV:  14    -0.485493854696E+03   -0.63555E-08   -0.39876E-07  3208   0.129E-02
   1 F= -.48549385E+03 E0= -.48549385E+03  d E =-.783410E-13  mag=     8.0000
  in kB      -5.75210    -5.84363    -5.90596     0.00000     0.00000     0.00000
  largest force 5.0 meV/Å
point 9
DAV:  14    -0.485493858067E+03   -0.33640E-07   -0.75836E-07  3032   0.161E-02
   1 F= -.48549386E+03 E0= -.48549386E+03  d E =-.324284E-12  mag=     8.0000
  in kB      -5.74651    -5.87577    -5.83316     0.00000     0.00000     0.00000
  largest force 9.1 meV/Å
point 10
DAV:  14    -0.485493858145E+03   -0.45184E-07   -0.49067E-07  2992   0.140E-02
   1 F= -.48549386E+03 E0= -.48549386E+03  d E =-.700434E-12  mag=     8.0000
  in kB      -5.74348    -5.82218    -5.89015     0.00000     0.00000     0.00000
  largest force 10.3 meV/Å
point 11
DAV:  14    -0.485493854824E+03   -0.23487E-07   -0.37832E-07  2944   0.115E-02
   1 F= -.48549385E+03 E0= -.48549385E+03  d E =-.118859E-11  mag=     8.0000
  in kB      -5.72894    -5.83294    -5.85794     0.00000     0.00000     0.00000
  largest force 5.9 meV/Å
point 12
DAV:  14    -0.485493857625E+03   -0.68492E-07   -0.38413E-07  2944   0.106E-02
   1 F= -.48549386E+03 E0= -.48549386E+03  d E =-.164538E-11  mag=     8.0000
  in kB      -5.73364    -5.84261    -5.87478     0.00000     0.00000     0.00000
  largest force 7.9 meV/Å
point 13
DAV:  14    -0.485493851728E+03   -0.10848E-06   -0.88695E-07  2944   0.128E-02
   1 F= -.48549385E+03 E0= -.48549385E+03  d E =-.193523E-11  mag=     8.0000
  in kB      -5.77360    -5.86641    -5.88132     0.00000     0.00000     0.00000
  largest force 13.1 meV/Å
point 14
DAV:  14    -0.485493858014E+03   -0.12953E-06   -0.76352E-07  2944   0.119E-02
   1 F= -.48549386E+03 E0= -.48549386E+03  d E =-.251254E-11  mag=     8.0000
  in kB      -5.75684    -5.85935    -5.86901     0.00000     0.00000     0.00000
  largest force 7.9 meV/Å
point 15
DAV:  14    -0.485493856181E+03   -0.61034E-07   -0.41622E-07  2944   0.131E-02
   1 F= -.48549386E+03 E0= -.48549386E+03  d E =-.313359E-11  mag=     8.0000
  in kB      -5.75932    -5.88038    -5.87712     0.00000     0.00000     0.00000
  largest force 6.7 meV/Å
point 16
DAV:  14    -0.485493854544E+03   -0.23418E-07   -0.28924E-07  2944   0.964E-03
   1 F= -.48549385E+03 E0= -.48549385E+03  d E =-.322503E-11  mag=     8.0000
  in kB      -5.75203    -5.84362    -5.84046     0.00000     0.00000     0.00000
  largest force 6.3 meV/Å
point 17
DAV:  14    -0.485493856422E+03   -0.14468E-07   -0.21849E-07  2944   0.821E-03
   1 F= -.48549386E+03 E0= -.48549386E+03  d E =-.395525E-11  mag=     8.0000
  in kB      -5.74389    -5.86928    -5.85708     0.00000     0.00000     0.00000
  largest force 7.2 meV/Å
point 18
DAV:  14    -0.485493854250E+03   -0.25575E-07   -0.31248E-07  2944   0.895E-03
   1 F= -.48549385E+03 E0= -.48549385E+03  d E =-.456075E-11  mag=     8.0000
  in kB      -5.75404    -5.82838    -5.86048     0.00000     0.00000     0.00000
  largest force 5.1 meV/Å
point 19
DAV:  14    -0.485493854407E+03   -0.63665E-08   -0.70748E-08  2944   0.459E-03
   1 F= -.48549385E+03 E0= -.48549385E+03  d E =-.490622E-11  mag=     8.0000
  in kB      -5.75947    -5.83887    -5.86637     0.00000     0.00000     0.00000
  largest force 2.5 meV/Å
```

The last point's cell, and its atoms' positions in Å and forces in eV/Å, follow. The atoms are in the order 20 O, 4 Cr, 4 In and 4 Er.

```
  volume of cell :      380.15
      direct lattice vectors                 reciprocal lattice vectors
     5.903808206  0.000000000  0.000000000     0.169382196  0.000000000  0.000000000
     0.000000000  7.625804624  0.000000000     0.000000000  0.131133703  0.000000000
     0.000000000  0.000000000  8.443689035     0.000000000  0.000000000  0.118431647

 POSITION                                       TOTAL-FORCE (eV/Angst)
 -----------------------------------------------------------------------------------
      2.95190      6.68650      0.67826         0.000000      0.001571      0.000193
      0.00000      4.63756      7.78031        -0.000000     -0.001373     -0.000869
      1.58904      6.49799      6.86222         0.000505      0.001127     -0.000370
      2.95190      4.40777      7.86772         0.000000      0.000304     -0.000531
      2.95190      3.21803      3.64587        -0.000000     -0.000304     -0.000531
      2.95190      0.93931      4.90010        -0.000000     -0.001571      0.000193
      1.54056      3.16818      5.77948        -0.001597     -0.000775      0.000652
      1.58904      1.12781      2.64038         0.000505     -0.001127     -0.000370
      1.54056      4.45762      1.55764        -0.001597      0.000775      0.000652
      0.00000      6.49159      1.04027         0.000000      0.001553     -0.001074
      4.36325      4.45762      1.55764         0.001597      0.000775      0.000652
      4.31477      6.49799      6.86222        -0.000505      0.001127     -0.000370
      4.31477      1.12781      2.64038        -0.000505     -0.001127     -0.000370
      4.36325      3.16818      5.77948         0.001597     -0.000775      0.000652
      0.00000      2.98824      3.55846         0.000000      0.001373     -0.000869
      0.00000      1.13421      5.26211        -0.000000     -0.001553     -0.001074
      4.44913      1.70742      8.37227         0.000393     -0.000986      0.000741
      1.45468      5.91839      4.15042        -0.000393      0.000986      0.000741
      1.45468      1.70742      8.37227        -0.000393     -0.000986      0.000741
      4.44913      5.91839      4.15042         0.000393      0.000986      0.000741
      4.40643      5.48916      0.10266         0.000521     -0.002381      0.000584
      1.49738      5.48916      0.10266        -0.000521     -0.002381      0.000584
      4.40643      2.13665      4.32451         0.000521      0.002381      0.000584
      1.49738      2.13665      4.32451        -0.000521      0.002381      0.000584
      0.00000      0.91756      1.30701         0.000000      0.002196      0.000388
      0.00000      2.64078      7.10797         0.000000     -0.001395     -0.001516
      0.00000      6.70825      5.52886        -0.000000     -0.002196      0.000388
      0.00000      4.98502      2.88612        -0.000000      0.001395     -0.001516
      2.95190      2.75486      1.39849        -0.000000      0.000110     -0.000036
      2.95190      0.56808      7.15737         0.000000     -0.000580      0.000231
      2.95190      7.05773      2.93553         0.000000      0.000580      0.000231
      2.95190      4.87095      5.62033         0.000000     -0.000110     -0.000036
 -----------------------------------------------------------------------------------
    total drift:                                0.000000      0.000000      0.001446
```

This is the unstrained structure of polymorph F1. Reduced by its symmetry, with the conventional cell in Å and degrees and one atom of each site, it is:

```
Pmc21; a 5.904, b 7.626, c 8.444, α 90.0, β 90.0, γ 90.0
Er 2b 0.500 0.361 0.166
Er 2b 0.500 0.074 0.848
Cr 4c 0.746 0.720 0.012
In 2a 0.000 0.120 0.155
In 2a 0.000 0.346 0.842
O 2b 0.500 0.877 0.080
O 2a 0.000 0.608 0.921
O 4c 0.269 0.852 0.813
O 2b 0.500 0.578 0.932
O 4c 0.261 0.415 0.684
O 2a 0.000 0.851 0.123
O 4c 0.754 0.224 0.992
Er has 6 or 8 O at 2.20–2.57 Å; Cr has 6 O at 1.78–2.03 Å; In has 5 or 6 O at 2.07–2.38 Å.
```

Tensors and directions refer to the frame that has x along a, y along b and z along c. In it the conventional cell's vectors, in Å, are:

```
a = 5.9038 0.0000 0.0000
b = 0.0000 7.6258 0.0000
c = 0.0000 0.0000 8.4437
```

### The strained cells

Hooke's law in Voigt's notation is σ = C ε, where the indices 1 to 6 stand for xx, yy, zz, yz, xz and xy, and a shear is the engineering strain, twice the tensor's entry. The symmetry of this cell leaves 9 independent constants. Each strain gives six stresses, and 3 strains fix them all. Each is taken with both signs, and half the difference of the two stresses is used, which cancels the stress at rest and the term of second order. In each run the first point has the atoms carried along by the strain, and the later ones relax them at a fixed cell. The last geometry is calculated again, from its own orbitals, since the stress settles later than the energy. The forces' change between such repeats is their noise, and can take them a little over the limit.

Strain 1 is ε₁ = 1%, ε₄ = 1.5%.

```
point 1
DAV:  33    -0.485422942840E+03   -0.80054E-06   -0.82762E-06  6216   0.274E-02
   1 F= -.48542294E+03 E0= -.48542294E+03  d E =-.761935E-12  mag=     8.0000
  in kB     -40.97847   -17.74049   -18.92963     0.00000   -16.00836     0.00000
  largest force 269.1 meV/Å
point 2
DAV:  22    -0.485439152306E+03    0.11555E-05   -0.17747E-06  5112   0.238E-02
   1 F= -.48543915E+03 E0= -.48543915E+03  d E =-.838521E-37  mag=     8.0000
  in kB     -37.67522   -16.80801   -18.66941     0.00000    -8.80134     0.00000
  largest force 35.0 meV/Å
point 3
DAV:  17    -0.485439196333E+03   -0.42667E-06   -0.65296E-06  6856   0.263E-02
   1 F= -.48543920E+03 E0= -.48543920E+03  d E =-.238131E-28  mag=     8.0000
  in kB     -37.45583   -16.77198   -18.37531     0.00000    -9.23584     0.00000
  largest force 18.6 meV/Å
point 4
DAV:  12    -0.485439550427E+03   -0.43389E-06   -0.48020E-06  6352   0.299E-02
   1 F= -.48543955E+03 E0= -.48543955E+03  d E =-.213128E-24  mag=     8.0000
  in kB     -37.74610   -16.97299   -18.66915     0.00000    -9.36344     0.00000
  largest force 8.6 meV/Å
point 5
DAV:  14    -0.485439453767E+03   -0.16889E-06   -0.12359E-06  4136   0.204E-02
   1 F= -.48543945E+03 E0= -.48543945E+03  d E =-.445250E-23  mag=     8.0000
  in kB     -37.67898   -16.92009   -18.59178     0.00000    -9.30918     0.00000
  largest force 17.4 meV/Å
point 6
DAV:  14    -0.485439535063E+03   -0.74633E-07   -0.12921E-06  4176   0.201E-02
   1 F= -.48543954E+03 E0= -.48543954E+03  d E =-.336637E-21  mag=     8.0000
  in kB     -37.68287   -16.95227   -18.60408     0.00000    -9.26224     0.00000
  largest force 12.9 meV/Å
point 7
DAV:  14    -0.485439301531E+03   -0.17151E-06   -0.12700E-06  4680   0.192E-02
   1 F= -.48543930E+03 E0= -.48543930E+03  d E =-.578452E-19  mag=     8.0000
  in kB     -37.51020   -16.85098   -18.53539     0.00000    -8.92690     0.00000
  largest force 34.7 meV/Å
point 8
DAV:  14    -0.485439506627E+03   -0.45413E-07   -0.79616E-07  4520   0.181E-02
   1 F= -.48543951E+03 E0= -.48543951E+03  d E =-.148283E-16  mag=     8.0000
  in kB     -37.67695   -16.93945   -18.60901     0.00000    -9.25384     0.00000
  largest force 6.4 meV/Å
point 9
DAV:  14    -0.485439400789E+03   -0.32193E-06   -0.11055E-06  4656   0.191E-02
   1 F= -.48543940E+03 E0= -.48543940E+03  d E =-.357324E-14  mag=     8.0000
  in kB     -37.59796   -16.78848   -18.63147     0.00000    -9.22750     0.00000
  largest force 15.2 meV/Å
point 10
DAV:  14    -0.485439510935E+03    0.14850E-07   -0.84840E-07  4536   0.171E-02
   1 F= -.48543951E+03 E0= -.48543951E+03  d E =-.358929E-12  mag=     8.0000
  in kB     -37.65259   -16.86914   -18.60727     0.00000    -9.26061     0.00000
  largest force 6.7 meV/Å
point 11
DAV:  14    -0.485439371720E+03   -0.40598E-06   -0.12176E-06  4776   0.195E-02
   1 F= -.48543937E+03 E0= -.48543937E+03  d E =-.252367E-11  mag=     8.0000
  in kB     -37.57784   -16.68140   -18.64561     0.00000    -9.33084     0.00000
  largest force 16.7 meV/Å
point 12
DAV:  14    -0.485439508732E+03    0.10521E-06   -0.98229E-07  4560   0.180E-02
   1 F= -.48543951E+03 E0= -.48543951E+03  d E =-.705732E-77  mag=     8.0000
  in kB     -37.63820   -16.79949   -18.62379     0.00000    -9.27891     0.00000
  largest force 9.3 meV/Å
point 13
DAV:  14    -0.485439430880E+03   -0.27348E-06   -0.95424E-07  4592   0.179E-02
   1 F= -.48543943E+03 E0= -.48543943E+03  d E =-.149552E-74  mag=     8.0000
  in kB     -37.57514   -16.65138   -18.65429     0.00000    -9.29730     0.00000
  largest force 13.1 meV/Å
point 14
DAV:  14    -0.485439507865E+03    0.46064E-07   -0.64217E-07  4416   0.173E-02
   1 F= -.48543951E+03 E0= -.48543951E+03  d E =-.966284E-72  mag=     8.0000
  in kB     -37.62700   -16.74648   -18.64415     0.00000    -9.28591     0.00000
  largest force 8.6 meV/Å
point 15
DAV:  14    -0.485439427591E+03   -0.28077E-06   -0.10527E-06  4648   0.190E-02
   1 F= -.48543943E+03 E0= -.48543943E+03  d E =-.151197E-18  mag=     8.0000
  in kB     -37.58090   -16.62404   -18.67268     0.00000    -9.28187     0.00000
  largest force 15.9 meV/Å
point 16
DAV:  14    -0.485439509524E+03    0.33349E-07   -0.63217E-07  4384   0.163E-02
   1 F= -.48543951E+03 E0= -.48543951E+03  d E =-.122599E-17  mag=     8.0000
  in kB     -37.60259   -16.68563   -18.64709     0.00000    -9.27719     0.00000
  largest force 7.3 meV/Å
point 17
DAV:  14    -0.485439428131E+03   -0.27330E-06   -0.15958E-06  4688   0.224E-02
   1 F= -.48543943E+03 E0= -.48543943E+03  d E =-.509838E-17  mag=     8.0000
  in kB     -37.58300   -16.65772   -18.66053     0.00000    -9.27547     0.00000
  largest force 18.7 meV/Å
point 18
DAV:  14    -0.485439512533E+03   -0.32240E-07   -0.86220E-07  4416   0.172E-02
   1 F= -.48543951E+03 E0= -.48543951E+03  d E =-.179644E-16  mag=     8.0000
  in kB     -37.59949   -16.66605   -18.67218     0.00000    -9.26604     0.00000
  largest force 11.7 meV/Å
point 19
DAV:  14    -0.485439507014E+03    0.14822E-06   -0.12451E-06  5008   0.223E-02
   1 F= -.48543951E+03 E0= -.48543951E+03  d E =-.100162E-15  mag=     8.0000
  in kB     -37.70637   -16.94726   -18.61819     0.00000    -9.24450     0.00000
  largest force 15.0 meV/Å
point 20
DAV:  14    -0.485439506908E+03   -0.18892E-07   -0.23805E-07  4072   0.987E-03
   1 F= -.48543951E+03 E0= -.48543951E+03  d E =-.216068E-15  mag=     8.0000
  in kB     -37.68938   -16.93889   -18.60798     0.00000    -9.24508     0.00000
  largest force 9.3 meV/Å
```

The last point's cell, positions and forces are:

```
  volume of cell :      383.93
      direct lattice vectors                 reciprocal lattice vectors
     5.962846300  0.000000000  0.000000000     0.167705144  0.000000000  0.000000000
    -0.000000000  7.625804600  0.057193500     0.000000000  0.131141080 -0.000983559
    -0.000000000  0.063327700  8.443689000     0.000000000 -0.000888287  0.118438310

 POSITION                                       TOTAL-FORCE (eV/Angst)
 -----------------------------------------------------------------------------------
      2.98142      6.68262      0.72813        -0.000000     -0.002149      0.002998
      0.00000      4.69508      7.82077         0.000000      0.004581     -0.007138
      1.60950      6.55063      6.90284         0.000708     -0.000667      0.000736
      2.98142      4.46781      7.91446         0.000000     -0.001912     -0.001385
      2.98142      3.23982      3.66233         0.000000      0.002001      0.000915
      2.98142      0.97871      4.91182         0.000000      0.000948     -0.001405
      1.55760      3.20749      5.79608         0.002113     -0.000714      0.004607
      1.60337      1.15469      2.65144        -0.000343      0.001051     -0.000100
      1.54803      4.46249      1.59767        -0.004507     -0.005796     -0.005727
      0.00000      6.49969      1.07585         0.000000     -0.000983      0.001735
      4.41482      4.46249      1.59767         0.004507     -0.005796     -0.005727
      4.35335      6.55063      6.90284        -0.000708     -0.000667      0.000736
      4.35947      1.15469      2.65144         0.000343      0.001051     -0.000100
      4.40524      3.20749      5.79608        -0.002113     -0.000714      0.004607
      0.00000      3.01398      3.58238         0.000000      0.005706      0.005755
      0.00000      1.17343      5.27413        -0.000000     -0.000299     -0.000271
      4.49541      1.76729      8.38343        -0.000114     -0.001149     -0.000515
      1.46341      5.95085      4.19272         0.000750      0.001259      0.000450
      1.46744      1.76729      8.38343         0.000114     -0.001149     -0.000515
      4.49944      5.95085      4.19272        -0.000750      0.001259      0.000450
      4.45265      5.48839      0.14216         0.000269      0.000683      0.001591
      1.51020      5.48839      0.14216        -0.000269      0.000683      0.001591
      4.44906      2.16958      4.34023         0.001027      0.003876     -0.001483
      1.51378      2.16958      4.34023        -0.001027      0.003876     -0.001483
      0.00000      0.93106      1.32399         0.000000     -0.002517     -0.003575
      0.00000      2.69647      7.11986        -0.000000     -0.001898      0.000383
      0.00000      6.74270      5.57964         0.000000     -0.000133      0.002959
      0.00000      5.01629      2.92274        -0.000000     -0.000910     -0.000781
      2.98142      2.77412      1.40930        -0.000000     -0.001184      0.000251
      2.98142      0.61954      7.17676         0.000000      0.001184     -0.001729
      2.98142      7.09235      2.99209        -0.000000      0.001243      0.001817
      2.98142      4.90831      5.66164        -0.000000     -0.000763      0.000351
 -----------------------------------------------------------------------------------
    total drift:                                0.000000      0.001180      0.000328
```

Strain 1 reversed is ε₁ = −1%, ε₄ = −1.5%.

```
point 1
DAV:  32    -0.485418773292E+03   -0.15594E-05   -0.13775E-05  6680   0.306E-02
   1 F= -.48541877E+03 E0= -.48541877E+03  d E =-.937837E-34  mag=     8.0000
  in kB      32.05600     7.70394     9.07934     0.00000    16.80076     0.00000
  largest force 269.0 meV/Å
point 2
DAV:  18    -0.485436568573E+03   -0.24861E-06   -0.14491E-06  5328   0.256E-02
   1 F= -.48543657E+03 E0= -.48543657E+03  d E =-.543984E-13  mag=     8.0000
  in kB      27.54459     6.03871     7.89018     0.00000     8.93842     0.00000
  largest force 32.2 meV/Å
point 3
DAV:  13    -0.485436613293E+03   -0.11136E-05   -0.11230E-05  7800   0.430E-02
   1 F= -.48543661E+03 E0= -.48543661E+03  d E =-.724101E-18  mag=     8.0000
  in kB      27.71834     6.37593     7.88674     0.00000     9.38850     0.00000
  largest force 14.2 meV/Å
point 4
DAV:  11    -0.485436749105E+03    0.40401E-06   -0.13396E-05  8408   0.363E-02
   1 F= -.48543675E+03 E0= -.48543675E+03  d E =-.141144E-12  mag=     8.0000
  in kB      27.72322     6.24052     7.92404     0.00000     9.40730     0.00000
  largest force 10.0 meV/Å
point 5
DAV:  14    -0.485436740225E+03   -0.14413E-06   -0.73553E-07  4144   0.177E-02
   1 F= -.48543674E+03 E0= -.48543674E+03  d E =-.518053E-57  mag=     8.0000
  in kB      27.61216     6.23003     7.84419     0.00000     9.24755     0.00000
  largest force 10.9 meV/Å
point 6
DAV:  14    -0.485436754838E+03   -0.62246E-07   -0.10067E-06  4080   0.189E-02
   1 F= -.48543675E+03 E0= -.48543675E+03  d E =-.566068E-45  mag=     8.0000
  in kB      27.61012     6.17763     7.86618     0.00000     9.26042     0.00000
  largest force 13.7 meV/Å
point 7
DAV:  14    -0.485436752478E+03   -0.11966E-06   -0.82297E-07  3896   0.168E-02
   1 F= -.48543675E+03 E0= -.48543675E+03  d E =-.113760E-34  mag=     8.0000
  in kB      27.61453     6.23174     7.84740     0.00000     9.27791     0.00000
  largest force 8.4 meV/Å
point 8
DAV:  14    -0.485436747140E+03   -0.11467E-06   -0.47668E-07  4104   0.137E-02
   1 F= -.48543675E+03 E0= -.48543675E+03  d E =-.111769E-26  mag=     8.0000
  in kB      27.61923     6.23352     7.83654     0.00000     9.26097     0.00000
  largest force 10.2 meV/Å
point 9
DAV:  14    -0.485436754515E+03    0.17550E-07   -0.58665E-07  4080   0.163E-02
   1 F= -.48543675E+03 E0= -.48543675E+03  d E =-.806207E-22  mag=     8.0000
  in kB      27.59902     6.17843     7.86419     0.00000     9.25113     0.00000
  largest force 10.0 meV/Å
point 10
DAV:  14    -0.485436751503E+03   -0.14239E-06   -0.10943E-06  3792   0.183E-02
   1 F= -.48543675E+03 E0= -.48543675E+03  d E =-.193152E-21  mag=     8.0000
  in kB      27.64346     6.27606     7.83300     0.00000     9.25155     0.00000
  largest force 18.1 meV/Å
point 11
DAV:  14    -0.485436750726E+03   -0.56680E-07   -0.68395E-07  4072   0.151E-02
   1 F= -.48543675E+03 E0= -.48543675E+03  d E =-.880119E-21  mag=     8.0000
  in kB      27.60999     6.19828     7.88110     0.00000     9.26158     0.00000
  largest force 11.9 meV/Å
point 12
DAV:  14    -0.485436748107E+03   -0.35980E-07   -0.62435E-07  4056   0.163E-02
   1 F= -.48543675E+03 E0= -.48543675E+03  d E =-.171559E-20  mag=     8.0000
  in kB      27.59017     6.15878     7.83238     0.00000     9.23708     0.00000
  largest force 9.4 meV/Å
point 13
DAV:  14    -0.485436755186E+03   -0.44660E-07   -0.53199E-07  3984   0.153E-02
   1 F= -.48543676E+03 E0= -.48543676E+03  d E =-.293853E-20  mag=     8.0000
  in kB      27.63226     6.23649     7.85260     0.00000     9.25866     0.00000
  largest force 7.8 meV/Å
point 14
DAV:  14    -0.485436756164E+03   -0.48116E-07   -0.45338E-07  3864   0.134E-02
   1 F= -.48543676E+03 E0= -.48543676E+03  d E =-.666439E-20  mag=     8.0000
  in kB      27.62255     6.20251     7.89436     0.00000     9.25448     0.00000
  largest force 7.9 meV/Å
point 15
DAV:  14    -0.485436757592E+03   -0.32898E-07   -0.58921E-07  3600   0.150E-02
   1 F= -.48543676E+03 E0= -.48543676E+03  d E =-.106275E-19  mag=     8.0000
  in kB      27.61114     6.18482     7.83952     0.00000     9.24952     0.00000
  largest force 9.1 meV/Å
point 16
DAV:  14    -0.485436761055E+03   -0.61216E-07   -0.52217E-07  3600   0.162E-02
   1 F= -.48543676E+03 E0= -.48543676E+03  d E =-.222765E-19  mag=     8.0000
  in kB      27.60875     6.18125     7.85831     0.00000     9.25987     0.00000
  largest force 7.4 meV/Å
point 17
DAV:  14    -0.485436759146E+03   -0.51281E-07   -0.44146E-07  3600   0.123E-02
   1 F= -.48543676E+03 E0= -.48543676E+03  d E =-.360932E-19  mag=     8.0000
  in kB      27.62477     6.19713     7.87319     0.00000     9.26147     0.00000
  largest force 8.6 meV/Å
point 18
DAV:  14    -0.485436757265E+03   -0.44769E-07   -0.52608E-07  3600   0.109E-02
   1 F= -.48543676E+03 E0= -.48543676E+03  d E =-.627484E-19  mag=     8.0000
  in kB      27.59352     6.21491     7.87422     0.00000     9.24955     0.00000
  largest force 7.8 meV/Å
point 19
DAV:  14    -0.485436761485E+03   -0.85383E-08   -0.35838E-07  3600   0.110E-02
   1 F= -.48543676E+03 E0= -.48543676E+03  d E =-.126401E-18  mag=     8.0000
  in kB      27.62446     6.19632     7.87240     0.00000     9.26301     0.00000
  largest force 7.7 meV/Å
point 20
DAV:  14    -0.485436761696E+03   -0.49477E-08   -0.72216E-08  3585   0.608E-03
   1 F= -.48543676E+03 E0= -.48543676E+03  d E =-.233998E-18  mag=     8.0000
  in kB      27.62848     6.19481     7.87141     0.00000     9.26127     0.00000
  largest force 3.4 meV/Å
```

The last point's cell, positions and forces are:

```
  volume of cell :      376.32
      direct lattice vectors                 reciprocal lattice vectors
     5.844770100  0.000000000  0.000000000     0.171093128  0.000000000  0.000000000
    -0.000000000  7.625804600 -0.057193500    -0.000000000  0.131141080  0.000983559
     0.000000000 -0.063327700  8.443689000    -0.000000000  0.000888287  0.118438310

 POSITION                                       TOTAL-FORCE (eV/Angst)
 -----------------------------------------------------------------------------------
      2.92239      6.69191      0.62774        -0.000000      0.000171     -0.000367
      0.00000      4.57947      7.74053        -0.000000     -0.000249     -0.001572
      1.56819      6.44567      6.82214        -0.000380      0.001818      0.000697
      2.92239      4.34841      7.82055        -0.000000      0.000416     -0.001303
      2.92239      3.19544      3.62905        -0.000000     -0.000500      0.000404
      2.92239      0.89964      4.88888        -0.000000      0.000943      0.001660
      1.52215      3.12979      5.76121        -0.000636      0.000212     -0.000119
      1.57494      1.10009      2.62932        -0.000724     -0.002764      0.001860
      1.53429      4.45430      1.51860         0.000638      0.000596      0.000062
      0.00000      6.48376      1.00581        -0.000000      0.000295     -0.001704
      4.31048      4.45430      1.51860        -0.000638      0.000596      0.000062
      4.27658      6.44567      6.82214         0.000380      0.001818      0.000697
      4.26983      1.10009      2.62932         0.000724     -0.002764      0.001860
      4.32262      3.12979      5.76121         0.000636      0.000212     -0.000119
      0.00000      2.96144      3.53235        -0.000000     -0.000496     -0.000799
      0.00000      1.09422      5.25000        -0.000000      0.000531      0.001088
      4.40315      1.64771      8.36086         0.000171      0.001119      0.002210
      1.44613      5.88609      4.10839         0.000054     -0.002154      0.001185
      1.44162      1.64771      8.36086        -0.000171      0.001119      0.002210
      4.39864      5.88609      4.10839        -0.000054     -0.002154      0.001185
      4.36047      5.49023      0.06351        -0.000299      0.000334     -0.000722
      1.48430      5.49023      0.06351         0.000299      0.000334     -0.000722
      4.36377      2.10285      4.30852         0.000614      0.000190     -0.002866
      1.48100      2.10285      4.30852        -0.000614      0.000190     -0.002866
      0.00000      0.90440      1.28970        -0.000000     -0.000959     -0.002029
      0.00000      2.58481      7.09536        -0.000000      0.000254     -0.000517
      0.00000      6.67356      5.47818        -0.000000      0.000790      0.000437
      0.00000      4.95301      2.85014        -0.000000      0.000373     -0.000809
      2.92239      2.73574      1.38956        -0.000000     -0.000130     -0.000058
      2.92239      0.51642      7.13813        -0.000000     -0.000022      0.000066
      2.92239      7.02183      2.87821        -0.000000     -0.000330      0.000202
      2.92239      4.83343      5.57954        -0.000000      0.000213      0.000689
 -----------------------------------------------------------------------------------
    total drift:                               -0.000000     -0.001153     -0.000196
```

Strain 2 is ε₂ = 1%, ε₅ = 1.5%.

```
point 1
DAV:  32    -0.485428154570E+03   -0.14921E-05   -0.13932E-05  6496   0.286E-02
   1 F= -.48542815E+03 E0= -.48542815E+03  d E =-.547531E-55  mag=     8.0000
  in kB     -17.59538   -35.44932   -17.67263     0.00000     0.00000   -16.76350
  largest force 237.4 meV/Å
point 2
DAV:  17    -0.485452528620E+03   -0.15707E-05   -0.92826E-06  6544   0.368E-02
   1 F= -.48545253E+03 E0= -.48545253E+03  d E =-.684552E-22  mag=     8.0000
  in kB     -16.84351   -22.91553   -18.70286     0.00000     0.00000    -8.85457
  largest force 47.4 meV/Å
point 3
DAV:  20    -0.485454361227E+03    0.14864E-05   -0.33757E-06  5592   0.274E-02
   1 F= -.48545436E+03 E0= -.48545436E+03  d E =-.365675E-13  mag=     8.0000
  in kB     -17.08446   -22.91767   -18.60656     0.00000     0.00000   -10.38875
  largest force 16.8 meV/Å
point 4
DAV:  13    -0.485453800988E+03   -0.29142E-06   -0.44340E-06  6416   0.259E-02
   1 F= -.48545380E+03 E0= -.48545380E+03  d E =-.733244E-11  mag=     8.0000
  in kB     -16.97897   -23.53661   -18.45659     0.00000     0.00000   -11.06275
  largest force 21.2 meV/Å
point 5
DAV:  14    -0.485454355223E+03   -0.73035E-06   -0.15935E-06  5320   0.213E-02
   1 F= -.48545436E+03 E0= -.48545436E+03  d E =-.104581E-75  mag=     8.0000
  in kB     -17.12063   -23.85359   -18.58074     0.00000     0.00000   -10.78121
  largest force 22.4 meV/Å
point 6
DAV:  14    -0.485454304215E+03   -0.17216E-06   -0.94264E-07  4624   0.208E-02
   1 F= -.48545430E+03 E0= -.48545430E+03  d E =-.405247E-73  mag=     8.0000
  in kB     -17.07993   -24.35266   -18.47617     0.00000     0.00000   -10.81592
  largest force 21.2 meV/Å
point 7
DAV:  14    -0.485454538542E+03   -0.15193E-06   -0.82748E-07  4696   0.189E-02
   1 F= -.48545454E+03 E0= -.48545454E+03  d E =-.422194E-71  mag=     8.0000
  in kB     -16.97316   -23.27165   -18.48236     0.00000     0.00000   -10.39942
  largest force 9.6 meV/Å
point 8
DAV:  14    -0.485454508561E+03    0.55370E-08   -0.75703E-07  4520   0.184E-02
   1 F= -.48545451E+03 E0= -.48545451E+03  d E =-.260808E-18  mag=     8.0000
  in kB     -16.98764   -23.40626   -18.49002     0.00000     0.00000   -10.46278
  largest force 9.9 meV/Å
point 9
DAV:  14    -0.485454535516E+03   -0.20510E-06   -0.65614E-07  4480   0.184E-02
   1 F= -.48545454E+03 E0= -.48545454E+03  d E =-.552394E-18  mag=     8.0000
  in kB     -16.95949   -23.56748   -18.48920     0.00000     0.00000   -10.50789
  largest force 8.6 meV/Å
point 10
DAV:  14    -0.485454548323E+03   -0.53486E-07   -0.68353E-07  4352   0.149E-02
   1 F= -.48545455E+03 E0= -.48545455E+03  d E =-.100442E-17  mag=     8.0000
  in kB     -16.98468   -23.43837   -18.47844     0.00000     0.00000   -10.37946
  largest force 11.2 meV/Å
point 11
DAV:  14    -0.485454547204E+03   -0.90255E-07   -0.75389E-07  3920   0.182E-02
   1 F= -.48545455E+03 E0= -.48545455E+03  d E =-.153075E-17  mag=     8.0000
  in kB     -16.96236   -23.38595   -18.50387     0.00000     0.00000   -10.40476
  largest force 15.7 meV/Å
point 12
DAV:  15    -0.485454558565E+03   -0.11918E-05   -0.29030E-06  4344   0.334E-02
   1 F= -.48545456E+03 E0= -.48545456E+03  d E =-.243008E-17  mag=     8.0000
  in kB     -17.00327   -23.53658   -18.48686     0.00000     0.00000   -10.43689
  largest force 9.7 meV/Å
point 13
DAV:  15    -0.485452518077E+03   -0.60751E-06   -0.35741E-06  5736   0.270E-02
   1 F= -.48545252E+03 E0= -.48545252E+03  d E =-.875718E-16  mag=     8.0000
  in kB     -16.72304   -24.36864   -17.48078     0.00000     0.00000   -10.45205
  largest force 43.3 meV/Å
point 14
DAV:  25    -0.485454518552E+03    0.61641E-06   -0.72727E-06  5344   0.302E-02
   1 F= -.48545452E+03 E0= -.48545452E+03  d E =-.620596E-17  mag=     8.0000
  in kB     -16.79156   -23.39748   -18.23614     0.00000     0.00000   -10.35982
  largest force 9.4 meV/Å
point 15
DAV:  14    -0.485454556776E+03    0.52744E-06   -0.57889E-07  4128   0.149E-02
   1 F= -.48545456E+03 E0= -.48545456E+03  d E =-.459814E-17  mag=     8.0000
  in kB     -16.94418   -23.50640   -18.43702     0.00000     0.00000   -10.35183
  largest force 6.0 meV/Å
point 16
DAV:  14    -0.485454556827E+03   -0.33720E-07   -0.33132E-07  3760   0.104E-02
   1 F= -.48545456E+03 E0= -.48545456E+03  d E =-.475748E-17  mag=     8.0000
  in kB     -16.94133   -23.47801   -18.41997     0.00000     0.00000   -10.33794
  largest force 6.9 meV/Å
```

The last point's cell, positions and forces are:

```
  volume of cell :      383.93
      direct lattice vectors                 reciprocal lattice vectors
     5.903808200 -0.000000000  0.044278600     0.169391725  0.000000000 -0.001270439
    -0.000000000  7.702062600 -0.000000000     0.000000000  0.129835351  0.000000000
     0.063327700 -0.000000000  8.443689000    -0.000888288  0.000000000  0.118438310

 POSITION                                       TOTAL-FORCE (eV/Angst)
 -----------------------------------------------------------------------------------
      2.94231      6.73809      0.71171         0.000281     -0.001568      0.002889
      0.06216      4.68231      7.78042        -0.000248      0.002796     -0.003065
      1.64813      6.55685      6.87047        -0.002081      0.004870      0.004392
      3.02150      4.46121      7.88494         0.000069      0.001113     -0.000715
      2.98984      3.24085      3.66310         0.000069     -0.001113     -0.000715
      2.97397      0.96398      4.93356         0.000281      0.001568      0.002889
      1.56210      3.21970      5.77459        -0.003181      0.004277     -0.003261
      1.61646      1.14521      2.64863        -0.002081     -0.004870      0.004392
      1.53044      4.48236      1.55275        -0.003181     -0.004277     -0.003261
      5.90280      6.55080      1.08715        -0.000066     -0.000296      0.001488
      4.36500      4.50654      1.59357         0.002882     -0.002955     -0.001049
      4.38103      6.55807      6.90106        -0.002087     -0.001243     -0.001921
      4.34937      1.14400      2.67922        -0.002087      0.001243     -0.001921
      4.39667      3.19552      5.81541         0.002882      0.002955     -0.001049
      0.03049      3.01975      3.55858        -0.000248     -0.002796     -0.003065
      5.93446      1.15126      5.30899        -0.000066      0.000296      0.001488
      4.51219      1.70871      8.41144         0.002996     -0.000267     -0.000501
      1.48729      5.97259      4.14761         0.002490     -0.003392      0.001742
      1.51895      1.72947      8.36945         0.002490      0.003392      0.001742
      4.48053      5.99336      4.18959         0.002996      0.000267     -0.000501
      4.40922      5.54137      0.13843        -0.001319      0.000123      0.001292
      1.49665      5.53737      0.11485        -0.000292     -0.000802     -0.001105
      4.44089      2.16069      4.36028        -0.001319     -0.000123      0.001292
      1.52832      2.16470      4.33670        -0.000292      0.000802     -0.001105
      0.02604      0.90930      1.30035         0.000060     -0.000380     -0.000571
      5.94508      2.67633      7.15769        -0.000223     -0.003306     -0.000164
      0.05770      6.79276      5.52219         0.000060      0.000380     -0.000571
      5.91342      5.02573      2.93584        -0.000223      0.003306     -0.000164
      2.96415      2.78881      1.41639         0.000120     -0.000070      0.000135
      3.01577      0.54842      7.19053         0.000597     -0.000171      0.000414
      2.98410      7.15364      2.96869         0.000597      0.000171      0.000414
      2.99581      4.91325      5.63823         0.000120      0.000070      0.000135
 -----------------------------------------------------------------------------------
    total drift:                               -0.008088     -0.000000     -0.003796
```

Strain 2 reversed is ε₂ = −1%, ε₅ = −1.5%.

```
point 1
DAV:  33    -0.485425168340E+03   -0.82792E-06   -0.70785E-06  6160   0.253E-02
   1 F= -.48542517E+03 E0= -.48542517E+03  d E =-.647602E-41  mag=     8.0000
  in kB       8.05974    25.90853     7.70060     0.00000     0.00000    17.63681
  largest force 257.4 meV/Å
point 2
DAV:  18    -0.485449839845E+03   -0.62468E-07   -0.11083E-05  6792   0.356E-02
   1 F= -.48544984E+03 E0= -.48544984E+03  d E =-.430778E-12  mag=     8.0000
  in kB       5.54218     9.99420     7.59937     0.00000     0.00000     8.02629
  largest force 62.2 meV/Å
point 3
DAV:  58    -0.485452621680E+03   -0.81310E-05   -0.43972E-05  6064   0.719E-02
   1 F= -.48545262E+03 E0= -.48545262E+03  d E =-.497918E-11  mag=     7.9990
  in kB       6.56890     9.10724     8.63705     0.00000     0.00000    10.71384
  largest force 44.1 meV/Å
point 4
DAV:  16    -0.485454278366E+03   -0.13982E-05   -0.20717E-06  5368   0.345E-02
   1 F= -.48545428E+03 E0= -.48545428E+03  d E =-.110438E-54  mag=     8.0000
  in kB       6.08464    10.96325     7.76925     0.00000     0.00000    10.70485
  largest force 12.7 meV/Å
point 5
DAV:  14    -0.485454240746E+03   -0.11436E-06   -0.65026E-07  4472   0.142E-02
   1 F= -.48545424E+03 E0= -.48545424E+03  d E =-.107844E-47  mag=     8.0000
  in kB       6.09883    10.74364     7.94600     0.00000     0.00000    10.70690
  largest force 15.0 meV/Å
point 6
DAV:  14    -0.485454295079E+03   -0.14506E-06   -0.76447E-07  4256   0.151E-02
   1 F= -.48545430E+03 E0= -.48545430E+03  d E =-.385016E-42  mag=     8.0000
  in kB       6.09838    10.78146     7.92258     0.00000     0.00000    10.53305
  largest force 8.1 meV/Å
point 7
DAV:  14    -0.485454281986E+03   -0.26845E-07   -0.61382E-07  4072   0.150E-02
   1 F= -.48545428E+03 E0= -.48545428E+03  d E =-.268098E-37  mag=     8.0000
  in kB       6.06667    10.94292     7.88315     0.00000     0.00000    10.70275
  largest force 12.2 meV/Å
point 8
DAV:  14    -0.485454292453E+03   -0.21138E-06   -0.14983E-06  3816   0.206E-02
   1 F= -.48545429E+03 E0= -.48545429E+03  d E =-.238326E-33  mag=     8.0000
  in kB       6.07816    10.90281     7.95128     0.00000     0.00000    10.63362
  largest force 17.1 meV/Å
point 9
DAV:  14    -0.485454282119E+03    0.88930E-07   -0.12718E-06  4032   0.217E-02
   1 F= -.48545428E+03 E0= -.48545428E+03  d E =-.501670E-30  mag=     8.0000
  in kB       6.04119    10.81002     7.82751     0.00000     0.00000    10.53457
  largest force 6.9 meV/Å
point 10
DAV:  14    -0.485454295073E+03   -0.12178E-06   -0.46452E-07  4120   0.132E-02
   1 F= -.48545430E+03 E0= -.48545430E+03  d E =-.668792E-27  mag=     8.0000
  in kB       6.06562    10.98233     7.87729     0.00000     0.00000    10.65451
  largest force 9.9 meV/Å
point 11
DAV:  14    -0.485454290339E+03    0.33502E-07   -0.57708E-07  4128   0.161E-02
   1 F= -.48545429E+03 E0= -.48545429E+03  d E =-.237890E-24  mag=     8.0000
  in kB       6.03721    10.89761     7.92279     0.00000     0.00000    10.61406
  largest force 11.3 meV/Å
point 12
DAV:  14    -0.485454292799E+03   -0.10397E-06   -0.66691E-07  4144   0.152E-02
   1 F= -.48545429E+03 E0= -.48545429E+03  d E =-.206120E-22  mag=     8.0000
  in kB       6.08752    10.94763     7.85801     0.00000     0.00000    10.58408
  largest force 14.7 meV/Å
point 13
DAV:  14    -0.485454300774E+03   -0.82586E-07   -0.84961E-07  3968   0.190E-02
   1 F= -.48545430E+03 E0= -.48545430E+03  d E =-.150990E-20  mag=     8.0000
  in kB       6.04188    10.89878     7.88425     0.00000     0.00000    10.60325
  largest force 14.1 meV/Å
point 14
DAV:  14    -0.485454294716E+03   -0.63392E-07   -0.60312E-07  3640   0.145E-02
   1 F= -.48545429E+03 E0= -.48545429E+03  d E =-.309796E-20  mag=     8.0000
  in kB       6.07514    10.96685     7.87722     0.00000     0.00000    10.60663
  largest force 11.8 meV/Å
point 15
DAV:  14    -0.485454300111E+03   -0.39206E-07   -0.55821E-07  3600   0.158E-02
   1 F= -.48545430E+03 E0= -.48545430E+03  d E =-.350240E-20  mag=     8.0000
  in kB       6.07886    10.91039     7.87945     0.00000     0.00000    10.55972
  largest force 8.8 meV/Å
point 16
DAV:  14    -0.485454303607E+03   -0.47290E-07   -0.42062E-07  3600   0.132E-02
   1 F= -.48545430E+03 E0= -.48545430E+03  d E =-.450907E-20  mag=     8.0000
  in kB       6.07654    10.93874     7.89685     0.00000     0.00000    10.61187
  largest force 7.7 meV/Å
point 17
DAV:  14    -0.485454298496E+03   -0.31519E-07   -0.53190E-07  3600   0.137E-02
   1 F= -.48545430E+03 E0= -.48545430E+03  d E =-.476277E-20  mag=     8.0000
  in kB       6.08060    10.96990     7.88285     0.00000     0.00000    10.58114
  largest force 10.1 meV/Å
point 18
DAV:  14    -0.485454287118E+03   -0.29791E-07   -0.43314E-07  3696   0.133E-02
   1 F= -.48545429E+03 E0= -.48545429E+03  d E =-.464046E-20  mag=     8.0000
  in kB       6.10407    10.93104     7.85921     0.00000     0.00000    10.57141
  largest force 10.2 meV/Å
point 19
DAV:  14    -0.485454282853E+03   -0.11594E-07   -0.46612E-07  3944   0.149E-02
   1 F= -.48545428E+03 E0= -.48545428E+03  d E =-.510044E-20  mag=     8.0000
  in kB       6.07875    10.84665     7.86564     0.00000     0.00000    10.54076
  largest force 10.6 meV/Å
point 20
DAV:  14    -0.485454282995E+03   -0.10030E-07   -0.12604E-07  3600   0.740E-03
   1 F= -.48545428E+03 E0= -.48545428E+03  d E =-.535684E-20  mag=     8.0000
  in kB       6.07760    10.84528     7.87127     0.00000     0.00000    10.53999
  largest force 5.3 meV/Å
```

The last point's cell, positions and forces are:

```
  volume of cell :      376.32
      direct lattice vectors                 reciprocal lattice vectors
     5.903808200  0.000000000 -0.044278600     0.169391725  0.000000000  0.001270439
     0.000000000  7.549546600 -0.000000000     0.000000000  0.132458286  0.000000000
    -0.063327700 -0.000000000  8.443689000     0.000888288  0.000000000  0.118438310

 POSITION                                       TOTAL-FORCE (eV/Angst)
 -----------------------------------------------------------------------------------
      2.96303      6.63883      0.64285        -0.000987     -0.000823      0.001891
      5.84356      4.59449      7.73573         0.001721     -0.001968      0.001484
      1.53157      6.44235      6.85320         0.001669     -0.004536     -0.002120
      2.88128      4.35777      7.85057         0.001786     -0.000500      0.001524
      2.91295      3.19177      3.62873         0.001786      0.000500      0.001524
      2.93137      0.91071      4.86469        -0.000987      0.000823      0.001891
      1.52540      3.10494      5.78849         0.002528     -0.001934      0.002488
      1.56324      1.10720      2.63135         0.001669      0.004536     -0.002120
      1.55706      4.44460      1.56665         0.002528      0.001934      0.002488
     -0.00023      6.43595      1.03509        -0.001706     -0.001721     -0.000336
      4.36261      4.41001      1.52023         0.001525     -0.000915     -0.001549
      4.24947      6.44218      6.82539         0.000658     -0.003916     -0.000848
      4.28114      1.10737      2.60355         0.000658      0.003916     -0.000848
      4.33095      3.13954      5.74208         0.001525      0.000915     -0.001549
      5.87522      2.95506      3.51389         0.001721      0.001968      0.001484
     -0.03190      1.11360      5.25694        -0.001706      0.001721     -0.000336
      4.38363      1.71169      8.33400        -0.000720     -0.002105     -0.000653
      1.42000      5.86337      4.15509        -0.000356      0.001661     -0.001439
      1.38834      1.68618      8.37693        -0.000356     -0.001661     -0.001439
      4.41529      5.83785      4.11216        -0.000720      0.002105     -0.000653
      4.40282      5.44117      0.06668        -0.003064     -0.001971     -0.001644
      1.49751      5.44554      0.08892        -0.002281     -0.003823      0.000489
      4.37115      2.10837      4.28852        -0.003064      0.001971     -0.001644
      1.46585      2.10401      4.31076        -0.002281      0.003823      0.000489
      5.87615      0.92878      1.27039         0.001608     -0.003165     -0.001246
     -0.04160      2.60581      7.10227        -0.002636     -0.000192      0.001886
      5.84449      6.62076      5.49224         0.001608      0.003165     -0.001246
     -0.00994      4.94374      2.88043        -0.002636      0.000192      0.001886
      2.93750      2.72411      1.38157         0.000380     -0.000001     -0.000238
      2.88682      0.59334      7.12226        -0.000124     -0.000328      0.000312
      2.91848      6.95621      2.90041        -0.000124      0.000328      0.000312
      2.90583      4.82544      5.60341         0.000380      0.000001     -0.000238
 -----------------------------------------------------------------------------------
    total drift:                               -0.008459      0.000000      0.000274
```

Strain 3 is ε₃ = 1%, ε₆ = 1.5%.

```
point 1
DAV:  32    -0.485417739210E+03   -0.15657E-05   -0.13362E-05  6440   0.280E-02
   1 F= -.48541774E+03 E0= -.48541774E+03  d E =-.345896E-12  mag=     8.0000
  in kB     -18.76360   -17.55706   -40.51277   -19.13435     0.00000     0.00000
  largest force 228.9 meV/Å
point 2
DAV:  17    -0.485437516475E+03    0.98806E-06   -0.93735E-06  7024   0.354E-02
   1 F= -.48543752E+03 E0= -.48543752E+03  d E =-.164680E-11  mag=     8.0000
  in kB     -17.67128   -17.66631   -34.52486   -10.66097     0.00000     0.00000
  largest force 27.5 meV/Å
point 3
DAV:  11    -0.485437836259E+03   -0.14479E-06   -0.11030E-05  7336   0.404E-02
   1 F= -.48543784E+03 E0= -.48543784E+03  d E =-.297892E-60  mag=     8.0000
  in kB     -18.60205   -18.38561   -35.57324   -11.63395     0.00000     0.00000
  largest force 16.2 meV/Å
point 4
DAV:  11    -0.485437917511E+03   -0.39105E-06   -0.88871E-06  7288   0.376E-02
   1 F= -.48543792E+03 E0= -.48543792E+03  d E =-.338468E-55  mag=     8.0000
  in kB     -18.53895   -18.32813   -35.54886   -11.45085     0.00000     0.00000
  largest force 14.0 meV/Å
point 5
DAV:  14    -0.485437923785E+03    0.52623E-07   -0.73910E-07  4512   0.193E-02
   1 F= -.48543792E+03 E0= -.48543792E+03  d E =-.389761E-47  mag=     8.0000
  in kB     -18.60018   -18.50355   -35.54402   -11.32276     0.00000     0.00000
  largest force 11.9 meV/Å
point 6
DAV:  14    -0.485437942768E+03   -0.14958E-06   -0.57960E-07  4400   0.165E-02
   1 F= -.48543794E+03 E0= -.48543794E+03  d E =-.896688E-41  mag=     8.0000
  in kB     -18.56322   -18.37406   -35.56555   -11.38115     0.00000     0.00000
  largest force 9.0 meV/Å
point 7
DAV:  14    -0.485437936026E+03    0.16858E-07   -0.55788E-07  4176   0.142E-02
   1 F= -.48543794E+03 E0= -.48543794E+03  d E =-.103071E-33  mag=     8.0000
  in kB     -18.60808   -18.47548   -35.54514   -11.37329     0.00000     0.00000
  largest force 12.5 meV/Å
point 8
DAV:  14    -0.485437938041E+03   -0.10672E-06   -0.51112E-07  4096   0.167E-02
   1 F= -.48543794E+03 E0= -.48543794E+03  d E =-.741111E-27  mag=     8.0000
  in kB     -18.58311   -18.44655   -35.54964   -11.35758     0.00000     0.00000
  largest force 10.9 meV/Å
point 9
DAV:  14    -0.485437940740E+03   -0.42262E-07   -0.59419E-07  3936   0.151E-02
   1 F= -.48543794E+03 E0= -.48543794E+03  d E =-.750139E-21  mag=     8.0000
  in kB     -18.57431   -18.42759   -35.56013   -11.36168     0.00000     0.00000
  largest force 12.2 meV/Å
point 10
DAV:  14    -0.485437942295E+03   -0.98978E-07   -0.45965E-07  3984   0.148E-02
   1 F= -.48543794E+03 E0= -.48543794E+03  d E =-.466899E-19  mag=     8.0000
  in kB     -18.58033   -18.45685   -35.50820   -11.36234     0.00000     0.00000
  largest force 8.4 meV/Å
point 11
DAV:  14    -0.485437943385E+03   -0.13984E-07   -0.39551E-07  4024   0.139E-02
   1 F= -.48543794E+03 E0= -.48543794E+03  d E =-.160200E-17  mag=     8.0000
  in kB     -18.59804   -18.46243   -35.54099   -11.38581     0.00000     0.00000
  largest force 7.2 meV/Å
point 12
DAV:  14    -0.485437945587E+03   -0.34233E-07   -0.49459E-07  3600   0.145E-02
   1 F= -.48543795E+03 E0= -.48543795E+03  d E =-.452698E-16  mag=     8.0000
  in kB     -18.57197   -18.44119   -35.55586   -11.35653     0.00000     0.00000
  largest force 7.3 meV/Å
point 13
DAV:  14    -0.485437949638E+03   -0.54737E-07   -0.47545E-07  3600   0.129E-02
   1 F= -.48543795E+03 E0= -.48543795E+03  d E =-.132946E-14  mag=     8.0000
  in kB     -18.58508   -18.43842   -35.51385   -11.37189     0.00000     0.00000
  largest force 8.8 meV/Å
point 14
DAV:  14    -0.485437947190E+03   -0.40371E-07   -0.39911E-07  3600   0.129E-02
   1 F= -.48543795E+03 E0= -.48543795E+03  d E =-.333077E-13  mag=     8.0000
  in kB     -18.59088   -18.44158   -35.52818   -11.37635     0.00000     0.00000
  largest force 8.9 meV/Å
point 15
DAV:  14    -0.485437944833E+03   -0.40258E-07   -0.40223E-07  3600   0.134E-02
   1 F= -.48543794E+03 E0= -.48543794E+03  d E =-.634129E-12  mag=     8.0000
  in kB     -18.57160   -18.49356   -35.54254   -11.36064     0.00000     0.00000
  largest force 9.3 meV/Å
point 16
DAV:  14    -0.485437942854E+03   -0.42855E-07   -0.41566E-07  3600   0.130E-02
   1 F= -.48543794E+03 E0= -.48543794E+03  d E =-.863850E-11  mag=     8.0000
  in kB     -18.57183   -18.45215   -35.55163   -11.37820     0.00000     0.00000
  largest force 9.7 meV/Å
point 17
DAV:  14    -0.485437932393E+03    0.15309E-06   -0.48287E-07  4032   0.130E-02
   1 F= -.48543793E+03 E0= -.48543793E+03  d E =-.106632E-76  mag=     8.0000
  in kB     -18.58430   -18.34280   -35.54761   -11.37821     0.00000     0.00000
  largest force 5.9 meV/Å
point 18
DAV:  14    -0.485437932617E+03   -0.15549E-07   -0.15222E-07  3600   0.808E-03
   1 F= -.48543793E+03 E0= -.48543793E+03  d E =-.823837E-74  mag=     8.0000
  in kB     -18.59312   -18.34202   -35.55060   -11.37843     0.00000     0.00000
  largest force 4.6 meV/Å
```

The last point's cell, positions and forces are:

```
  volume of cell :      383.93
      direct lattice vectors                 reciprocal lattice vectors
     5.903808200  0.044278600 -0.000000000     0.169391725 -0.001270437  0.000000000
     0.057193500  7.625804600 -0.000000000    -0.000983559  0.131141080  0.000000000
     0.000000000  0.000000000  8.528125900     0.000000000  0.000000000  0.117259057

 POSITION                                       TOTAL-FORCE (eV/Angst)
 -----------------------------------------------------------------------------------
      2.98717      6.70997      0.67910         0.001170      0.000890     -0.000648
      0.04298      4.62932      7.87233         0.001841      0.000315      0.001005
      1.62591      6.51365      6.93345         0.000405      0.001378     -0.000781
      2.99311      4.43156      7.94925         0.001292     -0.001123     -0.001194
      2.96789      3.23852      3.68519        -0.001292      0.001123     -0.001194
      2.97383      0.96011      4.94316        -0.001170     -0.000890     -0.000648
      1.55610      3.17973      5.83459         0.000025     -0.001860      0.000848
      1.60338      1.15329      2.66343        -0.000597      0.001019     -0.000557
      1.58244      4.48287      1.57036         0.000904     -0.000115      0.000497
      5.93524      6.53930      1.04368         0.000580     -0.001824     -0.000146
      4.40490      4.49035      1.57053        -0.000025      0.001860      0.000848
      4.35763      6.51680      6.92749         0.000597     -0.001019     -0.000557
      4.33509      1.15643      2.66939        -0.000405     -0.001378     -0.000781
      4.37856      3.18721      5.83442        -0.000904      0.000115      0.000497
      5.91802      3.04076      3.60827        -0.001841     -0.000315      0.001005
      0.02576      1.13078      5.30774        -0.000580      0.001824     -0.000146
      4.46087      1.73120      8.44825         0.000117      0.000248     -0.001337
      1.50013      5.93888      4.18418        -0.000117     -0.000248     -0.001337
      1.46691      1.72827      8.46483        -0.000270     -0.002581     -0.001031
      4.49409      5.94181      4.20076         0.000270      0.002581     -0.001031
      4.44152      5.51979      0.10847        -0.000820     -0.003818      0.000009
      1.53210      5.50185      0.10089        -0.003538      0.002884     -0.000064
      4.42890      2.16824      4.36496         0.003538     -0.002884     -0.000064
      1.51949      2.15029      4.37253         0.000820      0.003818      0.000009
      0.01700      0.92230      1.31707         0.000225      0.002661      0.002232
      5.91669      2.68016      7.17486         0.001660      0.000562      0.000579
      5.94401      6.74778      5.58113        -0.000225     -0.002661      0.002232
      0.04431      4.98993      2.91079        -0.001660     -0.000562      0.000579
      2.97988      2.77636      1.41946         0.000079     -0.000504     -0.000341
      2.94911      0.58910      7.22822        -0.001354      0.001449      0.000929
      3.01189      7.08098      2.96416         0.001354     -0.001449      0.000929
      2.98112      4.89372      5.68353        -0.000079      0.000504     -0.000341
 -----------------------------------------------------------------------------------
    total drift:                                0.000002      0.000002      0.007512
```

Strain 3 reversed is ε₃ = −1%, ε₆ = −1.5%.

```
point 1
DAV:  32    -0.485414441908E+03   -0.15853E-05   -0.12922E-05  6464   0.278E-02
   1 F= -.48541444E+03 E0= -.48541444E+03  d E =-.185580E-21  mag=     8.0000
  in kB       9.32780     7.76729    31.40040    20.03667     0.00000     0.00000
  largest force 234.6 meV/Å
point 2
DAV:  17    -0.485434534678E+03   -0.65517E-06   -0.53655E-06  6248   0.299E-02
   1 F= -.48543453E+03 E0= -.48543453E+03  d E =-.168332E-72  mag=     8.0000
  in kB       7.87727     8.22038    25.04193    10.59015     0.00000     0.00000
  largest force 55.6 meV/Å
point 3
DAV:  14    -0.485435622850E+03   -0.89405E-06   -0.78778E-06  6760   0.319E-02
   1 F= -.48543562E+03 E0= -.48543562E+03  d E =-.712794E-58  mag=     8.0000
  in kB       7.80324     7.89494    25.47479    11.68574     0.00000     0.00000
  largest force 25.2 meV/Å
point 4
DAV:  12    -0.485435802458E+03   -0.10242E-05   -0.14980E-05  8896   0.405E-02
   1 F= -.48543580E+03 E0= -.48543580E+03  d E =-.202082E-43  mag=     8.0000
  in kB       7.24564     7.32176    24.85761    11.69907     0.00000     0.00000
  largest force 39.6 meV/Å
point 5
DAV:  14    -0.485435817201E+03   -0.50033E-07   -0.10171E-06  5248   0.189E-02
   1 F= -.48543582E+03 E0= -.48543582E+03  d E =-.164577E-31  mag=     8.0000
  in kB       7.91349     7.96995    25.47936    11.71747     0.00000     0.00000
  largest force 14.5 meV/Å
point 6
DAV:  14    -0.485435863967E+03   -0.14743E-06   -0.76322E-07  4152   0.171E-02
   1 F= -.48543586E+03 E0= -.48543586E+03  d E =-.234427E-24  mag=     8.0000
  in kB       7.86081     7.91094    25.50858    11.68310     0.00000     0.00000
  largest force 10.1 meV/Å
point 7
DAV:  14    -0.485435856448E+03   -0.12785E-06   -0.83772E-07  4150   0.147E-02
   1 F= -.48543586E+03 E0= -.48543586E+03  d E =-.191232E-20  mag=     8.0000
  in kB       7.88890     8.00158    25.38881    11.68613     0.00000     0.00000
  largest force 14.4 meV/Å
point 8
DAV:  14    -0.485435850707E+03    0.24025E-07   -0.60332E-07  4144   0.160E-02
   1 F= -.48543585E+03 E0= -.48543585E+03  d E =-.751760E-19  mag=     8.0000
  in kB       7.86575     7.88450    25.49238    11.68002     0.00000     0.00000
  largest force 12.8 meV/Å
point 9
DAV:  14    -0.485435866569E+03   -0.20261E-06   -0.63233E-07  4368   0.178E-02
   1 F= -.48543587E+03 E0= -.48543587E+03  d E =-.776570E-19  mag=     8.0000
  in kB       7.89316     7.95419    25.50416    11.66001     0.00000     0.00000
  largest force 8.4 meV/Å
point 10
DAV:  14    -0.485435865346E+03   -0.27161E-07   -0.82290E-07  4104   0.165E-02
   1 F= -.48543587E+03 E0= -.48543587E+03  d E =-.117775E-18  mag=     8.0000
  in kB       7.87031     7.95288    25.40825    11.67650     0.00000     0.00000
  largest force 10.7 meV/Å
point 11
DAV:  14    -0.485435868781E+03   -0.78573E-07   -0.80621E-07  4032   0.157E-02
   1 F= -.48543587E+03 E0= -.48543587E+03  d E =-.111684E-18  mag=     8.0000
  in kB       7.88524     7.93203    25.49586    11.66839     0.00000     0.00000
  largest force 12.4 meV/Å
point 12
DAV:  14    -0.485435876243E+03   -0.59368E-07   -0.46406E-07  3912   0.142E-02
   1 F= -.48543588E+03 E0= -.48543588E+03  d E =-.141185E-18  mag=     8.0000
  in kB       7.89012     7.93900    25.44899    11.65411     0.00000     0.00000
  largest force 10.2 meV/Å
point 13
DAV:  14    -0.485435875285E+03   -0.55010E-07   -0.39342E-07  3600   0.141E-02
   1 F= -.48543588E+03 E0= -.48543588E+03  d E =-.126929E-18  mag=     8.0000
  in kB       7.89690     7.98483    25.46141    11.69157     0.00000     0.00000
  largest force 10.5 meV/Å
point 14
DAV:  14    -0.485435873625E+03   -0.30348E-07   -0.49616E-07  3600   0.133E-02
   1 F= -.48543587E+03 E0= -.48543587E+03  d E =-.151099E-18  mag=     8.0000
  in kB       7.88492     7.94461    25.47892    11.64476     0.00000     0.00000
  largest force 8.8 meV/Å
point 15
DAV:  14    -0.485435878610E+03   -0.55497E-07   -0.46447E-07  3600   0.128E-02
   1 F= -.48543588E+03 E0= -.48543588E+03  d E =-.148597E-18  mag=     8.0000
  in kB       7.89966     7.95998    25.47000    11.65818     0.00000     0.00000
  largest force 8.3 meV/Å
point 16
DAV:  14    -0.485435880855E+03   -0.35081E-07   -0.33033E-07  3600   0.117E-02
   1 F= -.48543588E+03 E0= -.48543588E+03  d E =-.151113E-18  mag=     8.0000
  in kB       7.89758     7.96524    25.47218    11.66328     0.00000     0.00000
  largest force 8.2 meV/Å
point 17
DAV:  14    -0.485435879996E+03   -0.30203E-07   -0.31435E-07  3600   0.115E-02
   1 F= -.48543588E+03 E0= -.48543588E+03  d E =-.153290E-18  mag=     8.0000
  in kB       7.90885     7.94384    25.48113    11.64281     0.00000     0.00000
  largest force 7.1 meV/Å
point 18
DAV:  14    -0.485435881397E+03   -0.25189E-07   -0.27501E-07  3600   0.110E-02
   1 F= -.48543588E+03 E0= -.48543588E+03  d E =-.155208E-18  mag=     8.0000
  in kB       7.89942     7.97620    25.48071    11.65127     0.00000     0.00000
  largest force 7.2 meV/Å
point 19
DAV:  14    -0.485435880092E+03   -0.21657E-07   -0.22729E-07  3585   0.855E-03
   1 F= -.48543588E+03 E0= -.48543588E+03  d E =-.158460E-18  mag=     8.0000
  in kB       7.90814     7.95108    25.47789    11.64488     0.00000     0.00000
  largest force 7.6 meV/Å
point 20
DAV:  14    -0.485435880311E+03   -0.74942E-09   -0.57345E-08  3585   0.536E-03
   1 F= -.48543588E+03 E0= -.48543588E+03  d E =-.161040E-18  mag=     8.0000
  in kB       7.90566     7.94746    25.47493    11.64401     0.00000     0.00000
  largest force 4.2 meV/Å
```

The last point's cell, positions and forces are:

```
  volume of cell :      376.32
      direct lattice vectors                 reciprocal lattice vectors
     5.903808200 -0.044278600  0.000000000     0.169391725  0.001270437 -0.000000000
    -0.057193500  7.625804600 -0.000000000     0.000983559  0.131141080 -0.000000000
     0.000000000  0.000000000  8.359252100     0.000000000  0.000000000  0.119627927

 POSITION                                       TOTAL-FORCE (eV/Angst)
 -----------------------------------------------------------------------------------
      2.91711      6.66290      0.67697         0.000313      0.000495      0.000625
      5.86082      4.60222      7.68817         0.000510     -0.000292      0.000001
      1.55264      6.48160      6.79067        -0.000631     -0.000202      0.000027
      2.91113      4.38420      7.78678         0.000328      0.000070     -0.000151
      2.93549      3.19732      3.60716        -0.000328     -0.000070     -0.000151
      2.92950      0.91862      4.85660        -0.000313     -0.000495      0.000625
      1.52396      3.15724      5.72430         0.000687     -0.000928      0.000246
      1.57419      1.10195      2.61679        -0.000348     -0.000767     -0.000264
      1.49795      4.43193      1.54442         0.000019     -0.000230      0.000226
     -0.03087      6.48857      1.03611         0.000347     -0.000465      0.000088
      4.32266      4.42428      1.54467        -0.000687      0.000928      0.000246
      4.27242      6.47958      6.79642         0.000348      0.000767     -0.000264
      4.29397      1.09993      2.61105         0.000631      0.000202      0.000027
      4.34866      3.14959      5.72404        -0.000019      0.000230      0.000226
     -0.01420      2.97931      3.50855        -0.000510      0.000292      0.000001
      5.87748      1.09296      5.21573        -0.000347      0.000465      0.000088
      4.43708      1.68502      8.29735        -0.000281      0.000905     -0.000513
      1.40954      5.89651      4.11773         0.000281     -0.000905     -0.000513
      1.44117      1.68524      8.27843        -0.000560     -0.000022      0.000868
      4.40545      5.89629      4.09881         0.000560      0.000022      0.000868
      4.37186      5.45855      0.09772         0.001597     -0.003334     -0.001940
      1.46272      5.47637      0.10413        -0.000040      0.000897      0.002560
      4.38389      2.10516      4.28375         0.000040     -0.000897      0.002560
      1.47476      2.12297      4.27734        -0.001597      0.003334     -0.001940
      5.88611      0.86795      1.29649         0.001740     -0.002197     -0.001468
     -0.01354      2.64675      7.04166        -0.000011     -0.000704     -0.000762
     -0.03950      6.71358      5.47612        -0.001740      0.002197     -0.001468
      5.86016      4.93478      2.86203         0.000011      0.000704     -0.000762
      2.92307      2.73321      1.37756         0.000306     -0.000510      0.000115
      2.95545      0.54609      7.08815        -0.001173     -0.000348      0.000342
      2.89116      7.03544      2.90853         0.001173      0.000348      0.000342
      2.92354      4.84831      5.55718        -0.000306      0.000510      0.000115
 -----------------------------------------------------------------------------------
    total drift:                               -0.000001     -0.000001     -0.003509
```

### From the stresses to their changes

With a finite basis, VASP's normal stresses carry an offset, which its energies don't, and which falls as one over the volume. It can be read from any strain that changes the volume, provided that both its cells settled and stayed in the same state. Between the two signs, Simpson's rule gives the work per volume as (σ₊ + 4σ₀ + σ₋)·ε/3, and the excess of that over the rise in energy per volume, divided by the change in relative volume, is the offset.

| strain | work (MPa) | rise in energy (MPa) | change in relative volume | offset (GPa) |
| --- | --- | --- | --- | --- |
| 1 | 11.02 | -1.16 | 0.020 | 0.609 |
| 2 | 11.90 | -0.12 | 0.020 | 0.601 |
| 3 | 11.05 | -0.86 | 0.020 | 0.596 |

Their median, 0.601 GPa, times the unstrained volume over the cell's own, is taken off every normal stress from here on. The values span 0.013 GPa. That leaves the unstrained cell with a stress of -0.025 -0.017 -0.014 0.000 0.000 0.000 GPa.

Strain 1. Less the offset, the relaxed stress is 3.174 1.099 1.266 0.925 0.000 0.000 GPa, and the opposite strain's -3.369 -1.226 -1.394 -0.926 0.000 0.000. Half their difference is 3.272 1.163 1.330 0.925 0.000 0.000 GPa. From the first points, with the atoms clamped, it is 3.658 1.278 1.406 1.640 0.000 0.000 GPa. The atoms relaxed away from where the strain put them. Taking half the difference between the two signs, the root mean square and the largest shift of each element are, in mÅ: O 8.7 and 13.9; Cr 2.6 and 3.2; In 9.1 and 10.9; Er 12.8 and 15.2.

Strain 2. Less the offset, the relaxed stress is 1.100 1.753 1.247 0.000 1.034 0.000 GPa, and the opposite strain's -1.214 -1.691 -1.394 0.000 -1.054 0.000. Half their difference is 1.157 1.722 1.321 0.000 1.044 0.000 GPa. From the first points, with the atoms clamped, it is 1.289 3.074 1.275 0.000 1.720 0.000 GPa. The atoms relaxed away from where the strain put them. Taking half the difference between the two signs, the root mean square and the largest shift of each element are, in mÅ: O 19.6 and 40.3; Cr 7.8 and 9.2; In 21.8 and 26.5; Er 23.5 and 32.4.

Strain 3. Less the offset, the relaxed stress is 1.265 1.240 2.960 0.000 0.000 1.138 GPa, and the opposite strain's -1.397 -1.401 -3.154 0.000 0.000 -1.164. Half their difference is 1.331 1.320 3.057 0.000 0.000 1.151 GPa. From the first points, with the atoms clamped, it is 1.411 1.272 3.602 0.000 0.000 1.959 GPa. The atoms relaxed away from where the strain put them. Taking half the difference between the two signs, the root mean square and the largest shift of each element are, in mÅ: O 14.7 and 19.0; Cr 7.6 and 8.1; In 10.9 and 11.9; Er 9.1 and 10.4.

### Checks

The energies give a second estimate of each strain's stiffness, ε·Cε/|ε|², which owes nothing to the stresses. It can be much noisier, since the number of plane waves changes in steps with the cell, and so is only a check against gross errors. The sag is the work done on a cell, by the trapezoid rule, less its rise in energy, as a mean over the two signs. It is near zero if the response is linear, and large if the atoms or electrons fell into another state.

| strain | stiffness from the stresses (GPa) | from the energies (GPa) | mean sag (meV/atom) | largest shift of an atom (mÅ) | largest stress that the fit misses (GPa) |
| --- | --- | --- | --- | --- | --- |
| 1 | 143.4 | 144.5 | -0.014 | 15.3 | 0.003 |
| 2 | 101.2 | 102.3 | -0.013 | 47.0 | 0.003 |
| 3 | 147.2 | 147.7 | -0.006 | 19.1 | 0.000 |

To test the k-mesh, strain 1's relaxed cells were calculated again on a 5×4×3 mesh, without relaxing further. Less the offset, the stress came out, in GPa, as:

```
strain 1          3.1766 1.0993 1.2650 0.9251 0.0000 0.0000
strain 1 reversed -3.3631 -1.2278 -1.3948 -0.9249 0.0000 0.0000
```

Divided by the strain's smallest component, 1%, the change in half their difference moves a constant by at most 0.21 GPa.

To test the strain's size, strain 3 was repeated at half of it.

For ε₃ = 0.5%, ε₆ = 0.75%, the points were:

```
point 1
DAV:  32    -0.485474664504E+03   -0.12970E-05   -0.13374E-05  6456   0.298E-02
   1 F= -.48547466E+03 E0= -.48547466E+03  d E =-.102942E-17  mag=     8.0000
  in kB     -12.52088   -11.93722   -23.56273    -9.67139     0.00000     0.00000
  largest force 115.4 meV/Å
point 2
DAV:  14    -0.485479728946E+03    0.14241E-06   -0.91385E-06  7000   0.376E-02
   1 F= -.48547973E+03 E0= -.48547973E+03  d E =-.339602E-11  mag=     8.0000
  in kB     -12.73377   -12.92184   -21.31523    -5.54411     0.00000     0.00000
  largest force 26.4 meV/Å
point 3
DAV:  11    -0.485479569162E+03   -0.90947E-06   -0.89021E-06  6544   0.273E-02
   1 F= -.48547957E+03 E0= -.48547957E+03  d E =-.469897E-39  mag=     8.0000
  in kB     -12.24413   -12.44731   -20.58526    -5.45615     0.00000     0.00000
  largest force 31.3 meV/Å
point 4
DAV:  10    -0.485479776747E+03   -0.87253E-06   -0.81102E-06  6864   0.305E-02
   1 F= -.48547978E+03 E0= -.48547978E+03  d E =-.644097E-29  mag=     8.0000
  in kB     -12.26347   -12.37092   -20.82037    -5.62369     0.00000     0.00000
  largest force 8.2 meV/Å
point 5
DAV:  14    -0.485479584397E+03   -0.57666E-07   -0.54643E-07  4664   0.161E-02
   1 F= -.48547958E+03 E0= -.48547958E+03  d E =-.642952E-25  mag=     8.0000
  in kB     -12.26794   -12.40716   -20.82077    -5.91787     0.00000     0.00000
  largest force 20.6 meV/Å
point 6
DAV:  14    -0.485479752881E+03   -0.53529E-07   -0.53136E-07  4344   0.143E-02
   1 F= -.48547975E+03 E0= -.48547975E+03  d E =-.302069E-22  mag=     8.0000
  in kB     -12.25972   -12.40840   -20.83103    -5.71989     0.00000     0.00000
  largest force 5.0 meV/Å
point 7
DAV:  14    -0.485479687737E+03   -0.88381E-07   -0.65974E-07  4376   0.172E-02
   1 F= -.48547969E+03 E0= -.48547969E+03  d E =-.506592E-20  mag=     8.0000
  in kB     -12.26662   -12.32459   -20.93959    -5.91137     0.00000     0.00000
  largest force 13.0 meV/Å
point 8
DAV:  14    -0.485479759273E+03   -0.31341E-07   -0.48173E-07  4048   0.152E-02
   1 F= -.48547976E+03 E0= -.48547976E+03  d E =-.604685E-18  mag=     8.0000
  in kB     -12.27063   -12.38665   -20.86097    -5.79701     0.00000     0.00000
  largest force 3.9 meV/Å
point 9
DAV:  14    -0.485479763389E+03   -0.13064E-06   -0.46861E-07  4080   0.133E-02
   1 F= -.48547976E+03 E0= -.48547976E+03  d E =-.267628E-16  mag=     8.0000
  in kB     -12.26600   -12.32889   -20.93909    -5.77601     0.00000     0.00000
  largest force 9.4 meV/Å
point 10
DAV:  14    -0.485479757563E+03    0.15614E-07   -0.47416E-07  3856   0.148E-02
   1 F= -.48547976E+03 E0= -.48547976E+03  d E =-.979280E-15  mag=     8.0000
  in kB     -12.28970   -12.34353   -20.91605    -5.80827     0.00000     0.00000
  largest force 11.8 meV/Å
point 11
DAV:  14    -0.485479775788E+03   -0.12445E-06   -0.41957E-07  4032   0.134E-02
   1 F= -.48547978E+03 E0= -.48547978E+03  d E =-.216599E-13  mag=     8.0000
  in kB     -12.27699   -12.34684   -20.88123    -5.80345     0.00000     0.00000
  largest force 8.6 meV/Å
point 12
DAV:  14    -0.485479781943E+03   -0.76896E-07   -0.83024E-07  4008   0.166E-02
   1 F= -.48547978E+03 E0= -.48547978E+03  d E =-.206784E-12  mag=     8.0000
  in kB     -12.26759   -12.31912   -20.93339    -5.77141     0.00000     0.00000
  largest force 10.5 meV/Å
point 13
DAV:  14    -0.485479783954E+03   -0.78009E-07   -0.63869E-07  3872   0.144E-02
   1 F= -.48547978E+03 E0= -.48547978E+03  d E =-.189930E-11  mag=     8.0000
  in kB     -12.27842   -12.32684   -20.90077    -5.76394     0.00000     0.00000
  largest force 15.6 meV/Å
point 14
DAV:  14    -0.485479779485E+03   -0.19991E-06   -0.10317E-06  3944   0.203E-02
   1 F= -.48547978E+03 E0= -.48547978E+03  d E =-.939908E-11  mag=     8.0000
  in kB     -12.27928   -12.38302   -20.88352    -5.85612     0.00000     0.00000
  largest force 8.6 meV/Å
point 15
DAV:  14    -0.485479799891E+03   -0.48844E-07   -0.78747E-07  4000   0.146E-02
   1 F= -.48547980E+03 E0= -.48547980E+03  d E =-.653337E-78  mag=     8.0000
  in kB     -12.26521   -12.32162   -20.93534    -5.76789     0.00000     0.00000
  largest force 9.4 meV/Å
point 16
DAV:  14    -0.485479797723E+03   -0.20013E-06   -0.17240E-06  3784   0.213E-02
   1 F= -.48547980E+03 E0= -.48547980E+03  d E =-.184941E-76  mag=     8.0000
  in kB     -12.27764   -12.33652   -20.89947    -5.79318     0.00000     0.00000
  largest force 11.3 meV/Å
point 17
DAV:  19    -0.485473087601E+03    0.12845E-05   -0.72994E-06  6880   0.247E-02
   1 F= -.48547309E+03 E0= -.48547309E+03  d E =-.889144E-74  mag=     8.0000
  in kB     -12.03682   -12.56703   -20.02951    -6.24637     0.00000     0.00000
  largest force 105.1 meV/Å
point 18
DAV:  24    -0.485479744516E+03    0.56568E-06   -0.30840E-06  5672   0.252E-02
   1 F= -.48547974E+03 E0= -.48547974E+03  d E =-.875043E-73  mag=     8.0000
  in kB     -12.36704   -12.70148   -20.92771    -5.83126     0.00000     0.00000
  largest force 6.0 meV/Å
point 19
DAV:  14    -0.485479759192E+03    0.19033E-06   -0.11525E-06  4616   0.236E-02
   1 F= -.48547976E+03 E0= -.48547976E+03  d E =-.475583E-73  mag=     8.0000
  in kB     -12.24917   -12.38241   -20.87066    -5.77624     0.00000     0.00000
  largest force 10.3 meV/Å
point 20
DAV:  14    -0.485479759575E+03   -0.22312E-07   -0.24350E-07  3904   0.997E-03
   1 F= -.48547976E+03 E0= -.48547976E+03  d E =-.130457E-72  mag=     8.0000
  in kB     -12.25210   -12.38090   -20.86300    -5.78379     0.00000     0.00000
  largest force 8.7 meV/Å
```

For ε₃ = −0.5%, ε₆ = −0.75%, the points were:

```
point 1
DAV:  32    -0.485474060738E+03   -0.13946E-05   -0.12384E-05  6456   0.292E-02
   1 F= -.48547406E+03 E0= -.48547406E+03  d E =-.808703E-14  mag=     8.0000
  in kB       1.48138     0.63586    12.38179     9.89555     0.00000     0.00000
  largest force 115.9 meV/Å
point 2
DAV:  15    -0.485479080242E+03   -0.12245E-05   -0.36474E-06  6024   0.313E-02
   1 F= -.48547908E+03 E0= -.48547908E+03  d E =-.440806E-13  mag=     8.0000
  in kB       0.96027     0.96870     9.43212     5.42399     0.00000     0.00000
  largest force 20.5 meV/Å
point 3
DAV:  12    -0.485479225869E+03   -0.87791E-06   -0.75255E-06  6848   0.304E-02
   1 F= -.48547923E+03 E0= -.48547923E+03  d E =-.226803E-51  mag=     8.0000
  in kB       0.91210     0.78369     9.53898     5.78460     0.00000     0.00000
  largest force 11.8 meV/Å
point 4
DAV:  10    -0.485479299243E+03   -0.10484E-05   -0.72693E-06  7280   0.283E-02
   1 F= -.48547930E+03 E0= -.48547930E+03  d E =-.119245E-38  mag=     8.0000
  in kB       0.96549     0.84445     9.63418     5.82526     0.00000     0.00000
  largest force 15.2 meV/Å
point 5
DAV:  14    -0.485479286439E+03    0.12784E-07   -0.47176E-07  4160   0.149E-02
   1 F= -.48547929E+03 E0= -.48547929E+03  d E =-.280330E-26  mag=     8.0000
  in kB       0.97501     0.86299     9.61986     5.84902     0.00000     0.00000
  largest force 7.3 meV/Å
point 6
DAV:  14    -0.485479308020E+03   -0.23191E-06   -0.53194E-07  4056   0.147E-02
   1 F= -.48547931E+03 E0= -.48547931E+03  d E =-.102052E-19  mag=     8.0000
  in kB       0.97019     0.85234     9.62294     5.79704     0.00000     0.00000
  largest force 6.9 meV/Å
point 7
DAV:  14    -0.485479300298E+03   -0.30468E-07   -0.42513E-07  3904   0.144E-02
   1 F= -.48547930E+03 E0= -.48547930E+03  d E =-.314040E-16  mag=     8.0000
  in kB       0.97640     0.85034     9.61949     5.78261     0.00000     0.00000
  largest force 10.4 meV/Å
point 8
DAV:  14    -0.485479303481E+03   -0.58615E-07   -0.54371E-07  3744   0.152E-02
   1 F= -.48547930E+03 E0= -.48547930E+03  d E =-.291305E-15  mag=     8.0000
  in kB       0.98656     0.88338     9.61371     5.81567     0.00000     0.00000
  largest force 8.0 meV/Å
point 9
DAV:  14    -0.485479306408E+03   -0.27889E-07   -0.46654E-07  3624   0.133E-02
   1 F= -.48547931E+03 E0= -.48547931E+03  d E =-.142009E-14  mag=     8.0000
  in kB       0.97262     0.84103     9.62115     5.79806     0.00000     0.00000
  largest force 10.6 meV/Å
point 10
DAV:  14    -0.485479303500E+03   -0.58542E-07   -0.53521E-07  3600   0.139E-02
   1 F= -.48547930E+03 E0= -.48547930E+03  d E =-.332409E-14  mag=     8.0000
  in kB       0.97665     0.86240     9.62727     5.79274     0.00000     0.00000
  largest force 12.0 meV/Å
point 11
DAV:  14    -0.485479303656E+03   -0.54533E-07   -0.47891E-07  3600   0.127E-02
   1 F= -.48547930E+03 E0= -.48547930E+03  d E =-.569501E-14  mag=     8.0000
  in kB       0.98240     0.87213     9.61863     5.79392     0.00000     0.00000
  largest force 9.8 meV/Å
point 12
DAV:  19    -0.485479326955E+03    0.59951E-06   -0.14725E-06  4056   0.192E-02
   1 F= -.48547933E+03 E0= -.48547933E+03  d E =-.759361E-14  mag=     8.0000
  in kB       1.08830     0.92024     9.66178     5.78376     0.00000     0.00000
  largest force 36.1 meV/Å
point 13
DAV:  14    -0.485479307054E+03    0.15294E-06   -0.59043E-07  3600   0.151E-02
   1 F= -.48547931E+03 E0= -.48547931E+03  d E =-.120015E-13  mag=     8.0000
  in kB       0.99182     0.90366     9.62148     5.80990     0.00000     0.00000
  largest force 10.5 meV/Å
point 14
DAV:  14    -0.485479292737E+03   -0.52365E-07   -0.43947E-07  4008   0.137E-02
   1 F= -.48547929E+03 E0= -.48547929E+03  d E =-.149609E-13  mag=     8.0000
  in kB       0.96975     0.83403     9.63269     5.75494     0.00000     0.00000
  largest force 12.8 meV/Å
point 15
DAV:  14    -0.485479297611E+03   -0.13279E-06   -0.85227E-07  3984   0.163E-02
   1 F= -.48547930E+03 E0= -.48547930E+03  d E =-.149767E-13  mag=     8.0000
  in kB       0.97782     0.91075     9.55509     5.78074     0.00000     0.00000
  largest force 6.0 meV/Å
point 16
DAV:  14    -0.485479254390E+03   -0.10035E-06   -0.77444E-07  4208   0.180E-02
   1 F= -.48547925E+03 E0= -.48547925E+03  d E =-.161276E-13  mag=     8.0000
  in kB       0.98317     0.96642     9.44719     5.76552     0.00000     0.00000
  largest force 15.3 meV/Å
point 17
DAV:  14    -0.485479298835E+03   -0.26156E-06   -0.68216E-07  3880   0.165E-02
   1 F= -.48547930E+03 E0= -.48547930E+03  d E =-.169225E-13  mag=     8.0000
  in kB       0.98457     0.94396     9.56999     5.79625     0.00000     0.00000
  largest force 7.8 meV/Å
point 18
DAV:  14    -0.485479296294E+03   -0.47494E-07   -0.46965E-07  3600   0.129E-02
   1 F= -.48547930E+03 E0= -.48547930E+03  d E =-.190168E-13  mag=     8.0000
  in kB       0.99232     0.94892     9.56480     5.80068     0.00000     0.00000
  largest force 12.6 meV/Å
point 19
DAV:  14    -0.485479297405E+03   -0.61005E-07   -0.49456E-07  3600   0.123E-02
   1 F= -.48547930E+03 E0= -.48547930E+03  d E =-.196740E-13  mag=     8.0000
  in kB       0.99174     0.92584     9.57606     5.78586     0.00000     0.00000
  largest force 8.1 meV/Å
point 20
DAV:  14    -0.485479297843E+03   -0.18688E-07   -0.13709E-07  3600   0.844E-03
   1 F= -.48547930E+03 E0= -.48547930E+03  d E =-.205733E-13  mag=     8.0000
  in kB       0.99173     0.91978     9.57332     5.78544     0.00000     0.00000
  largest force 3.8 meV/Å
```

Less the offset, the relaxed stress is 0.628 0.641 1.489 0.000 0.000 0.578 GPa, and the opposite strain's -0.703 -0.696 -1.561 0.000 0.000 -0.579. Half their difference is 0.665 0.668 1.525 0.000 0.000 0.578 GPa. Doubled, that is 1.330 1.336 3.050 0.000 0.000 1.157 GPa, against the whole strain's 1.331 1.320 3.057 0.000 0.000 1.151. The difference has a part of 0.0025 GPa that is common to the three normal stresses, and at most 0.0131 GPa besides. The first is read as noise in the pressure, which any strain would have, and over a normal strain of 1% it is 0.25 GPa in a constant. The second holds noise as well as any curvature, and over the whole strain's smallest component, 1%, it is 1.31 GPa.

### The tensor

A least-squares fit of a tensor with the crystal's symmetry to all these stresses has 3 to spare. It leaves at most 0.29 GPa unexplained in a constant, and a standard deviation of 0.24 GPa. With the atoms relaxed it is, in GPa:

```
   327.2    116.0    133.0      0.0      0.0      0.0
   116.0    172.2    132.1      0.0      0.0      0.0
   133.0    132.1    305.7      0.0      0.0      0.0
     0.0      0.0      0.0     61.7      0.0      0.0
     0.0      0.0      0.0      0.0     69.6      0.0
     0.0      0.0      0.0      0.0      0.0     76.7
```

With the atoms clamped it is:

```
   365.8    128.3    140.9      0.0      0.0      0.0
   128.3    307.4    127.3      0.0      0.0      0.0
   140.9    127.3    360.2      0.0      0.0      0.0
     0.0      0.0      0.0    109.4      0.0      0.0
     0.0      0.0      0.0      0.0    114.7      0.0
     0.0      0.0      0.0      0.0      0.0    130.6
```

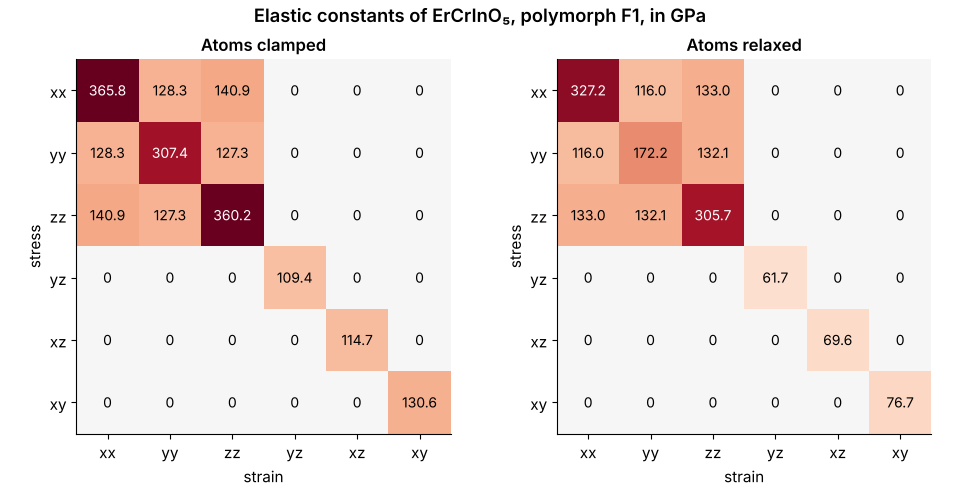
The elastic constants of polymorph F1 in GPa, with the atoms carried along by the strain (left) and after they relax (right). The atoms' own relaxation lowers the six diagonal constants by 11 to 44%.

The error bar of a constant is taken as the root of the summed squares of the fit's scatter, the change with the mesh and the change with the size of the strain, which is √(0.24² + 0.21² + 1.31²) = 1.35 GPa. A constant with an index of 1, 2 or 3 also has the noise in the pressure, which makes √(1.35² + 0.25²) = 1.37 GPa. It covers those alone, as far as the runs here test them. It leaves out the cutoff, the Fourier grids, the limit on forces, the stress left in the unstrained cell, the functional's error and the effect of temperature.

A crystal is mechanically stable if every strain costs energy, which needs all six eigenvalues to be positive in Kelvin's form, where each shear's row and column is multiplied by √2. They are 85.0, 123.4, 139.2, 153.5, 185.6 and 534.5 GPa. It is mechanically stable, since the tensor's least eigenvalue is 85.0 GPa, for a strain in the proportions ε₁ = −0.22, ε₂ = 1, ε₃ = −0.46. This tests uniform strains only. The atoms relax within each strained cell's own size and symmetry, so an unstable vibration need not show.

In 2 of the 9 cells the relaxation stopped above the limit on forces, at up to 9 meV/Å.

### A polycrystal's moduli

The compliance is the tensor's inverse. In 1/TPa it is:

```
    4.17    -2.12    -0.90     0.00     0.00     0.00
   -2.12     9.76    -3.29     0.00     0.00     0.00
   -0.90    -3.29     5.08     0.00     0.00     0.00
    0.00     0.00     0.00    16.21     0.00     0.00
    0.00     0.00     0.00     0.00    14.37     0.00
    0.00     0.00     0.00     0.00     0.00    13.03
```

Voigt's bound gives every grain the same strain. With A = C₁₁ + C₂₂ + C₃₃ = 805.1, B = C₁₂ + C₁₃ + C₂₃ = 381.1 and D = C₄₄ + C₅₅ + C₆₆ = 208.0 GPa, the bulk modulus is (A + 2B)/9 = 174.1 GPa and the shear modulus (A − B + 3D)/15 = 69.9 GPa. Reuss's bound gives every grain the same stress. The same sums of the compliance are A′ = 19.02, B′ = -6.31 and D′ = 43.61 per TPa, so the bulk modulus is 1/(A′ + 2B′) = 156.5 GPa and the shear modulus 15/(4A′ − 4B′ + 3D′) = 64.6 GPa.

Hill's means of the two bounds are K = 165.3 GPa and G = 67.2 GPa. Young's modulus is then 9KG/(3K + G) = 177.6 GPa, and Poisson's ratio (3K − 2G)/(6K + 2G) = 0.321. The universal index of anisotropy comes from the ratios of the bounds, as 5 × 69.875/64.610 + 174.144/156.467 − 6 = 0.52, where an isotropic solid has 0.

Pugh's ratio K/G is 2.46. The larger it is, the more easily the crystal shears for its resistance to compression.

### How it depends on direction

Written with four indices, C_ijkl is the entry of Voigt's matrix, and S_ijkl is that of the compliance above, halved for each of its two pairs of indices that is a shear. Along a unit vector n, Young's modulus is 1/(S_ijkl n_i n_j n_k n_l), and the linear compressibility, by which a pressure shortens that direction, is S_ijkk n_i n_j. The shear modulus and Poisson's ratio also depend on a second direction at right angles, so the table has their ranges. The squares of the three sound speeds are the eigenvalues of C_ijkl n_j n_l over the density. The directions are those of the conventional cell.

| direction | Young's modulus (GPa) | linear compressibility (1/TPa) | shear modulus (GPa) | Poisson's ratio | sound speeds (km/s) |
| --- | --- | --- | --- | --- | --- |
| [1 0 0] | 239.6 | 1.15 | 69.6 to 76.7 | 0.22 to 0.51 | 3.10, 3.26, 6.72 |
| [0 1 0] | 102.5 | 4.35 | 61.7 to 76.7 | 0.22 to 0.34 | 2.92, 3.26, 4.88 |
| [0 0 1] | 196.7 | 0.89 | 61.7 to 69.6 | 0.18 to 0.65 | 2.92, 3.10, 6.50 |
| [1 1 0] | 154.8 | 3.15 | 56.0 to 64.4 | 0.14 to 0.37 | 2.85, 2.99, 5.86 |
| [1 0 1] | 181.3 | 0.98 | 65.9 to 87.3 | 0.30 to 0.53 | 3.03, 3.51, 6.37 |
| [0 1 1] | 169.7 | 2.44 | 46.8 to 72.6 | 0.25 to 0.34 | 2.59, 3.17, 5.98 |
| [1 1 1] | 176.6 | 2.17 | 48.5 to 81.0 | 0.23 to 0.39 | 2.66, 3.39, 6.06 |

Over all directions, given as Cartesian unit vectors, Young's modulus runs from 102.5 GPa along (0.00, 1.00, 0.00) to 239.6 GPa along (1.00, 0.00, 0.00), and the linear compressibility runs from 0.89 per TPa along (0.00, 0.00, 1.00) to 4.35 per TPa along (0.00, 1.00, 0.00). The shear modulus runs from 46.7 to 90.4 GPa, and Poisson's ratio from 0.14 to 0.65.

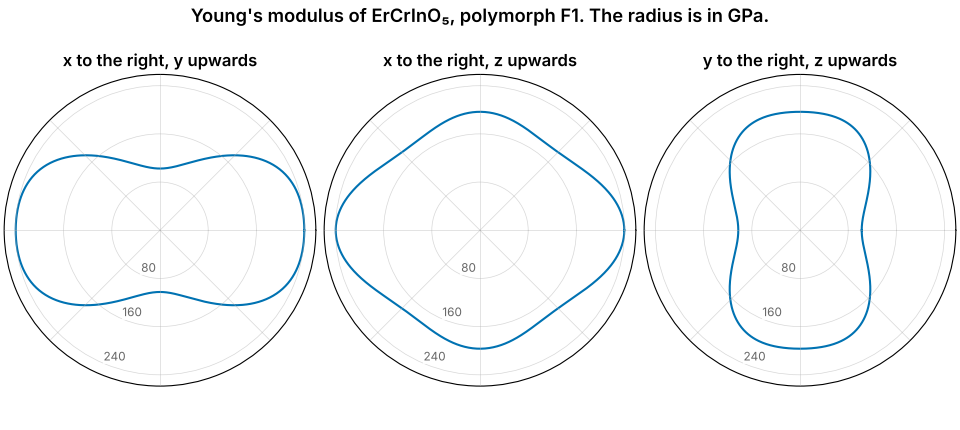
Young's modulus of polymorph F1 along each direction in the three Cartesian planes. An isotropic solid would give three equal circles. Over all directions, in these planes or not, it runs from 102.5 to 239.6 GPa.

### Sound and the Debye temperature

With the standard atomic masses, the cell's 1656.27 u in 380.15 Å³ make a density ρ of 7.235 g/cm³. In a polycrystal the longitudinal speed is √((K + 4G/3)/ρ) = 5.936 km/s and the transverse √(G/ρ) = 3.049 km/s. With these as v_l and v_t, Debye's mean speed is v = [(2/v_t³ + 1/v_l³)/3]^(−1/3) = 3.414 km/s. Averaging the single crystal's own 1/v³ over directions gives 3.381 km/s instead. With 32 atoms in the cell, Debye's wave number is k_D = (6π² N/V)^(1/3) = 1.7082 per Å, and the Debye temperature is ħ k_D v/k_B = 446 K. It governs the lattice's heat capacity at low temperatures, and ignores the optical branches.

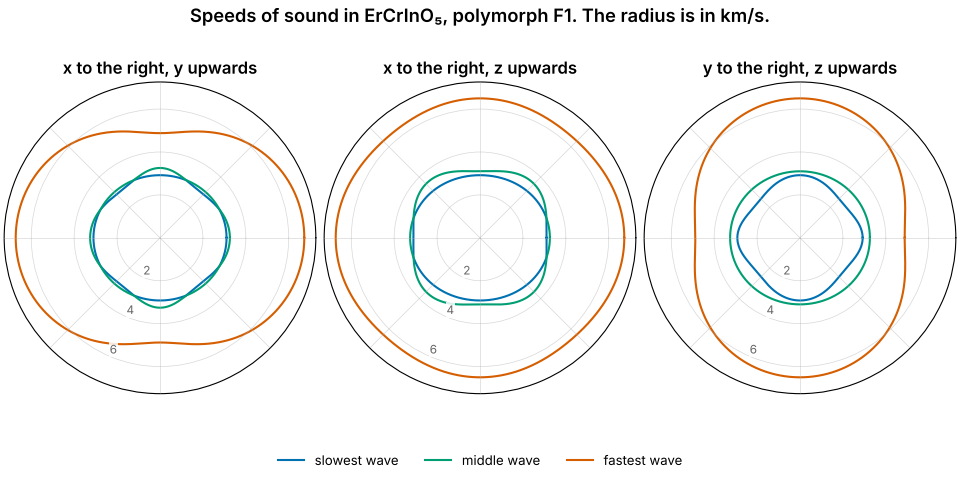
The phase speeds of the three sound waves of polymorph F1 along each direction in the three Cartesian planes. In these planes the slowest falls to 2.56 km/s, and the fastest reaches 6.72 km/s.

For error bars, the working above was repeated on 1,000 tensors. In each, every independent constant was shifted by a Gaussian draw with a standard deviation of 1.35 GPa. The noise in the pressure, 0.25 GPa, was drawn once for all the constants whose indices are both at most 3, and separately for each that has one such index. Half the range that holds the middle 68% of the results gives K = 165.3 ± 0.7 GPa, G = 67.2 ± 0.5 GPa, a Young's modulus of 177.6 ± 1.2 GPa, a Poisson's ratio of 0.321 ± 0.001, a longitudinal speed of 5.94 ± 0.01 km/s, a transverse speed of 3.05 ± 0.01 km/s and a Debye temperature of 446 ± 2 K. These leave out the uncertainty of Hill's mean itself, which the bounds put within ±8.8 GPa for K and ±2.6 GPa for G.

### Films

A film that is held to a substrate has an equal strain e in its plane and no stress on its faces. Its energy per volume is M e², where M is the plane's biaxial modulus, and its strain along the normal is proportional to e. The tensor gives these for the low-index planes:

| plane | biaxial modulus (GPa) | normal strain over e | energy at a misfit of 2% (meV/atom) |
| --- | --- | --- | --- |
| (1 0 0) | 276.3 | -0.76 | 8.2 |
| (0 1 0) | 270.9 | -1.44 | 8.0 |
| (0 0 1) | 250.8 | -0.87 | 7.4 |
| (1 1 0) | 301.3 | -0.84 | 8.9 |
| (1 0 1) | 232.4 | -0.92 | 6.9 |
| (0 1 1) | 288.1 | -1.01 | 8.5 |
| (1 1 1) | 266.4 | -0.89 | 7.9 |

### How far to trust it

These are the constants of a perfect crystal at 0 K without vibrations. Warming usually softens a crystal, and pores soften a polycrystal much more. No error bar here covers the functional's own error. The cell has no centre of inversion, so a strain may polarise it. These constants are at zero electric field, and the sound speeds leave out the stiffening that such a polarisation would bring.

## Ideal strength of ErCrInO5, polymorph F1

The ideal strength is the highest stress that a perfect crystal bears before it gives way. A real one fails at its flaws far sooner, but the ideal strength sets the limit, and shows which bonds go first and whether shear or tension is the easier way to fail.

The values are for this polymorph's structure F1-1.

The settings and the unstrained structure are those of the elastic constants: VASP with plane waves up to 600 eV and r²SCAN+rVV10 with a Hubbard U of 1.8 eV on Cr's d shell (fitted to half of HSE06's gap), in a cell of 32 atoms with a 3×3×3 k-mesh. There is no spin–orbit coupling. The 4f electrons of Er are frozen in the core, as in the trivalent ion, so any moment of theirs, its coupling to strain and any change of valence are left out. The spins are in the lowest collinear order that was found for this structure. A load is applied in steps, each to the last one's relaxed cell. One strain is imposed, and the other five and the atoms relax until those stresses match the unstrained cell's, to forces under 10 meV/Å, or 20 after eight points. A relaxation starts from a guess in the open learned potential PET-OMat, where that stays near the start. That guess could break a bond too soon, so where the stress falls by over 3% straight after its highest, the step is done again without it. A load ends once its stress has fallen by about 2% from its highest, or after twelve steps, or at a step that doesn't settle. So only the first peak is found, which may be a slip or a change of structure rather than a fracture. The first pull is across the most widely spaced planes. The shear slides the most widely spaced planes along their shortest repeat, in one sense only. The cell keeps whatever symmetry the load leaves it, so a weaker way of failing that breaks that symmetry, or needs a larger cell, would be missed. The numbers of k-points and of points in the Fourier grids stay as they were, so along a stretch the k-mesh gets finer and the grids coarser.

For each point the listings have VASP's last cycle, its energy in eV and its stress, and then the largest force. The stress is in kbar, in the order xx, yy, zz, xy, yz, zx, and is positive in compression. In the tables it is multiplied by −0.1 and resolved on the load. It is the true stress, and the strain is the engineering one. Normal stresses first have the finite basis's offset taken off, which is 0.601 GPa, with tension positive, times the unstrained volume over the cell's own. The unstrained cell keeps a stress of -0.025 -0.017 -0.014 0.000 0.000 0.000 GPa, with tension positive and in the order xx, yy, zz, yz, xz, xy. Indices are the conventional cell's, and Cartesian directions refer to the frame that has x along a, y along b and z along c. The unstrained cell's last point was:

```
DAV:  14    -0.485493854407E+03   -0.63665E-08   -0.70748E-08  2944   0.459E-03
   1 F= -.48549385E+03 E0= -.48549385E+03  d E =-.490622E-11  mag=     8.0000
  in kB      -5.75947    -5.83887    -5.86637     0.00000     0.00000     0.00000
```

Gaps are followed on the k-mesh alone, whose points are in the calculated cell's reciprocal vectors, so the true one may be smaller.

The levels, in eV, are:

```
on the mesh  k = 0.0000 0.0000 0.0000  spin 1  highest filled 4.1365  lowest empty 5.5119
on the mesh  k = 0.3333 0.0000 0.0000  spin 1  highest filled 3.9689  lowest empty 5.3774
```

The gap is 5.3774 − 4.1365 = 1.2409 eV.

### The pull along [0 0 1]

In Cartesian axes the pull is along (0.00, 0.00, 1.00). Each step adds a strain of 4% to the last cell.

Step 1:

```
point 1
DAV:  32    -0.485117466932E+03   -0.11633E-05   -0.98404E-06  5152   0.272E-02
   1 F= -.48511747E+03 E0= -.48511747E+03  d E =-.130540E-29  mag=     8.0001
  in kB      -5.82188    -1.91973   -80.76237     0.00000     0.00000     0.00000
  largest force 89.5 meV/Å
point 2
DAV:  20    -0.485124917118E+03   -0.55731E-06   -0.35687E-06  4960   0.294E-02
   1 F= -.48512492E+03 E0= -.48512492E+03  d E =-.243605E-57  mag=     8.0000
  in kB      -5.41865    -6.20730   -86.34081     0.00000     0.00000     0.00000
  largest force 50.8 meV/Å
point 3
DAV:  18    -0.485127151139E+03   -0.11693E-05   -0.84233E-06  5424   0.264E-02
   1 F= -.48512715E+03 E0= -.48512715E+03  d E =-.829112E-45  mag=     8.0000
  in kB      -5.83361    -5.71030   -84.56042     0.00000     0.00000     0.00000
  largest force 5.1 meV/Å
```

The last point's cell, positions and forces are:

```
  volume of cell :      382.60
      direct lattice vectors                 reciprocal lattice vectors
     5.869059631  0.000000000  0.000000000     0.170385047  0.000000000  0.000000000
     0.000000000  7.423525655  0.000000000     0.000000000  0.134706883  0.000000000
     0.000000000  0.000000000  8.781436600     0.000000000  0.000000000  0.113876584

 POSITION                                       TOTAL-FORCE (eV/Angst)
 -----------------------------------------------------------------------------------
      2.93453      6.56589      0.64279        -0.000000     -0.002259      0.000564
      0.00000      4.49089      8.14901        -0.000000      0.001410     -0.002940
      1.57633      6.32834      7.13142         0.000475      0.000487      0.000966
      2.93453      4.27586      8.21006        -0.000000      0.003216     -0.001168
      2.93453      3.14767      3.81934        -0.000000     -0.003216     -0.001168
      2.93453      0.85764      5.03351        -0.000000      0.002259      0.000564
      1.55587      3.01797      6.02467         0.002736      0.004098      0.001413
      1.57633      1.09518      2.74071         0.000475     -0.000487      0.000966
      1.55587      4.40555      1.63395         0.002736     -0.004098      0.001413
      0.00000      6.35643      1.03741        -0.000000     -0.003005      0.000705
      4.31319      4.40555      1.63395        -0.002736     -0.004098      0.001413
      4.29273      6.32834      7.13142        -0.000475      0.000487      0.000966
      4.29273      1.09518      2.74071        -0.000475     -0.000487      0.000966
      4.31319      3.01797      6.02467        -0.002736      0.004098      0.001413
      0.00000      2.93263      3.75829        -0.000000     -0.001410     -0.002940
      0.00000      1.06710      5.42813        -0.000000      0.003005      0.000705
      4.42074      1.68487      8.72077        -0.000883     -0.000310     -0.002794
      1.44832      5.73866      4.33005         0.000883      0.000310     -0.002794
      1.44832      1.68487      8.72077         0.000883     -0.000310     -0.002794
      4.42074      5.73866      4.33005        -0.000883      0.000310     -0.002794
      4.37594      5.36582      0.10567        -0.000479      0.000805     -0.000590
      1.49312      5.36582      0.10567         0.000479      0.000805     -0.000590
      4.37594      2.05771      4.49638        -0.000479     -0.000805     -0.000590
      1.49312      2.05771      4.49638         0.000479     -0.000805     -0.000590
      0.00000      0.96060      1.36144        -0.000000      0.000856      0.002195
      0.00000      2.53496      7.36928        -0.000000     -0.002155      0.001524
      0.00000      6.46292      5.75216        -0.000000     -0.000856      0.002195
      0.00000      4.88857      2.97856        -0.000000      0.002155      0.001524
      2.93453      2.66873      1.48949        -0.000000     -0.000483      0.000536
      2.93453      0.63113      7.40894        -0.000000     -0.004445      0.000591
      2.93453      6.79239      3.01822        -0.000000      0.004445      0.000591
      2.93453      4.75479      5.88021        -0.000000      0.000483      0.000536
 -----------------------------------------------------------------------------------
    total drift:                                0.000000     -0.000000      0.020068
```

The levels, in eV, are:

```
on the mesh  k = 0.0000 0.3333 0.0000  spin 1  highest filled 4.0136  lowest empty 5.3660
on the mesh  k = 0.3333 0.0000 0.0000  spin 1  highest filled 3.9209  lowest empty 5.2172
```

The gap is 5.2172 − 4.0136 = 1.2036 eV.

Step 2:

```
point 1
DAV:  34    -0.484000710087E+03   -0.97903E-06   -0.54915E-06  5096   0.360E-02
   1 F= -.48400071E+03 E0= -.48400071E+03  d E =-.728434E-12  mag=     8.0000
  in kB      -5.35445    -1.04820  -153.36624     0.00000     0.00000     0.00000
  largest force 186.3 meV/Å
point 2
DAV:  22    -0.484002825065E+03   -0.11263E-05   -0.12043E-05  6008   0.405E-02
   1 F= -.48400283E+03 E0= -.48400283E+03  d E =-.205946E-23  mag=     8.0000
  in kB      -6.33499    -3.98181  -160.22928     0.00000     0.00000     0.00000
  largest force 167.7 meV/Å
point 3
DAV:  24    -0.484015488623E+03    0.92168E-07   -0.22979E-06  4576   0.276E-02
   1 F= -.48401549E+03 E0= -.48401549E+03  d E =-.403362E-58  mag=     8.0000
  in kB      -6.44244    -3.98130  -154.76418     0.00000     0.00000     0.00000
  largest force 61.8 meV/Å
point 4
DAV:  21    -0.484024153208E+03   -0.91965E-06   -0.45266E-06  5048   0.308E-02
   1 F= -.48402415E+03 E0= -.48402415E+03  d E =-.667135E-14  mag=     8.0000
  in kB      -5.90701    -5.56913  -158.28924     0.00000     0.00000     0.00000
  largest force 26.0 meV/Å
point 5
DAV:  12    -0.484024552487E+03   -0.15434E-05   -0.67894E-06  5672   0.314E-02
   1 F= -.48402455E+03 E0= -.48402455E+03  d E =-.259497E-14  mag=     8.0000
  in kB      -5.54226    -5.53262  -157.81596     0.00000     0.00000     0.00000
  largest force 6.0 meV/Å
```

The last point's cell, positions and forces are:

```
  volume of cell :      386.18
      direct lattice vectors                 reciprocal lattice vectors
     5.843265968  0.000000000  0.000000000     0.171137170  0.000000000  0.000000000
     0.000000000  7.236553138  0.000000000     0.000000000  0.138187336  0.000000000
     0.000000000  0.000000000  9.132694100     0.000000000  0.000000000  0.109496715

 POSITION                                       TOTAL-FORCE (eV/Angst)
 -----------------------------------------------------------------------------------
      2.92163      6.45157      0.58338         0.000000     -0.000135      0.002699
      0.00000      4.35519      8.53382         0.000000      0.001232      0.000912
      1.56646      6.15221      7.39947        -0.002094      0.002212     -0.001303
      2.92163      4.13780      8.59571         0.000000      0.005134      0.000292
      2.92163      3.09875      4.02936         0.000000     -0.005134      0.000292
      2.92163      0.78499      5.14973         0.000000      0.000135      0.002699
      1.56369      2.87241      6.28610        -0.000971     -0.000190      0.002401
      1.56646      1.08434      2.83313        -0.002094     -0.002212     -0.001303
      1.56369      4.36415      1.71975        -0.000971      0.000190      0.002401
      0.00000      6.23971      1.00454         0.000000      0.000254     -0.003580
      4.27957      4.36415      1.71975         0.000971      0.000190      0.002401
      4.27680      6.15221      7.39947         0.002094      0.002212     -0.001303
      4.27680      1.08434      2.83313         0.002094     -0.002212     -0.001303
      4.27957      2.87241      6.28610         0.000971     -0.000190      0.002401
      0.00000      2.88137      3.96747         0.000000     -0.001232      0.000912
      0.00000      0.99685      5.57089         0.000000     -0.000254     -0.003580
      4.40259      1.66048      9.07776         0.000630      0.002467      0.001906
      1.44067      5.57607      4.51141        -0.000630     -0.002467      0.001906
      1.44067      1.66048      9.07776        -0.000630      0.002467      0.001906
      4.40259      5.57607      4.51141         0.000630     -0.002467      0.001906
      4.35396      5.24671      0.11316        -0.001304      0.004101     -0.004123
      1.48930      5.24671      0.11316         0.001304      0.004101     -0.004123
      4.35396      1.98984      4.67950        -0.001304     -0.004101     -0.004123
      1.48930      1.98984      4.67950         0.001304     -0.004101     -0.004123
      0.00000      0.99864      1.41637         0.000000      0.000560      0.003155
      0.00000      2.44426      7.65903         0.000000      0.001694     -0.001559
      0.00000      6.23791      5.98272         0.000000     -0.000560      0.003155
      0.00000      4.79229      3.09268         0.000000     -0.001694     -0.001559
      2.92163      2.60147      1.55666         0.000000     -0.002070     -0.002612
      2.92163      0.66347      7.71635         0.000000     -0.000177      0.002932
      2.92163      6.57308      3.15000         0.000000      0.000177      0.002932
      2.92163      4.63508      6.12300         0.000000      0.002070     -0.002612
 -----------------------------------------------------------------------------------
    total drift:                                0.000000      0.000000     -0.012418
```

The levels, in eV, are:

```
on the mesh  k = 0.0000 0.3333 0.3333  spin 1  highest filled 3.9860  lowest empty 5.2122
on the mesh  k = 0.3333 0.0000 0.0000  spin 1  highest filled 3.9143  lowest empty 5.0431
```

The gap is 5.0431 − 3.9860 = 1.0571 eV.

Step 3:

```
point 1
DAV:  33    -0.481953755668E+03   -0.92452E-06   -0.83499E-06  5032   0.204E-02
   1 F= -.48195376E+03 E0= -.48195286E+03  d E =-.179092E-02  mag=     8.0000
  in kB     -10.58483   -12.28683  -159.47375     0.00000     0.00000     0.00000
  largest force 604.2 meV/Å
point 2
DAV:  19    -0.482088414463E+03   -0.15545E-05   -0.95872E-06  5400   0.307E-02
   1 F= -.48208841E+03 E0= -.48208841E+03  d E =-.101389E-05  mag=     8.0000
  in kB      -3.36155    -2.96281  -169.30143     0.00000     0.00000     0.00000
  largest force 185.4 meV/Å
point 3
DAV:  15    -0.482096045062E+03   -0.86606E-06   -0.45859E-06  4992   0.341E-02
   1 F= -.48209605E+03 E0= -.48209604E+03  d E =-.170623E-05  mag=     8.0000
  in kB      -5.89944    -5.67516  -169.55227     0.00000     0.00000     0.00000
  largest force 37.1 meV/Å
point 4
DAV:  12    -0.482097016020E+03   -0.52753E-06   -0.12683E-05  6352   0.352E-02
   1 F= -.48209702E+03 E0= -.48209701E+03  d E =-.242697E-05  mag=     8.0000
  in kB      -5.55627    -5.94848  -169.42297     0.00000     0.00000     0.00000
  largest force 25.4 meV/Å
point 5
DAV:  14    -0.482097307744E+03   -0.99856E-06   -0.58970E-06  5528   0.346E-02
   1 F= -.48209731E+03 E0= -.48209731E+03  d E =-.231717E-05  mag=     8.0000
  in kB      -5.77289    -5.88644  -170.09670     0.00000     0.00000     0.00000
  largest force 19.6 meV/Å
point 6
DAV:  11    -0.482097404961E+03   -0.57102E-06   -0.25568E-06  4800   0.278E-02
   1 F= -.48209740E+03 E0= -.48209740E+03  d E =-.197705E-05  mag=     8.0000
  in kB      -5.71643    -5.69881  -170.35882     0.00000     0.00000     0.00000
  largest force 14.4 meV/Å
point 7
DAV:  14    -0.482097456512E+03   -0.45039E-06   -0.48456E-06  4872   0.289E-02
   1 F= -.48209746E+03 E0= -.48209746E+03  d E =-.187805E-05  mag=     8.0000
  in kB      -5.19210    -4.99003  -169.42607     0.00000     0.00000     0.00000
  largest force 26.8 meV/Å
point 8
DAV:  11    -0.482097471203E+03    0.26689E-06   -0.18858E-06  4224   0.228E-02
   1 F= -.48209747E+03 E0= -.48209747E+03  d E =-.215901E-05  mag=     8.0000
  in kB      -5.86522    -6.03952  -170.44532     0.00000     0.00000     0.00000
  largest force 11.9 meV/Å
point 9
DAV:  10    -0.482097382540E+03    0.88743E-06   -0.99303E-06  5992   0.311E-02
   1 F= -.48209738E+03 E0= -.48209738E+03  d E =-.226946E-05  mag=     8.0000
  in kB      -6.05962    -6.43405  -170.35252     0.00000     0.00000     0.00000
  largest force 17.9 meV/Å
```

The last point's cell, positions and forces are:

```
  volume of cell :      386.15
      direct lattice vectors                 reciprocal lattice vectors
     5.838823531  0.000000000  0.000000000     0.171267379  0.000000000  0.000000000
     0.000000000  6.963037945  0.000000000     0.000000000  0.143615475  0.000000000
     0.000000000  0.000000000  9.498001900     0.000000000  0.000000000  0.105285302

 POSITION                                       TOTAL-FORCE (eV/Angst)
 -----------------------------------------------------------------------------------
      2.91941      6.39083      0.49290        -0.000000      0.001364     -0.006579
      0.00000      4.20999      8.98373        -0.000000      0.001894     -0.010090
      1.58473      5.93586      7.64816         0.002167      0.001593      0.002122
      2.91941      4.05285      9.08437        -0.000000      0.001914      0.000562
      2.91941      2.91019      4.33537        -0.000000     -0.001914      0.000562
      2.91941      0.57221      5.24190        -0.000000     -0.001364     -0.006579
      1.58507      2.45477      6.67981         0.001840      0.005365     -0.001494
      1.58473      1.02718      2.89915         0.002167     -0.001593      0.002122
      1.58507      4.50827      1.93081         0.001840     -0.005365     -0.001494
      0.00000      6.23283      0.59609        -0.000000     -0.001793      0.017851
      4.25375      4.50827      1.93081        -0.001840     -0.005365     -0.001494
      4.25410      5.93586      7.64816        -0.002167      0.001593      0.002122
      4.25410      1.02718      2.89915        -0.002167     -0.001593      0.002122
      4.25375      2.45477      6.67981        -0.001840      0.005365     -0.001494
      0.00000      2.75305      4.23473        -0.000000     -0.001894     -0.010090
      0.00000      0.73021      5.34509        -0.000000      0.001793      0.017851
      4.38776      1.74109      0.04077        -0.001199     -0.004112      0.000241
      1.45106      5.22195      4.78978         0.001199      0.004112      0.000241
      1.45106      1.74109      0.04077         0.001199     -0.004112      0.000241
      4.38776      5.22195      4.78978        -0.001199      0.004112      0.000241
      4.34910      5.22089      0.04105        -0.000985      0.012514     -0.004018
      1.48972      5.22089      0.04105         0.000985      0.012514     -0.004018
      4.34910      1.74215      4.79005        -0.000985     -0.012514     -0.004018
      1.48972      1.74215      4.79005         0.000985     -0.012514     -0.004018
      0.00000      1.09818      1.51861        -0.000000      0.004409     -0.000597
      0.00000      2.38194      8.05997        -0.000000      0.002954      0.001037
      0.00000      5.86486      6.26761        -0.000000     -0.004409     -0.000597
      0.00000      4.58110      3.31097        -0.000000     -0.002954      0.001037
      2.91941      2.62906      1.60059        -0.000000     -0.000196      0.001891
      2.91941      0.85091      7.97975        -0.000000     -0.001418      0.002222
      2.91941      6.11213      3.23075        -0.000000      0.001418      0.002222
      2.91941      4.33398      6.34959        -0.000000      0.000196      0.001891
 -----------------------------------------------------------------------------------
    total drift:                                0.000000     -0.000000     -0.012104
```

The levels, in eV, are:

```
on the mesh  k = 0.0000 0.0000 0.0000  spin 1  highest filled 4.2812  lowest empty 4.5487
on the mesh  k = 0.3333 0.0000 0.0000  spin 1  highest filled 4.1524  lowest empty 4.4283
```

The gap is 4.4283 − 4.2812 = 0.1471 eV.

Step 4:

```
point 1
DAV:  33    -0.480235932049E+03   -0.11041E-05   -0.89230E-06  5008   0.252E-02
   1 F= -.48023593E+03 E0= -.48023593E+03  d E =-.329968E-11  mag=     8.0000
  in kB      -0.16572    -3.64861  -229.29845     0.00000     0.00000     0.00000
  largest force 114.4 meV/Å
point 2
DAV:  16    -0.480250014508E+03    0.27267E-06   -0.71336E-06  5488   0.296E-02
   1 F= -.48025001E+03 E0= -.48025001E+03  d E =-.230459E-13  mag=     8.0000
  in kB      -6.49098    -4.34736  -227.02819     0.00000     0.00000     0.00000
  largest force 21.9 meV/Å
point 3
DAV:   9    -0.480250119449E+03    0.15146E-05   -0.12098E-05  5930   0.413E-02
   1 F= -.48025012E+03 E0= -.48025012E+03  d E =-.257935E-15  mag=     8.0000
  in kB      -5.69076    -5.46921  -226.97807     0.00000     0.00000     0.00000
  largest force 5.5 meV/Å
```

The last point's cell, positions and forces are:

```
  volume of cell :      394.51
      direct lattice vectors                 reciprocal lattice vectors
     5.817376474  0.000000000  0.000000000     0.171898794  0.000000000  0.000000000
     0.000000000  6.865455819  0.000000000     0.000000000  0.145656753  0.000000000
     0.000000000  0.000000000  9.877922000     0.000000000  0.000000000  0.101235867

 POSITION                                       TOTAL-FORCE (eV/Angst)
 -----------------------------------------------------------------------------------
      2.90869      6.33824      0.40262         0.000000     -0.001399      0.002148
      0.00000      4.12361      9.39374         0.000000      0.001271      0.002057
      1.57064      5.79624      7.94044        -0.003044      0.002361      0.000655
      2.90869      3.95952      9.56162         0.000000      0.002080     -0.002400
      2.90869      2.90593      4.62266         0.000000     -0.002080     -0.002400
      2.90869      0.52722      5.34158         0.000000      0.001399      0.002148
      1.57034      2.36423      6.96031        -0.002153      0.002334      0.000044
      1.57064      1.06921      3.00148        -0.003044     -0.002361      0.000655
      1.57034      4.50122      2.02135        -0.002153     -0.002334      0.000044
      0.00000      6.17470      0.56812         0.000000     -0.004762      0.002400
      4.24704      4.50122      2.02135         0.002153     -0.002334      0.000044
      4.24673      5.79624      7.94044         0.003044      0.002361      0.000655
      4.24673      1.06921      3.00148         0.003044     -0.002361      0.000655
      4.24704      2.36423      6.96031         0.002153      0.002334      0.000044
      0.00000      2.74184      4.45478         0.000000     -0.001271      0.002057
      0.00000      0.69075      5.50709         0.000000      0.004762      0.002400
      4.38322      1.71614      0.04190        -0.000306     -0.000096     -0.000805
      1.43416      5.14932      4.98086         0.000306      0.000096     -0.000805
      1.43416      1.71614      0.04190         0.000306     -0.000096     -0.000805
      4.38322      5.14932      4.98086        -0.000306      0.000096     -0.000805
      4.33513      5.14887      0.04229         0.005259      0.000644     -0.001619
      1.48225      5.14887      0.04229        -0.005259      0.000644     -0.001619
      4.33513      1.71659      4.98125         0.005259     -0.000644     -0.001619
      1.48225      1.71659      4.98125        -0.005259     -0.000644     -0.001619
      0.00000      1.10198      1.57311         0.000000      0.001920     -0.001189
      0.00000      2.33112      8.38877         0.000000     -0.003989      0.001031
      0.00000      5.76348      6.51207         0.000000     -0.001920     -0.001189
      0.00000      4.53434      3.44981         0.000000      0.003989      0.001031
      2.90869      2.60824      1.60749         0.000000     -0.001993     -0.000001
      2.90869      0.82411      8.35563         0.000000      0.000984     -0.000597
      2.90869      6.04135      3.41667         0.000000     -0.000984     -0.000597
      2.90869      4.25722      6.54645         0.000000      0.001993     -0.000001
 -----------------------------------------------------------------------------------
    total drift:                                0.000000      0.000000     -0.003753
```

The levels, in eV, are:

```
on the mesh  k = 0.0000 0.0000 0.0000  spin 1  highest filled 4.0045  lowest empty 4.3667
on the mesh  k = 0.3333 0.0000 0.0000  spin 1  highest filled 3.9182  lowest empty 4.3274
```

The gap is 4.3274 − 4.0045 = 0.3229 eV.

Step 5:

```
point 1
DAV:  33    -0.477625418701E+03   -0.15704E-05   -0.13413E-05  5080   0.226E-02
   1 F= -.47762542E+03 E0= -.47762542E+03  d E =-.104040E-10  mag=     8.0000
  in kB     -34.67788   -40.37361  -310.78930     0.00000     0.00000     0.00000
  largest force 408.0 meV/Å
point 2
DAV:  22    -0.477780677701E+03    0.60577E-06   -0.12377E-06  4488   0.162E-02
   1 F= -.47778068E+03 E0= -.47778068E+03  d E =-.171898E-15  mag=     8.0000
  in kB      -6.44932    -4.54187  -277.09342     0.00000     0.00000     0.00000
  largest force 210.0 meV/Å
point 3
DAV:  19    -0.477790809396E+03   -0.15825E-05   -0.16257E-06  4410   0.220E-02
   1 F= -.47779081E+03 E0= -.47779081E+03  d E =-.800717E-15  mag=     8.0000
  in kB      -2.91934    -4.72932  -286.35728     0.00000     0.00000     0.00000
  largest force 113.2 meV/Å
point 4
DAV:  12    -0.477796032690E+03    0.12919E-05   -0.15491E-05  5832   0.329E-02
   1 F= -.47779603E+03 E0= -.47779603E+03  d E =-.181122E-11  mag=     8.0000
  in kB      -5.72409    -5.86345  -284.42739     0.00000     0.00000     0.00000
  largest force 19.2 meV/Å
point 5
DAV:  13    -0.477796968205E+03   -0.13270E-05   -0.31489E-06  5016   0.236E-02
   1 F= -.47779697E+03 E0= -.47779697E+03  d E =-.147446E-19  mag=     8.0000
  in kB      -5.44761    -5.54441  -283.36261     0.00000     0.00000     0.00000
  largest force 22.1 meV/Å
point 6
DAV:  10    -0.477796610025E+03    0.34977E-06   -0.14743E-05  6592   0.365E-02
   1 F= -.47779661E+03 E0= -.47779661E+03  d E =-.403458E-11  mag=     8.0000
  in kB      -5.33141    -5.37280  -283.63739     0.00000     0.00000     0.00000
  largest force 11.0 meV/Å
point 7
DAV:  12    -0.477797038463E+03    0.51934E-06   -0.61361E-06  5792   0.287E-02
   1 F= -.47779704E+03 E0= -.47779704E+03  d E =-.206619E-11  mag=     8.0000
  in kB      -5.41110    -5.42365  -283.93885     0.00000     0.00000     0.00000
  largest force 16.1 meV/Å
point 8
DAV:  12    -0.477796940430E+03   -0.29882E-06   -0.19749E-06  4624   0.231E-02
   1 F= -.47779694E+03 E0= -.47779694E+03  d E =-.213316E-11  mag=     8.0000
  in kB      -5.40242    -5.49831  -283.52301     0.00000     0.00000     0.00000
  largest force 7.3 meV/Å
point 9
DAV:  10    -0.477797216338E+03    0.11183E-06   -0.15347E-05  6640   0.364E-02
   1 F= -.47779722E+03 E0= -.47779722E+03  d E =-.169049E-11  mag=     8.0000
  in kB      -5.55027    -5.62307  -283.76621     0.00000     0.00000     0.00000
  largest force 16.4 meV/Å
```

The last point's cell, positions and forces are:

```
  volume of cell :      404.06
      direct lattice vectors                 reciprocal lattice vectors
     5.800501946  0.000000000  0.000000000     0.172398873  0.000000000  0.000000000
     0.000000000  6.780829905  0.000000000     0.000000000  0.147474574  0.000000000
     0.000000000  0.000000000 10.273038900     0.000000000  0.000000000  0.097342180

 POSITION                                       TOTAL-FORCE (eV/Angst)
 -----------------------------------------------------------------------------------
      2.90025      6.27904      0.34036        -0.000000     -0.003667      0.000484
      0.00000      4.05612      9.79638         0.000000     -0.004796      0.004904
      1.55714      5.69926      8.24108         0.000098     -0.001257     -0.004368
      2.90025      3.89116     10.02283        -0.000000     -0.003566     -0.000697
      2.90025      2.88967      4.88631        -0.000000      0.003566     -0.000697
      2.90025      0.50179      5.47688        -0.000000      0.003667      0.000484
      1.55651      2.31180      7.25401         0.000064      0.001188     -0.001803
      1.55714      1.08157      3.10456         0.000098      0.001257     -0.004368
      1.55651      4.46903      2.11749         0.000064     -0.001188     -0.001803
      0.00000      6.11450      0.56444         0.000000     -0.001075     -0.002222
      4.24399      4.46903      2.11749        -0.000064     -0.001188     -0.001803
      4.24336      5.69926      8.24108        -0.000098     -0.001257     -0.004368
      4.24336      1.08157      3.10456        -0.000098      0.001257     -0.004368
      4.24399      2.31180      7.25401        -0.000064      0.001188     -0.001803
      0.00000      2.72471      4.65986        -0.000000      0.004796      0.004904
      0.00000      0.66633      5.70096         0.000000      0.001075     -0.002222
      4.38070      1.69456      0.04208         0.000063     -0.003100     -0.004433
      1.41980      5.08627      5.17860        -0.000063      0.003100     -0.004433
      1.41980      1.69456      0.04208        -0.000063     -0.003100     -0.004433
      4.38070      5.08627      5.17860         0.000063      0.003100     -0.004433
      4.32534      5.08449      0.04493        -0.001731     -0.009588      0.013218
      1.47516      5.08449      0.04493         0.001731     -0.009588      0.013218
      4.32534      1.69634      5.18145        -0.001731      0.009588      0.013218
      1.47516      1.69634      5.18145         0.001731      0.009588      0.013218
      0.00000      1.10076      1.62827         0.000000     -0.002270     -0.005804
      0.00000      2.29054      8.73099        -0.000000     -0.004286      0.001093
      0.00000      5.68007      6.76478        -0.000000      0.002270     -0.005804
      0.00000      4.49029      3.59447        -0.000000      0.004286      0.001093
      2.90025      2.57613      1.64147         0.000000      0.000552     -0.001795
      2.90025      0.81285      8.72490        -0.000000      0.000416     -0.001188
      2.90025      5.96798      3.58838         0.000000     -0.000416     -0.001188
      2.90025      4.20470      6.77799         0.000000     -0.000552     -0.001795
 -----------------------------------------------------------------------------------
    total drift:                                0.000000     -0.000000     -0.112019
```

The levels, in eV, are:

```
on the mesh  k = 0.0000 0.0000 0.0000  spin 1  highest filled 3.7166  lowest empty 4.1400
```

The gap is 4.1400 − 3.7166 = 0.4234 eV.

Step 6:

```
point 1
DAV:  34    -0.474598571712E+03   -0.57724E-07   -0.89618E-06  4908   0.211E-02
   1 F= -.47459857E+03 E0= -.47459857E+03  d E =-.782959E-26  mag=     8.0000
  in kB     -28.66529   -38.28665  -354.57443     0.00000     0.00000     0.00000
  largest force 406.6 meV/Å
point 2
DAV:  22    -0.474740943163E+03    0.81382E-06   -0.11302E-06  4488   0.161E-02
   1 F= -.47474094E+03 E0= -.47474094E+03  d E =-.755145E-11  mag=     8.0000
  in kB      -7.43507    -3.16894  -323.11469     0.00000     0.00000     0.00000
  largest force 186.1 meV/Å
point 3
DAV:  17    -0.474754567916E+03   -0.13023E-05   -0.34959E-06  4976   0.246E-02
   1 F= -.47475457E+03 E0= -.47475457E+03  d E =-.104972E-25  mag=     8.0000
  in kB      -1.83493    -3.25511  -328.56306     0.00000     0.00000     0.00000
  largest force 103.0 meV/Å
point 4
DAV:  19    -0.474819562316E+03   -0.14625E-07   -0.35564E-06  5088   0.254E-02
   1 F= -.47481956E+03 E0= -.47481956E+03  d E =-.411147E-14  mag=     8.0000
  in kB      -1.16806    -4.56658  -323.30627     0.00000     0.00000     0.00000
  largest force 257.1 meV/Å
point 5
DAV:  20    -0.475127417359E+03   -0.13865E-05   -0.15554E-05  6672   0.407E-02
   1 F= -.47512742E+03 E0= -.47512734E+03  d E =-.164416E-03  mag=     8.0000
  in kB      -5.41564    -1.10354  -278.47004     0.00000     0.00000     0.00000
  largest force 601.9 meV/Å
point 6
DAV:  23    -0.475673153344E+03   -0.72103E-06   -0.15180E-05  6664   0.402E-02
   1 F= -.47567315E+03 E0= -.47567315E+03  d E =-.443234E-30  mag=     8.0000
  in kB     -17.39079    17.16576  -200.97596     0.00000     0.00000     0.00000
  largest force 1347.4 meV/Å
point 7
DAV:  21    -0.475633839116E+03    0.30814E-06   -0.78430E-06  5776   0.362E-02
   1 F= -.47563384E+03 E0= -.47563384E+03  d E =-.138830E-27  mag=     8.0000
  in kB     -29.81193    27.87093  -177.58534     0.00000     0.00000     0.00000
  largest force 2123.2 meV/Å
point 8
DAV:  24    -0.476085007701E+03   -0.11780E-05   -0.20640E-06  4544   0.228E-02
   1 F= -.47608501E+03 E0= -.47608501E+03  d E =-.639027E-13  mag=     8.0000
  in kB     -16.14122    18.52573  -219.34208     0.00000     0.00000     0.00000
  largest force 589.9 meV/Å
point 9
DAV:  20    -0.476373968328E+03    0.95679E-09   -0.10951E-05  6048   0.383E-02
   1 F= -.47637397E+03 E0= -.47637397E+03  d E =-.376687E-18  mag=     8.0000
  in kB     -16.01916    21.12308  -200.19349     0.00000     0.00000     0.00000
  largest force 396.2 meV/Å
point 10
DAV:  19    -0.476639917428E+03   -0.78130E-06   -0.41757E-06  4960   0.252E-02
   1 F= -.47663992E+03 E0= -.47663992E+03  d E =-.101231E-12  mag=     8.0000
  in kB      -9.16007    20.16650  -185.44809     0.00000     0.00000     0.00000
  largest force 276.2 meV/Å
point 11
DAV:  18    -0.476933238194E+03   -0.52152E-06   -0.13647E-05  5936   0.323E-02
   1 F= -.47693324E+03 E0= -.47693324E+03  d E =-.413194E-17  mag=     8.0000
  in kB      -6.69968    16.54169  -168.45451     0.00000     0.00000     0.00000
  largest force 233.4 meV/Å
point 12
DAV:  21    -0.477191273689E+03   -0.11422E-05   -0.25542E-06  4776   0.223E-02
   1 F= -.47719127E+03 E0= -.47719127E+03  d E =-.472961E-19  mag=     8.0000
  in kB      -6.80823    11.53336  -153.18287     0.00000     0.00000     0.00000
  largest force 248.0 meV/Å
point 13
DAV:  20    -0.477439032557E+03    0.10784E-06   -0.69133E-06  5344   0.254E-02
   1 F= -.47743903E+03 E0= -.47743903E+03  d E =-.266613E-38  mag=     8.0000
  in kB      -5.81921     7.83254  -145.80374     0.00000     0.00000     0.00000
  largest force 282.5 meV/Å
point 14
DAV:  21    -0.477714821910E+03   -0.21611E-06   -0.50543E-06  5176   0.294E-02
   1 F= -.47771482E+03 E0= -.47771482E+03  d E =-.164010E-13  mag=     8.0000
  in kB      -7.03557     6.10640  -137.82758     0.00000     0.00000     0.00000
  largest force 241.4 meV/Å
point 15
DAV:  22    -0.477944415671E+03    0.60749E-06   -0.28974E-06  4984   0.206E-02
   1 F= -.47794442E+03 E0= -.47794442E+03  d E =-.661554E-59  mag=     8.0000
  in kB      -7.92557     2.49407  -137.51010     0.00000     0.00000     0.00000
  largest force 203.2 meV/Å
point 16
DAV:  22    -0.478175921156E+03    0.21663E-06   -0.45491E-06  5136   0.235E-02
   1 F= -.47817592E+03 E0= -.47817592E+03  d E =-.894211E-57  mag=     8.0000
  in kB      -8.49738    -3.48387  -135.86281     0.00000     0.00000     0.00000
  largest force 266.7 meV/Å
point 17
DAV:  20    -0.478307618673E+03   -0.69676E-06   -0.15949E-05  5720   0.362E-02
   1 F= -.47830762E+03 E0= -.47830762E+03  d E =-.296007E-18  mag=     8.0000
  in kB      -5.24660    -6.58689  -135.76055     0.00000     0.00000     0.00000
  largest force 402.1 meV/Å
point 18
DAV:  21    -0.478343359283E+03   -0.10586E-05   -0.53978E-06  5352   0.228E-02
   1 F= -.47834336E+03 E0= -.47834336E+03  d E =-.230397E-30  mag=     8.0000
  in kB      -6.63719   -13.17959  -132.36644     0.00000     0.00000     0.00000
  largest force 590.9 meV/Å
```

The last point's cell, positions and forces are:

```
  volume of cell :      449.38
      direct lattice vectors                 reciprocal lattice vectors
     5.635066917  0.000000000  0.000000000     0.177460182  0.000000000  0.000000000
     0.000000000  7.464219700  0.000000000     0.000000000  0.133972477  0.000000000
     0.000000000  0.000000000 10.683960500     0.000000000  0.000000000  0.093598249

 POSITION                                       TOTAL-FORCE (eV/Angst)
 -----------------------------------------------------------------------------------
      2.81753      6.24857      0.55586        -0.000000     -0.138002     -0.111252
      0.00000      4.31380     10.32559        -0.000000      0.094022      0.182491
      1.49528      6.41613      7.98932        -0.093593     -0.068887     -0.182958
      2.81753      3.91784     10.57962        -0.000000      0.090028      0.058446
      2.81753      3.54638      5.23764        -0.000000     -0.090028      0.058446
      2.81753      1.21565      5.89784        -0.000000      0.138002     -0.111252
      1.42364      3.36948      7.50774         0.097195      0.106322      0.047389
      1.49528      1.04809      2.64734        -0.093593      0.068887     -0.182958
      1.42364      4.09474      2.16575         0.097195     -0.106322      0.047389
      0.00000      6.09109      1.42541        -0.000000      0.192624     -0.095526
      4.21143      4.09474      2.16575        -0.097195     -0.106322      0.047389
      4.13979      6.41613      7.98932         0.093593     -0.068887     -0.182958
      4.13979      1.04809      2.64734         0.093593      0.068887     -0.182958
      4.21143      3.36948      7.50774        -0.097195      0.106322      0.047389
      0.00000      3.15042      4.98361        -0.000000     -0.094022      0.182491
      0.00000      1.37313      6.76739        -0.000000     -0.192624     -0.095526
      4.27173      1.43332     10.34327        -0.170476     -0.141481     -0.027919
      1.36334      6.03090      5.00129         0.170476      0.141481     -0.027919
      1.36334      1.43332     10.34327         0.170476     -0.141481     -0.027919
      4.27173      6.03090      5.00129        -0.170476      0.141481     -0.027919
      4.21299      4.94826      0.66483         0.017532      0.188058     -0.036056
      1.42207      4.94826      0.66483        -0.017532      0.188058     -0.036056
      4.21299      2.51596      6.00681         0.017532     -0.188058     -0.036056
      1.42207      2.51596      6.00681        -0.017532     -0.188058     -0.036056
      0.00000      0.72531      1.24218        -0.000000     -0.186135      0.034014
      0.00000      2.53070      9.04770        -0.000000     -0.115601     -0.102614
      0.00000      6.73890      6.58416        -0.000000      0.186135      0.034014
      0.00000      4.93352      3.70572        -0.000000      0.115601     -0.102614
      2.81753      2.26708      1.40262        -0.000000     -0.097948      0.040831
      2.81753      7.42270      9.29698        -0.000000      0.441569      0.392699
      2.81753      0.04152      3.95500        -0.000000     -0.441569      0.392699
      2.81753      5.19714      6.74460        -0.000000      0.097948      0.040831
 -----------------------------------------------------------------------------------
    total drift:                                0.000000      0.000000     -0.423662
```

The levels, in eV, are:

```
on the mesh  k = 0.0000 0.3333 0.0000  spin 1  highest filled 2.5993  lowest empty 3.9910
```

The gap is 3.9910 − 2.5993 = 1.3917 eV.

The table follows the longest of each kind of bond that the unstrained crystal has, which are the contacts within 1.2 times an atom's nearest distance and under 1 Å longer than the sum of the covalent radii, or else under 1.1 times that sum, counting only a cation's distances to anions. Together, the steps are:

| strain (%) | stress (GPa) | energy (meV/atom) | volume (Å³/atom) | space group | gap on the mesh (eV) | cell's moment (μB) | largest atom's moment (μB) | longest Cr–O (Å) | longest Er–O (Å) | longest In–O (Å) |
| --- | --- | --- | --- | --- | --- | --- | --- | --- | --- | --- |
| 0.00 | -0.014 | 0.00 | 11.880 | Pmc21 | 1.241 | 8.00 | 1.67 | 2.031 | 2.575 | 2.383 |
| 4.00 | 7.859 | 11.46 | 11.956 | Pmc21 | 1.204 | 8.00 | 1.69 | 2.020 | 2.613 | 2.434 |
| 8.16 | 15.190 | 45.92 | 12.068 | Pmc21 | 1.057 | 8.00 | 1.72 | 2.058 | 2.597 | 2.541 |
| 12.49 | 16.444 | 106.14 | 12.067 | Pbam | 0.147 | 8.00 | 1.92 | 2.024 | 2.752 | 3.178 |
| 16.99 | 22.119 | 163.87 | 12.329 | Pbam | 0.323 | 8.00 | 1.95 | 2.085 | 3.030 | 3.316 |
| 21.67 | 27.812 | 240.52 | 12.627 | Pbam | 0.423 | 8.00 | 1.98 | 2.168 | 3.263 | 3.438 |
| 26.53 | 12.729 | 223.45 | 14.043 | Pmc21 | 1.392 | 8.00 | 1.62 | 3.667 | 4.043 | 2.557 |

At step 6 the atoms were still moving when the relaxation stopped, with a force of 591 meV/Å, so that row is no relaxed state. In the relaxed steps the other five stresses stay within 0.069 GPa of the unstrained cell's. The first step's rise in stress over its strain is 196.8 GPa, where the elastic tensor, calculated separately, gives 196.7 for a very small one. The work of a step is the mean of stress times volume at its two ends, times its logarithmic strain, summed over the components. Up to step 5 that comes to 226.3 meV per atom, against a rise in energy of 240.5.

The stress was at its highest in the last relaxed step, and the next step did not settle, so that stress, 27.81 GPa at a strain of 21.7%, is only a lower bound on this path's strength. By the last relaxed step a new bond has formed, Er–O, from 3.26 Å at rest to 2.49, so the structure is rearranging and not only stretching. A contact that was no bond at rest counts as a new one once it comes from beyond 1.25 to within 1.15 times its atom's nearest distance at rest, or from beyond 1.5 to within 1.2, if it is then under 1 Å longer than the sum of the covalent radii.

### The shear on (0 0 −1) along [1 0 0]

In Cartesian axes the plane's normal is (0.00, 0.00, -1.00), and the side that it faces slides along (1.00, 0.00, 0.00). Each step adds a strain of 5.3% to the last cell. At step 5 the stress fell when the relaxation started from the guess, so that run is set aside, and from that step on the listings are of runs without one.

Step 1:

```
point 1
DAV:  32    -0.485212336125E+03   -0.15122E-05   -0.15106E-05  6528   0.290E-02
   1 F= -.48521234E+03 E0= -.48521234E+03  d E =-.940689E-21  mag=     8.0000
  in kB      -6.15567    -5.62168    -6.18479     0.00000     0.00000    24.73568
  largest force 236.8 meV/Å
point 2
DAV:  21    -0.485252645214E+03   -0.10272E-05   -0.15714E-05  8448   0.447E-02
   1 F= -.48525265E+03 E0= -.48525265E+03  d E =-.543616E-44  mag=     8.0000
  in kB      -5.96541    -4.67191    -6.66931     0.00000     0.00000    33.98555
  largest force 114.9 meV/Å
point 3
DAV:  19    -0.485259230026E+03   -0.39902E-06   -0.35164E-06  6048   0.357E-02
   1 F= -.48525923E+03 E0= -.48525923E+03  d E =-.241488E-25  mag=     8.0000
  in kB      -6.48906    -5.79921    -7.28332     0.00000     0.00000    34.39024
  largest force 73.2 meV/Å
point 4
DAV:  19    -0.485261342305E+03   -0.71066E-06   -0.31168E-06  5840   0.318E-02
   1 F= -.48526134E+03 E0= -.48526134E+03  d E =-.111164E-17  mag=     8.0000
  in kB      -5.71086    -5.94800    -6.75305     0.00000     0.00000    35.71287
  largest force 63.2 meV/Å
point 5
DAV:  14    -0.485262187118E+03   -0.15977E-06   -0.52912E-06  6336   0.322E-02
   1 F= -.48526219E+03 E0= -.48526219E+03  d E =-.112164E-14  mag=     8.0000
  in kB      -5.72027    -6.03236    -5.50645     0.00000     0.00000    35.52537
  largest force 36.6 meV/Å
point 6
DAV:  16    -0.485262469696E+03   -0.49921E-06   -0.27340E-06  5576   0.244E-02
   1 F= -.48526247E+03 E0= -.48526247E+03  d E =-.549172E-14  mag=     8.0000
  in kB      -5.57353    -6.03386    -5.83410     0.00000     0.00000    35.97718
  largest force 7.9 meV/Å
```

The last point's cell, positions and forces are:

```
  volume of cell :      380.09
      direct lattice vectors                 reciprocal lattice vectors
     5.898826762  0.000000000  0.000000000     0.169525236  0.000000000  0.009021732
     0.000000000  7.620919469 -0.000000000    -0.000000000  0.131217762  0.000000000
    -0.449950136 -0.000000000  8.454906531    -0.000000000  0.000000000  0.118274519

 POSITION                                       TOTAL-FORCE (eV/Angst)
 -----------------------------------------------------------------------------------
      2.97110      6.68930      0.67482         0.000055      0.004136      0.001387
      5.47652      4.63120      7.79909         0.000294     -0.003142      0.000812
      1.18152      6.50124      6.88908         0.003339     -0.001974      0.001949
      2.48754      4.41011      7.88068         0.000156     -0.000023     -0.000223
      2.71252      3.21081      3.65322         0.000156      0.000023     -0.000223
      2.74612      0.93162      4.90227         0.000055     -0.004136      0.001387
      1.30724      3.08921      5.83708         0.002418     -0.007168     -0.002130
      1.40649      1.11968      2.66163         0.003339      0.001974      0.001949
      1.53222      4.53171      1.60962         0.002418      0.007168     -0.002130
     -0.02905      6.49383      1.03829        -0.001220      0.004901     -0.001398
      4.34295      4.40882      1.51809        -0.001432      0.001414     -0.000960
      3.90902      6.49140      6.85629        -0.003563      0.003221     -0.000978
      4.13400      1.12952      2.62883        -0.003563     -0.003221     -0.000978
      4.11798      3.21209      5.74554        -0.001432     -0.001414     -0.000960
      5.70149      2.98971      3.57164         0.000294      0.003142      0.000812
     -0.25402      1.12709      5.26574        -0.001220     -0.004901     -0.001398
      3.99003      1.75007      8.34469        -0.000199      0.001186     -0.000196
      1.22556      5.95204      4.19433         0.000835      0.001652      0.002667
      1.00059      1.66888      8.42178         0.000835     -0.001652      0.002667
      4.21501      5.87085      4.11723        -0.000199     -0.001186     -0.000196
      4.39046      5.48728      0.10099         0.003583      0.001443     -0.003008
      1.48480      5.49990      0.10153         0.000796      0.002964      0.001235
      4.16549      2.13364      4.32845         0.003583     -0.001443     -0.003008
      1.25982      2.12102      4.32898         0.000796     -0.002964      0.001235
      5.76663      0.91977      1.30596        -0.004358     -0.000897     -0.000011
     -0.33566      2.63831      7.11732         0.000761     -0.000796     -0.000907
      5.54165      6.70115      5.53341        -0.004358      0.000897     -0.000011
     -0.11069      4.98261      2.88987         0.000761      0.000796     -0.000907
      2.86336      2.76505      1.40399        -0.001496     -0.002232      0.001570
      2.52821      0.57959      7.15526         0.000032     -0.002114      0.000191
      2.75318      7.04133      2.92781         0.000032      0.002114      0.000191
      2.63838      4.85587      5.63144        -0.001496      0.002232      0.001570
 -----------------------------------------------------------------------------------
    total drift:                                0.012592     -0.000000     -0.008647
```

The levels, in eV, are:

```
on the mesh  k = 0.0000 0.3333 0.0000  spin 1  highest filled 4.1375  lowest empty 5.5160
on the mesh  k = 0.3333 0.0000 0.0000  spin 1  highest filled 3.9864  lowest empty 5.3818
```

The gap is 5.3818 − 4.1375 = 1.2443 eV.

Step 2:

```
point 1
DAV:  33    -0.484658447161E+03   -0.10300E-05   -0.89747E-06  6320   0.269E-02
   1 F= -.48465845E+03 E0= -.48465845E+03  d E =-.260962E-32  mag=     8.0000
  in kB      -3.60687    -7.88119    -7.23736     0.00000     0.00000    46.81876
  largest force 425.6 meV/Å
point 2
DAV:  22    -0.484708925602E+03   -0.13822E-05   -0.10241E-05  7072   0.346E-02
   1 F= -.48470893E+03 E0= -.48470893E+03  d E =-.287832E-13  mag=     8.0000
  in kB      -6.42183    -6.56611    -7.19649     0.00000     0.00000    50.14734
  largest force 148.6 meV/Å
point 3
DAV:  17    -0.484713117259E+03   -0.89129E-06   -0.76972E-06  6472   0.357E-02
   1 F= -.48471312E+03 E0= -.48471312E+03  d E =-.978829E-50  mag=     8.0000
  in kB      -5.50660    -5.38317    -5.63028     0.00000     0.00000    49.11376
  largest force 53.5 meV/Å
point 4
DAV:  16    -0.484713821350E+03   -0.15946E-05   -0.80051E-06  6616   0.381E-02
   1 F= -.48471382E+03 E0= -.48471382E+03  d E =-.203609E-44  mag=     8.0000
  in kB      -5.67910    -6.06713    -5.84383     0.00000     0.00000    49.50167
  largest force 18.7 meV/Å
point 5
DAV:  11    -0.484713926860E+03   -0.67567E-06   -0.61097E-06  6456   0.342E-02
   1 F= -.48471393E+03 E0= -.48471393E+03  d E =-.967024E-42  mag=     8.0000
  in kB      -5.92474    -5.88204    -5.96065     0.00000     0.00000    49.47566
  largest force 14.4 meV/Å
point 6
DAV:   9    -0.484713892534E+03   -0.11041E-05   -0.14640E-05  7912   0.417E-02
   1 F= -.48471389E+03 E0= -.48471389E+03  d E =-.592903E-40  mag=     8.0000
  in kB      -5.65382    -5.74590    -5.76789     0.00000     0.00000    49.44993
  largest force 13.0 meV/Å
point 7
DAV:   9    -0.484713878826E+03   -0.44382E-06   -0.62831E-06  6704   0.278E-02
   1 F= -.48471388E+03 E0= -.48471388E+03  d E =-.178790E-38  mag=     8.0000
  in kB      -5.92014    -5.91988    -5.95003     0.00000     0.00000    49.52169
  largest force 19.2 meV/Å
point 8
DAV:   7    -0.484713898716E+03   -0.10211E-05   -0.14967E-05  7736   0.415E-02
   1 F= -.48471390E+03 E0= -.48471390E+03  d E =-.108754E-37  mag=     8.0000
  in kB      -5.86382    -5.90717    -5.98970     0.00000     0.00000    49.54337
  largest force 10.4 meV/Å
point 9
DAV:  11    -0.484713718950E+03   -0.54069E-06   -0.55331E-06  6552   0.302E-02
   1 F= -.48471372E+03 E0= -.48471372E+03  d E =-.150980E-36  mag=     8.0000
  in kB      -5.73782    -5.86323    -5.73566     0.00000     0.00000    49.83451
  largest force 35.0 meV/Å
point 10
DAV:  10    -0.484713915529E+03   -0.19064E-06   -0.14670E-05  7456   0.395E-02
   1 F= -.48471392E+03 E0= -.48471392E+03  d E =-.674999E-36  mag=     8.0000
  in kB      -5.82604    -5.93959    -5.85729     0.00000     0.00000    49.54272
  largest force 10.6 meV/Å
```

The last point's cell, positions and forces are:

```
  volume of cell :      380.70
      direct lattice vectors                 reciprocal lattice vectors
     5.929699267 -0.000000000 -0.000000000     0.168642617  0.000000000  0.018141865
    -0.000000000  7.626520720  0.000000000     0.000000000  0.131121390  0.000000000
    -0.905593317 -0.000000000  8.418187709     0.000000000  0.000000000  0.118790414

 POSITION                                       TOTAL-FORCE (eV/Angst)
 -----------------------------------------------------------------------------------
      3.06925      6.78292      0.65518        -0.001526      0.002235     -0.000544
     -0.80699      4.64893      7.75907         0.000667      0.001766      0.002921
      0.61539      6.80178      7.05172         0.006945     -0.004624     -0.006458
      1.95974      4.50392      7.82555         0.001420      0.000771      0.001352
      2.41254      3.12260      3.61645         0.001420     -0.000771      0.001352
      2.61645      0.84360      4.86428        -0.001526     -0.002235     -0.000544
      1.21194      2.71859      5.96612        -0.002211      0.002632     -0.001689
      1.06819      0.82474      2.84263         0.006945      0.004624     -0.006458
      1.66474      4.90793      1.75703        -0.002211     -0.002632     -0.001689
      5.81297      6.56425      0.96320         0.001557      0.005690     -0.004151
      4.44818      4.39253      1.39169        -0.006509      0.004245      0.004171
      3.46416      6.43099      6.74472         0.000429      0.002043      0.001836
      3.91696      1.19553      2.53563         0.000429     -0.002043      0.001836
      3.99538      3.23399      5.60078        -0.006509     -0.004245      0.004171
     -0.35420      2.97759      3.54998         0.000667     -0.001766      0.002921
      5.36017      1.06227      5.17229         0.001557     -0.005690     -0.004151
      3.58879      1.85073      8.22892        -0.002175      0.002815      0.002188
      1.00080      5.86781      4.35652        -0.000950     -0.000073     -0.002840
      1.45360      1.75871      0.14743        -0.000950      0.000073     -0.002840
      4.04159      5.77579      4.01982        -0.002175     -0.002815      0.002188
      4.36210      5.60151      0.05944         0.001961      0.001730      0.001073
      1.42532      5.62251      0.06126         0.004199     -0.001897      0.001734
      3.90931      2.02502      4.26854         0.001961     -0.001730      0.001073
      0.97252      2.00401      4.27035         0.004199      0.001897      0.001734
      5.65556      0.96730      1.29885         0.000183      0.003534     -0.000890
     -0.63600      2.64557      7.08222        -0.002869      0.005560      0.002807
      5.20277      6.65922      5.50795         0.000183     -0.003534     -0.000890
     -0.18320      4.98095      2.87313        -0.002869     -0.005560      0.002807
      2.83459      2.96698      1.38497        -0.000302      0.000095     -0.001000
      2.12510      0.69820      7.09177        -0.000818     -0.000269     -0.000509
      2.57789      6.92832      2.88267        -0.000818      0.000269     -0.000509
      2.38180      4.65954      5.59407        -0.000302     -0.000095     -0.001000
 -----------------------------------------------------------------------------------
    total drift:                                0.033661      0.000000      0.011437
```

The levels, in eV, are:

```
on the mesh  k = 0.0000 0.0000 0.3333  spin 1  highest filled 4.2389  lowest empty 5.5928
on the mesh  k = 0.3333 0.0000 0.3333  spin 1  highest filled 4.1702  lowest empty 5.5481
```

The gap is 5.5481 − 4.2389 = 1.3092 eV.

Step 3:

```
point 1
DAV:  33    -0.483916623429E+03   -0.89470E-06   -0.95567E-06  6384   0.237E-02
   1 F= -.48391662E+03 E0= -.48391662E+03  d E =-.219262E-11  mag=     8.0000
  in kB      -5.43420    -7.05674    -6.48215     0.00000     0.00000    75.63680
  largest force 61.0 meV/Å
point 2
DAV:  15    -0.483919095916E+03   -0.79022E-06   -0.47800E-06  6032   0.324E-02
   1 F= -.48391910E+03 E0= -.48391910E+03  d E =-.105701E-44  mag=     8.0000
  in kB      -5.55418    -5.47060    -5.63221     0.00000     0.00000    75.75121
  largest force 19.9 meV/Å
point 3
DAV:  11    -0.483919058016E+03   -0.14230E-05   -0.13099E-05  7568   0.390E-02
   1 F= -.48391906E+03 E0= -.48391906E+03  d E =-.391012E-37  mag=     8.0000
  in kB      -6.31295    -6.44321    -6.48749     0.00000     0.00000    75.41345
  largest force 44.9 meV/Å
point 4
DAV:  11    -0.483919204702E+03   -0.71187E-06   -0.46021E-06  6448   0.298E-02
   1 F= -.48391920E+03 E0= -.48391920E+03  d E =-.286912E-32  mag=     8.0000
  in kB      -5.73640    -5.78157    -5.87760     0.00000     0.00000    75.55872
  largest force 15.7 meV/Å
point 5
DAV:  12    -0.483919050532E+03   -0.11832E-06   -0.95235E-06  7760   0.326E-02
   1 F= -.48391905E+03 E0= -.48391905E+03  d E =-.135511E-28  mag=     8.0000
  in kB      -5.60751    -5.65652    -5.67344     0.00000     0.00000    75.28187
  largest force 15.3 meV/Å
point 6
DAV:  10    -0.483919108762E+03   -0.43460E-06   -0.56457E-06  6400   0.311E-02
   1 F= -.48391911E+03 E0= -.48391911E+03  d E =-.549161E-26  mag=     8.0000
  in kB      -5.77511    -5.91855    -5.94410     0.00000     0.00000    75.46663
  largest force 9.9 meV/Å
```

The last point's cell, positions and forces are:

```
  volume of cell :      382.16
      direct lattice vectors                 reciprocal lattice vectors
     5.917046623 -0.000000000  0.000000000     0.169003231  0.000000000  0.027156756
     0.000000000  7.678063376 -0.000000000     0.000000000  0.130241176  0.000000000
    -1.351672911  0.000000000  8.411795872    -0.000000000  0.000000000  0.118880678

 POSITION                                       TOTAL-FORCE (eV/Angst)
 -----------------------------------------------------------------------------------
      3.07672      6.82609      0.66807         0.001197      0.003589     -0.000334
     -1.24049      4.68223      7.74895         0.001101     -0.000239      0.001169
      0.14759      6.92183      7.11577        -0.002642      0.003562      0.001559
      1.48346      4.56675      7.80161        -0.001280     -0.000558      0.001147
      2.15929      3.11131      3.59572        -0.001280      0.000558      0.001147
      2.40088      0.85198      4.87396         0.001197     -0.003589     -0.000334
      0.93856      2.68581      5.98706         0.000025     -0.003841      0.001886
      0.82343      0.75624      2.90987        -0.002642     -0.003562      0.001559
      1.61440      4.99226      1.78117         0.000025      0.003841      0.001886
     -0.14141      6.62197      0.95325        -0.000653      0.001398     -0.002495
      4.43454      4.40281      1.34442         0.003523     -0.001109     -0.000792
      3.05476      6.45429      6.71850         0.000760     -0.001712     -0.001012
      3.73059      1.22377      2.51260         0.000760      0.001712     -0.001012
      3.75870      3.27525      5.55031         0.003523      0.001109     -0.000792
     -0.56465      2.99583      3.54305         0.001101      0.000239      0.001169
     -0.81724      1.05609      5.15914        -0.000653     -0.001398     -0.002495
      3.15803      1.88439      8.17096         0.001865     -0.001269     -0.001520
      0.77787      5.90763      4.41188         0.000973     -0.000740      0.000872
      1.45371      1.77044      0.20599         0.000973      0.000740      0.000872
      3.83386      5.79368      3.96506         0.001865      0.001269     -0.001520
      4.34828      5.65260      0.04861         0.000025      0.000869      0.000737
      1.40584      5.68397      0.06042        -0.007691      0.006261      0.000258
      3.67244      2.02547      4.25451         0.000025     -0.000869      0.000737
      0.73000      1.99410      4.26632        -0.007691     -0.006261      0.000258
      5.53471      0.97284      1.28802        -0.000324      0.000438     -0.001180
     -0.96614      2.67053      7.09145         0.001650     -0.003255     -0.000150
      4.85888      6.70522      5.49392        -0.000324     -0.000438     -0.001180
     -0.29030      5.00753      2.88555         0.001650      0.003255     -0.000150
      2.76626      3.04867      1.39721         0.000827     -0.000134     -0.000108
      1.73492      0.68758      7.06345         0.000645      0.000150     -0.000037
      2.41076      6.99048      2.85755         0.000645     -0.000150     -0.000037
      2.09042      4.62939      5.60311         0.000827      0.000134     -0.000108
 -----------------------------------------------------------------------------------
    total drift:                               -0.005267     -0.000000      0.004599
```

The levels, in eV, are:

```
on the mesh  k = 0.0000 0.0000 0.3333  spin 1  highest filled 4.2260  lowest empty 5.6036
on the mesh  k = 0.3333 0.0000 0.3333  spin 1  highest filled 4.1719  lowest empty 5.5778
```

The gap is 5.5778 − 4.2260 = 1.3518 eV.

Step 4:

```
point 1
DAV:  33    -0.482810248290E+03   -0.93552E-06   -0.10154E-05  6280   0.244E-02
   1 F= -.48281025E+03 E0= -.48281025E+03  d E =-.377584E-13  mag=     8.0000
  in kB      -4.91704    -7.23025    -6.85903     0.00000     0.00000    97.26224
  largest force 54.6 meV/Å
point 2
DAV:  17    -0.482812842791E+03   -0.66997E-06   -0.44609E-06  6256   0.312E-02
   1 F= -.48281284E+03 E0= -.48281284E+03  d E =-.236667E-38  mag=     8.0000
  in kB      -5.83669    -5.45158    -5.67575     0.00000     0.00000    97.75361
  largest force 25.3 meV/Å
point 3
DAV:  14    -0.482813203981E+03   -0.47148E-06   -0.10479E-05  6848   0.374E-02
   1 F= -.48281320E+03 E0= -.48281320E+03  d E =-.568643E-15  mag=     8.0000
  in kB      -5.82050    -5.54867    -5.73178     0.00000     0.00000    97.33413
  largest force 10.1 meV/Å
point 4
DAV:  12    -0.482813364587E+03   -0.15342E-05   -0.34983E-06  5968   0.315E-02
   1 F= -.48281336E+03 E0= -.48281336E+03  d E =-.497347E-18  mag=     8.0000
  in kB      -5.57656    -5.86212    -5.81351     0.00000     0.00000    97.38541
  largest force 9.1 meV/Å
```

The last point's cell, positions and forces are:

```
  volume of cell :      383.54
      direct lattice vectors                 reciprocal lattice vectors
     5.894698774  0.000000000  0.000000000     0.169643953 -0.000000000  0.036006064
     0.000000000  7.699913795  0.000000000    -0.000000000  0.129871584  0.000000000
    -1.793502558 -0.000000000  8.450156104     0.000000000  0.000000000  0.118341009

 POSITION                                       TOTAL-FORCE (eV/Angst)
 -----------------------------------------------------------------------------------
      3.07042      6.83884      0.68069         0.003528      0.002371     -0.002253
      4.21261      4.68417      7.79963         0.001992     -0.001359     -0.002421
     -0.28944      6.96793      7.18205        -0.001581      0.005214     -0.000272
      1.01305      4.59174      7.83184        -0.002774     -0.001449      0.002882
      1.90980      3.10817      3.60676        -0.002774      0.001449      0.002882
      2.17367      0.86108      4.90576         0.003528     -0.002371     -0.002253
      0.65178      2.66351      6.02608         0.001787     -0.004856      0.001379
      0.60731      0.73198      2.95697        -0.001581     -0.005214     -0.000272
      1.54854      5.03641      1.80100         0.001787      0.004856      0.001379
     -0.15628      6.65759      0.94583        -0.001929      0.001940     -0.000658
      4.40086      4.39072      1.32305        -0.001078      0.001095      0.002256
      2.65198      6.45131      6.74542        -0.005079     -0.003020     -0.001362
      3.54873      1.24860      2.52035        -0.005079      0.003020     -0.001362
      3.50411      3.30919      5.54813        -0.001078     -0.001095      0.002256
      5.10936      3.01575      3.57455         0.001992      0.001359     -0.002421
     -1.05304      1.04232      5.17091        -0.001929     -0.001940     -0.000658
      2.73598      1.88358      8.14112         0.000080     -0.001457     -0.000326
      0.55738      5.92780      4.47746        -0.000826     -0.002479      0.003530
      1.45413      1.77212      0.25239        -0.000826      0.002479      0.003530
      3.63273      5.81634      3.91604         0.000080      0.001457     -0.000326
      4.32783      5.66769      0.04923         0.002332     -0.002852     -0.002729
      1.38486      5.71166      0.06037         0.000903      0.004296     -0.001837
      3.43108      2.03222      4.27431         0.002332      0.002852     -0.002729
      0.48811      1.98825      4.28544         0.000903     -0.004296     -0.001837
      5.40449      0.97987      1.28184         0.001016      0.002584     -0.002057
     -1.30060      2.67613      7.13873         0.000784     -0.008471      0.003180
      4.50774      6.72004      5.50692         0.001016     -0.002584     -0.002057
     -0.40385      5.02379      2.91365         0.000784      0.008471      0.003180
      2.67283      3.10369      1.44583        -0.000613      0.001099      0.000722
      1.34915      0.66217      7.04997         0.001458     -0.000763     -0.000034
      2.24590      7.03774      2.82489         0.001458      0.000763     -0.000034
      1.77608      4.59622      5.67091        -0.000613     -0.001099      0.000722
 -----------------------------------------------------------------------------------
    total drift:                                0.008229      0.000000      0.006808
```

The levels, in eV, are:

```
on the mesh  k = 0.0000 0.0000 0.3333  spin 1  highest filled 4.1853  lowest empty 5.5825
on the mesh  k = 0.3333 0.0000 0.0000  spin 1  highest filled 4.0809  lowest empty 5.5666
```

The gap is 5.5666 − 4.1853 = 1.3813 eV.

Step 5:

```
point 1
DAV:  33    -0.481223180285E+03   -0.10825E-05   -0.11050E-05  6352   0.260E-02
   1 F= -.48122318E+03 E0= -.48122318E+03  d E =-.240764E-35  mag=     8.0000
  in kB       0.23336     5.96864    23.67617     0.00000     0.00000   151.51846
  largest force 611.8 meV/Å
point 2
DAV:  22    -0.481448170834E+03   -0.87139E-06   -0.70568E-06  6496   0.262E-02
   1 F= -.48144817E+03 E0= -.48144817E+03  d E =-.170373E-18  mag=     8.0000
  in kB      -4.12168    -7.85845    -4.82469     0.00000     0.00000   107.94589
  largest force 265.2 meV/Å
point 3
DAV:  24    -0.481447860292E+03   -0.55914E-06   -0.45504E-06  6176   0.310E-02
   1 F= -.48144786E+03 E0= -.48144786E+03  d E =-.796003E-22  mag=     8.0000
  in kB      -5.08672    -3.41879    -7.95959     0.00000     0.00000   108.11642
  largest force 211.8 meV/Å
point 4
DAV:  18    -0.481477491459E+03   -0.15961E-05   -0.15107E-05  7376   0.505E-02
   1 F= -.48147749E+03 E0= -.48147749E+03  d E =-.698986E-13  mag=     8.0000
  in kB      -6.59863    -5.91803    -5.98168     0.00000     0.00000   112.60492
  largest force 59.8 meV/Å
point 5
DAV:  19    -0.481480907381E+03   -0.94307E-06   -0.64634E-06  6696   0.360E-02
   1 F= -.48148091E+03 E0= -.48148091E+03  d E =-.777233E-16  mag=     8.0000
  in kB      -5.25398    -6.02818    -4.91015     0.00000     0.00000   111.06027
  largest force 61.8 meV/Å
point 6
DAV:  17    -0.481486793394E+03    0.10864E-05   -0.13263E-05  7392   0.548E-02
   1 F= -.48148679E+03 E0= -.48148679E+03  d E =-.291874E-19  mag=     8.0000
  in kB      -4.77506    -6.40738    -5.26642     0.00000     0.00000   109.26826
  largest force 50.9 meV/Å
point 7
DAV:  21    -0.481478571721E+03   -0.86656E-06   -0.70180E-06  6480   0.341E-02
   1 F= -.48147857E+03 E0= -.48147857E+03  d E =-.396771E-30  mag=     8.0000
  in kB      -3.03843    -5.59152    -6.60067     0.00000     0.00000   103.51414
  largest force 322.5 meV/Å
point 8
DAV:  21    -0.481492948321E+03   -0.51729E-06   -0.50408E-06  6200   0.315E-02
   1 F= -.48149295E+03 E0= -.48149295E+03  d E =-.411639E-16  mag=     8.0000
  in kB      -5.96104    -5.25817    -5.62553     0.00000     0.00000   108.21715
  largest force 58.9 meV/Å
point 9
DAV:  19    -0.481507308114E+03   -0.15600E-05   -0.13288E-05  7984   0.381E-02
   1 F= -.48150731E+03 E0= -.48150731E+03  d E =-.102875E-14  mag=     8.0000
  in kB      -6.74698    -6.55103    -7.17242     0.00000     0.00000   105.91053
  largest force 52.0 meV/Å
point 10
DAV:  21    -0.481524709352E+03   -0.11903E-05   -0.75535E-06  7016   0.339E-02
   1 F= -.48152471E+03 E0= -.48152471E+03  d E =-.339439E-44  mag=     8.0000
  in kB      -6.13211    -7.67729    -8.63680     0.00000     0.00000   101.92334
  largest force 107.8 meV/Å
point 11
DAV:  21    -0.481532929009E+03   -0.14997E-05   -0.12519E-05  8456   0.363E-02
   1 F= -.48153293E+03 E0= -.48153293E+03  d E =-.523223E-61  mag=     8.0000
  in kB      -7.46164    -8.48947   -10.22082     0.00000     0.00000    97.54455
  largest force 143.3 meV/Å
point 12
DAV:  18    -0.481541799484E+03   -0.42821E-06   -0.34316E-06  6248   0.248E-02
   1 F= -.48154180E+03 E0= -.48154180E+03  d E =-.235925E-53  mag=     8.0000
  in kB      -5.38155    -7.80112    -5.33840     0.00000     0.00000    98.44462
  largest force 97.5 meV/Å
point 13
DAV:  20    -0.481550233380E+03   -0.97231E-06   -0.53093E-06  6840   0.278E-02
   1 F= -.48155023E+03 E0= -.48155023E+03  d E =-.509742E-55  mag=     8.0000
  in kB      -7.50525    -5.83159    -5.65027     0.00000     0.00000    96.37094
  largest force 118.2 meV/Å
point 14
DAV:  22    -0.481561195504E+03   -0.91819E-06   -0.74665E-06  7144   0.311E-02
   1 F= -.48156120E+03 E0= -.48156120E+03  d E =-.137550E-60  mag=     8.0000
  in kB      -6.32510    -3.04307    -4.91580     0.00000     0.00000    90.51226
  largest force 148.4 meV/Å
point 15
DAV:  18    -0.481572388172E+03   -0.11875E-05   -0.87978E-06  8032   0.342E-02
   1 F= -.48157239E+03 E0= -.48157239E+03  d E =-.130264E-49  mag=     8.0000
  in kB      -3.67851    -1.02827    -3.63367     0.00000     0.00000    92.84180
  largest force 103.9 meV/Å
point 16
DAV:  18    -0.481573924723E+03   -0.90527E-06   -0.91610E-06  7152   0.371E-02
   1 F= -.48157392E+03 E0= -.48157392E+03  d E =-.300787E-51  mag=     8.0000
  in kB      -3.55713    -4.64988    -5.81461     0.00000     0.00000    90.94907
  largest force 100.5 meV/Å
point 17
DAV:  19    -0.481576177906E+03   -0.85216E-06   -0.63429E-06  7008   0.298E-02
   1 F= -.48157618E+03 E0= -.48157618E+03  d E =-.786482E-42  mag=     8.0000
  in kB      -6.85295    -7.77134    -6.45863     0.00000     0.00000    92.80597
  largest force 115.5 meV/Å
point 18
DAV:  17    -0.481577602506E+03   -0.92927E-06   -0.65777E-06  6992   0.348E-02
   1 F= -.48157760E+03 E0= -.48157760E+03  d E =-.936776E-41  mag=     8.0000
  in kB      -5.84362    -5.29762    -5.19177     0.00000     0.00000    92.92180
  largest force 60.4 meV/Å
```

The last point's cell, positions and forces are:

```
  volume of cell :      387.53
      direct lattice vectors                 reciprocal lattice vectors
     5.943312625 -0.000000000 -0.000000000     0.168256335 -0.000000000  0.044126250
     0.000000000  7.557535889  0.000000000     0.000000000  0.132318260  0.000000000
    -2.262685425  0.000000000  8.627770547     0.000000000 -0.000000000  0.115904798

 POSITION                                       TOTAL-FORCE (eV/Angst)
 -----------------------------------------------------------------------------------
      3.12312      6.81650      0.60260         0.012587      0.003813      0.004232
     -2.06127      4.60839      8.05459        -0.002587     -0.018729      0.013390
     -0.78182      7.02654      7.30643        -0.015394     -0.007203     -0.000013
      0.53417      4.51959      8.10090        -0.013382      0.000483      0.000082
      1.66551      3.03794      3.78702        -0.013382     -0.000483      0.000082
      1.99178      0.74104      4.91648         0.012587     -0.003813      0.004232
      0.22997      2.32478      6.20412         0.041880     -0.035758      0.024896
      0.34953      0.53099      2.99255        -0.015394      0.007203     -0.000013
      1.36131      5.23275      1.89024         0.041880      0.035758      0.024896
      5.72043      6.72911      0.64625        -0.004874      0.023819      0.007473
      4.44251      4.30991      1.39414         0.018714      0.004281      0.002003
      2.29776      6.09890      6.81236        -0.014407      0.038894     -0.020648
      3.42910      1.45864      2.49847        -0.014407     -0.038894     -0.020648
      3.31117      3.24763      5.70803         0.018714     -0.004281      0.002003
     -0.92993      2.94914      3.74071        -0.002587      0.018729      0.013390
      4.58909      0.82842      4.96014        -0.004874     -0.023819      0.007473
      2.42149      1.79060      8.06700        -0.000130      0.006951      0.001902
      0.11558      5.56907      4.94462        -0.003323      0.007263     -0.000986
      1.24692      1.98846      0.63073        -0.003323     -0.007263     -0.000986
      3.55283      5.76693      3.75311        -0.000130     -0.006951      0.001902
      4.48711      5.55162      0.06130         0.013911     -0.030812     -0.024633
      1.42934      5.78630      0.01439         0.007083     -0.014028     -0.006226
      3.35576      2.00591      4.37518         0.013911      0.030812     -0.024633
      0.29799      1.77123      4.32827         0.007083      0.014028     -0.006226
      5.28143      1.17141      1.30079        -0.031950      0.008106      0.043341
     -1.61013      2.60947      7.39605        -0.042252      0.002658     -0.012874
      4.15008      6.38613      5.61468        -0.031950     -0.008106      0.043341
     -0.47879      4.94807      3.08217        -0.042252     -0.002658     -0.012874
      2.49645      3.33935      1.68376         0.015270      0.000359     -0.015089
      1.16415      0.43937      7.02289         0.018854      0.003367     -0.016849
      2.29550      7.11816      2.70901         0.018854     -0.003367     -0.016849
      1.36510      4.21819      5.99765         0.015270     -0.000359     -0.015089
 -----------------------------------------------------------------------------------
    total drift:                               -0.010707      0.000000     -0.012871
```

The levels, in eV, are:

```
on the mesh  k = 0.0000 0.0000 0.0000  spin 1  highest filled 4.0381  lowest empty 5.3211
on the mesh  k = 0.0000 0.0000 0.3333  spin 1  highest filled 4.0023  lowest empty 5.2753
```

The gap is 5.2753 − 4.0381 = 1.2372 eV.

The table follows the longest of each kind of bond that the unstrained crystal has, which are the contacts within 1.2 times an atom's nearest distance and under 1 Å longer than the sum of the covalent radii, or else under 1.1 times that sum, counting only a cation's distances to anions. Together, the steps are:

| strain (%) | stress (GPa) | energy (meV/atom) | volume (Å³/atom) | space group | gap on the mesh (eV) | cell's moment (μB) | largest atom's moment (μB) | longest Cr–O (Å) | longest Er–O (Å) | longest In–O (Å) |
| --- | --- | --- | --- | --- | --- | --- | --- | --- | --- | --- |
| 0.00 | 0.000 | 0.00 | 11.880 | Pmc21 | 1.241 | 8.00 | 1.67 | 2.031 | 2.575 | 2.383 |
| 5.33 | 3.598 | 7.23 | 11.878 | Pc | 1.244 | 8.00 | 1.68 | 2.039 | 2.574 | 2.391 |
| 10.73 | 4.954 | 24.37 | 11.897 | Pc | 1.309 | 8.00 | 1.68 | 2.098 | 3.136 | 2.482 |
| 16.01 | 7.547 | 49.21 | 11.943 | Pc | 1.352 | 8.00 | 1.67 | 2.113 | 3.364 | 2.522 |
| 21.24 | 9.739 | 83.77 | 11.986 | Pc | 1.381 | 8.00 | 1.66 | 2.120 | 3.489 | 2.570 |
| 26.80 | 9.292 | 122.38 | 12.110 | Pc | 1.237 | 8.00 | 1.68 | 2.068 | 3.769 | 3.028 |

At step 5 the atoms were still moving when the relaxation stopped, with a force of 60 meV/Å, so that row is no relaxed state. In the relaxed steps the other five stresses stay within 0.019 GPa of the unstrained cell's. The first step's rise in stress over its strain is 67.5 GPa, where the elastic tensor, calculated separately, gives 69.6 for a very small one. The work of a step is the mean of stress times volume at its two ends, times its logarithmic strain, summed over the components. Up to step 4 that comes to 83.2 meV per atom, against a rise in energy of 83.8.

The stress was at its highest in the last relaxed step, and the next step did not settle, so that stress, 9.74 GPa at a strain of 21.2%, is only a lower bound on this path's strength. By the last relaxed step a new bond has formed, Er–O, from 3.26 Å at rest to 2.35, so the structure is rearranging and not only stretching. A contact that was no bond at rest counts as a new one once it comes from beyond 1.25 to within 1.15 times its atom's nearest distance at rest, or from beyond 1.5 to within 1.2, if it is then under 1 Å longer than the sum of the covalent radii.

### All the loads

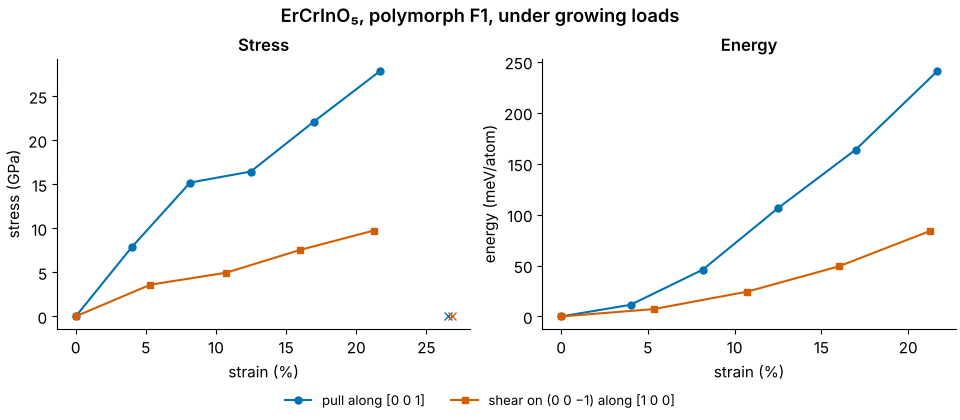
The stress (left) and the energy (right) of polymorph F1 along each load, with the other strains and the atoms relaxed at every step. A curve that ends without a peak gives only a lower bound on its strength. A cross at zero stress marks the strain of a further step, which isn't drawn since its atoms didn't settle.

In the pull along [0 0 1], the atoms were still moving when the last step stopped, with a force of 591 meV/Å. By then the volume had changed by +11.2% in that step, so the structure may have been changing into another. In the shear on (0 0 −1) along [1 0 0], the atoms were still moving when the last step stopped, with a force of 60 meV/Å. By then one Er–O contact had come from 3.26 Å at rest to a bond's 2.26, so the structure may have been changing into another. These strengths are for a perfect crystal at 0 K, with its symmetry kept, and along these loads alone. The weakest direction may be another, and vibrations and flaws would lower them all. Their ranges come from the steps' size alone, and leave out the k-mesh and the functional's error.

## Optical properties of ErCrInO5 in polymorph F1

Values are for ordering F1-1 (Pmc21) alone. It stands for 100% of this polymorph's weight at 300 K, which includes any orderings that have no DFT of their own.

#### Set-up

The cell has 32 atoms, and these vectors in Å, which fix the axes x, y and z and all fractional coordinates: a₁ = (5.8925, 0.0000, 0.0000); a₂ = (0.0000, 7.6239, 0.0000); a₃ = (0.0000, 0.0000, 8.4399). The 4f electrons of Er are kept in the core, so their levels, moments and transitions are left out. The ground state is that of r²SCAN+rVV10 in VASP, at 600 eV on a 3×2×2 mesh, with 264 valence electrons. A Hubbard U − J of 1.8 eV on the d shell of Cr is added, as calculated in VASP for this composition, chosen within the range tried to match half of HSE06's gap, and the structure is kept as it was relaxed, without a U and with the relaxation's own spins. The spins are parallel, as in the relaxation, which need not be the lowest order.

```
       N       E                     dE             d eps       ncg     rms          rms(c)
DAV:   1     0.870441187534E+04    0.87044E+04   -0.75270E+04  8872   0.585E+03
DAV:   2     0.367711982429E+04   -0.50273E+04   -0.44637E+04  7128   0.207E+03
DAV:   3     0.972092679575E+03   -0.27050E+04   -0.25451E+04  8800   0.107E+03
DAV:   4    -0.521188041597E+02   -0.10242E+04   -0.94231E+03 10368   0.749E+02
DAV:   5    -0.420603518371E+03   -0.36848E+03   -0.34315E+03 10048   0.575E+02
DAV:   6    -0.556284994012E+03   -0.13568E+03   -0.12908E+03 10560   0.381E+02    0.118E+02
DAV:   7    -0.467815613871E+03    0.88469E+02   -0.52247E+02  9888   0.276E+02    0.632E+01
DAV:   8    -0.476205481392E+03   -0.83899E+01   -0.20113E+02 10752   0.147E+02    0.409E+01
DAV:   9    -0.480828061552E+03   -0.46226E+01   -0.64827E+01 10672   0.874E+01    0.301E+01
DAV:  10    -0.483249150843E+03   -0.24211E+01   -0.40210E+01 10640   0.621E+01    0.147E+01
DAV:  11    -0.484748418508E+03   -0.14993E+01   -0.15439E+01 10744   0.497E+01    0.120E+01
DAV:  12    -0.485284609625E+03   -0.53619E+00   -0.55734E+00 10752   0.185E+01    0.885E+00
DAV:  13    -0.485269777556E+03    0.14832E-01   -0.27526E+00 10752   0.164E+01    0.594E+00
DAV:  14    -0.485378159141E+03   -0.10838E+00   -0.18575E+00 10752   0.111E+01    0.278E+00
DAV:  15    -0.485441852449E+03   -0.63693E-01   -0.62172E-01 10512   0.720E+00    0.158E+00
DAV:  16    -0.485461853697E+03   -0.20001E-01   -0.24300E-01 10752   0.355E+00    0.680E-01
DAV:  17    -0.485471015728E+03   -0.91620E-02   -0.11265E-01 10704   0.249E+00    0.383E-01
DAV:  18    -0.485476232370E+03   -0.52166E-02   -0.58496E-02 10752   0.162E+00    0.277E-01
DAV:  19    -0.485479052502E+03   -0.28201E-02   -0.28204E-02 10584   0.141E+00    0.147E-01
DAV:  20    -0.485480462594E+03   -0.14101E-02   -0.13529E-02 10608   0.660E-01    0.116E-01
DAV:  21    -0.485481161552E+03   -0.69896E-03   -0.67465E-03  8136   0.526E-01    0.410E-02
DAV:  22    -0.485481518113E+03   -0.35656E-03   -0.34872E-03  9576   0.331E-01    0.507E-02
DAV:  23    -0.485481674377E+03   -0.15626E-03   -0.17427E-03  7216   0.288E-01    0.287E-02
DAV:  24    -0.485481769430E+03   -0.95053E-04   -0.91370E-04  6568   0.173E-01    0.183E-02
DAV:  25    -0.485481821821E+03   -0.52391E-04   -0.45895E-04  6120   0.143E-01    0.132E-02
DAV:  26    -0.485481849656E+03   -0.27835E-04   -0.23636E-04  5720   0.121E-01    0.159E-02
DAV:  27    -0.485481862913E+03   -0.13257E-04   -0.12952E-04  5728   0.891E-02    0.147E-02
DAV:  28    -0.485481870923E+03   -0.80095E-05   -0.66095E-05  5352   0.740E-02
   1 F= -.48548187E+03 E0= -.48548187E+03  d E =-.392239E-44  mag=     8.0000
```

Its density was then held while many empty bands were found on other meshes. ε₂ is the sum of the squared dipoles of all the vertical transitions at each energy, integrated by tetrahedra, and ε₁ follows from it by the Kramers–Kronig relation. This treats electrons and holes as independent, so it has no excitons, no local fields and no transitions that need a phonon. These are the optical run's main settings.

```
ENCUT = 600
NBANDS = 255
ISMEAR = -5
SIGMA = 0.03
ISPIN = 2
LDAU = True
LDAUL = -1 2 -1 -1
LDAUU = 0.0 1.8 0.0 0.0
METAGGA = R2SCAN
LUSE_VDW = True
BPARAM = 11.95
CPARAM = 0.0093
ICHARG = 11
LOPTICS = True
OMEGAMAX = 120
NEDOS = 12001
CSHIFT = 1e-06
```

#### Convergence

On the 4×3×3 mesh VASP's real part begins with the static tensor:

```
  frequency dependent      REAL DIELECTRIC FUNCTION (independent particle, no local field effects) density-density
     E(ev)        X           Y           Z          XY          YZ          ZX
    0.000000    5.241648    4.611149    5.188279    0.000000    0.000000    0.000000
```

On the 5×4×4 mesh VASP's real part begins with the static tensor:

```
  frequency dependent      REAL DIELECTRIC FUNCTION (independent particle, no local field effects) density-density
     E(ev)        X           Y           Z          XY          YZ          ZX
    0.000000    5.223442    4.597136    5.176994    0.000000    0.000000    0.000000
```

| Mesh | Distinct points | Bands | Complete to (eV) | Least direct gap (eV) | ε₁(0) along x | Along y | Along z | Mean |
| --- | --- | --- | --- | --- | --- | --- | --- | --- |
| 4×3×3 | 12 | 256 | 24.33 | 1.385 | 5.242 | 4.611 | 5.188 | 5.014 |
| 5×4×4 | 27 | 256 | 24.24 | 1.396 | 5.223 | 4.597 | 5.177 | 4.999 |

A run is complete up to its top band's lowest level, measured from the valence top. VASP rounds the number of bands up to suit its processors, so two meshes can have unlike numbers. The finer mesh is the one used from here on. As a check, the static limit was also summed directly from the dipoles at the mesh's points, as ε = 1 + (8π e²/V) Σ w r²/ΔE, where r² is the squared dipole as a mean over x, y and z, with e² = 14.400 eV Å, V = 379.15 Å³ and w each point's weight with its spins. That gives 5.001, against 4.999 from VASP. Up to 22 eV, where both runs are complete, this sum is 4.779 on the coarser mesh and 4.778 on the finer. The table shows how this sum and the oscillator strengths build up with the transitions' energy.

| Up to (eV) | ε₁(0) so far | Electrons' worth of strength |
| --- | --- | --- |
| 2 | 1.137 | 0.12 |
| 3 | 1.449 | 0.63 |
| 4 | 1.678 | 1.43 |
| 5 | 2.083 | 3.77 |
| 6 | 2.583 | 7.92 |
| 7 | 3.020 | 12.97 |
| 8 | 3.363 | 18.26 |
| 9 | 3.634 | 23.63 |
| 10 | 3.862 | 29.27 |
| 12 | 4.193 | 40.18 |
| 14 | 4.384 | 48.91 |
| 16 | 4.505 | 56.40 |
| 18 | 4.611 | 64.81 |
| 20 | 4.704 | 74.03 |
| 22 | 4.778 | 82.89 |
| 24 | 4.829 | 90.31 |
| 26 | 4.866 | 96.57 |
| 28 | 4.883 | 100.07 |
| 30 | 4.904 | 104.85 |
| all | 5.001 | 140.33 |

A complete set of bands would give about the cell's 264 electrons, so 124 are missing, all in transitions above 24.24 eV. One electron's strength at the energy ΔE adds (4π e² ħ²/mV)/ΔE² = 3.64 eV²/ΔE² to the static permittivity. So the permittivity here is too low, by at most 124 × 3.64/24.24² = 0.77, and by less as far as those transitions lie higher.

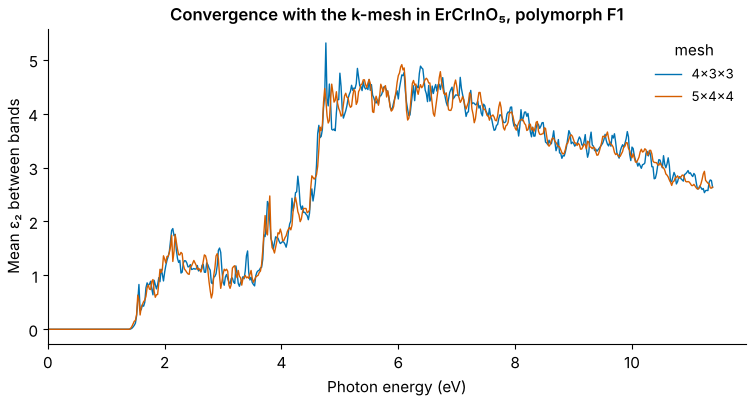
The mean ε₂ of transitions between bands on each k-mesh, as calculated, with no shift and no further smoothing.

#### The gap

The band edges were sought on the finer mesh and in a further run at the held density, at Γ and at the points where the band edges lay without a U. These are VASP's levels in eV round the gap, where the edges and the least direct gap lie.

```
 spin component 1
 k-point     1 :       0.0000    0.0000    0.0000
  band No.  band energies     occupation
    135       4.0077      1.00000
    136       4.1815      1.00000
    137       5.5773      0.00000
    138       5.6319      0.00000
 spin component 1
 k-point     2 :       0.5000    0.0000    0.0000
  band No.  band energies     occupation
    135       3.8080      1.00000
    136       4.0122      1.00000
    137       5.3976      0.00000
    138       5.5726      0.00000
```

So r²SCAN+rVV10+U has the valence top at Γ, spin 1 and the conduction bottom at (0.5, 0, 0), spin 1, and its gap is 5.3976 − 4.1815 = 1.216 eV. The least direct gap is 1.385 eV, at (0.5, 0, 0), spin 1.

A semilocal functional tends to make gaps too narrow, so the levels were calculated again in the hybrid HSE06, with no U. A gap needs fewer k-points than a spectrum does. It was run at 500 eV on a 3×2×2 mesh, with the points where the band edges lay without a U added at no weight where the mesh lacks them. r²SCAN+U was run first with the same settings and no rVV10, to give the starting orbitals and a gap to compare with.

```
 spin component 1
 k-point     1 :       0.0000    0.0000    0.0000
  band No.  band energies     occupation
    135       4.0212      1.00000
    136       4.1946      1.00000
    137       5.5979      0.00000
    138       5.6473      0.00000
 k-point     2 :       0.3333    0.0000    0.0000
  band No.  band energies     occupation
    135       3.9346      1.00000
    136       4.0314      1.00000
    137       5.4575      0.00000
    138       5.5917      0.00000
 k-point     3 :       0.0000    0.5000    0.0000
  band No.  band energies     occupation
    135       4.0027      1.00000
    136       4.1893      1.00000
    137       5.6135      0.00000
    138       5.6757      0.00000
 k-point     4 :       0.3333    0.5000    0.0000
  band No.  band energies     occupation
    135       3.9429      1.00000
    136       4.0152      1.00000
    137       5.5231      0.00000
    138       5.5529      0.00000
 k-point     5 :       0.0000    0.0000    0.5000
  band No.  band energies     occupation
    135       4.0412      1.00000
    136       4.0412      1.00000
    137       5.6851      0.00000
    138       5.6851      0.00000
 k-point     6 :       0.3333    0.0000    0.5000
  band No.  band energies     occupation
    135       3.9886      1.00000
    136       3.9886      1.00000
    137       5.5520      0.00000
    138       5.5520      0.00000
 k-point     7 :       0.0000    0.5000    0.5000
  band No.  band energies     occupation
    135       4.0386      1.00000
    136       4.0386      1.00000
    137       5.6718      0.00000
    138       5.6718      0.00000
 k-point     8 :       0.3333    0.5000    0.5000
  band No.  band energies     occupation
    135       4.0351      1.00000
    136       4.0351      1.00000
    137       5.5610      0.00000
    138       5.5610      0.00000
 k-point     9 :       0.5000    0.0000    0.0000
  band No.  band energies     occupation
    135       3.8236      1.00000
    136       4.0251      1.00000
    137       5.4156      0.00000
    138       5.5888      0.00000
 spin component 2
 k-point     1 :       0.0000    0.0000    0.0000
  band No.  band energies     occupation
    127       3.4740      1.00000
    128       3.5329      1.00000
    129       7.1306      0.00000
    130       7.1756      0.00000
 k-point     2 :       0.3333    0.0000    0.0000
  band No.  band energies     occupation
    127       3.3668      1.00000
    128       3.7034      1.00000
    129       7.0568      0.00000
    130       7.1484      0.00000
 k-point     3 :       0.0000    0.5000    0.0000
  band No.  band energies     occupation
    127       3.4172      1.00000
    128       3.5559      1.00000
    129       7.1400      0.00000
    130       7.1589      0.00000
 k-point     4 :       0.3333    0.5000    0.0000
  band No.  band energies     occupation
    127       3.3966      1.00000
    128       3.7181      1.00000
    129       7.0609      0.00000
    130       7.1145      0.00000
 k-point     5 :       0.0000    0.0000    0.5000
  band No.  band energies     occupation
    127       3.4836      1.00000
    128       3.4836      1.00000
    129       7.1728      0.00000
    130       7.1728      0.00000
 k-point     6 :       0.3333    0.0000    0.5000
  band No.  band energies     occupation
    127       3.3999      1.00000
    128       3.3999      1.00000
    129       7.1161      0.00000
    130       7.1161      0.00000
 k-point     7 :       0.0000    0.5000    0.5000
  band No.  band energies     occupation
    127       3.4991      1.00000
    128       3.4991      1.00000
    129       7.1647      0.00000
    130       7.1647      0.00000
 k-point     8 :       0.3333    0.5000    0.5000
  band No.  band energies     occupation
    127       3.4338      1.00000
    128       3.4338      1.00000
    129       7.1123      0.00000
    130       7.1123      0.00000
 k-point     9 :       0.5000    0.0000    0.0000
  band No.  band energies     occupation
    127       3.3741      1.00000
    128       3.7916      1.00000
    129       7.0397      0.00000
    130       7.1950      0.00000
```

Its gap is 5.4156 − 4.1946 = 1.221 eV, and its least direct gap among these few points 1.391 eV. The hybrid then took these settings and cycles.

```
ENCUT = 500
NBANDS = 152
ISPIN = 2
GGA = PE
LHFCALC = True
HFSCREEN = 0.20787
PRECFOCK = Fast
```

```
       N       E                     dE             d eps       ncg     rms          rms(c)
DAV:   1    -0.305991390033E+03   -0.30599E+03   -0.41333E+00  9944   0.268E+01    0.255E+00
DAV:   2    -0.306033076976E+03   -0.41687E-01   -0.68279E-01 10864   0.875E+00    0.163E+00
DAV:   3    -0.306037313535E+03   -0.42366E-02   -0.14122E-01 10880   0.457E+00    0.144E+00
DAV:   4    -0.306034563864E+03    0.27497E-02   -0.39590E-02  9920   0.195E+00    0.109E+00
DAV:   5    -0.306032374560E+03    0.21893E-02   -0.17009E-02  8032   0.111E+00    0.840E-01
DAV:   6    -0.306031814958E+03    0.55960E-03   -0.69243E-03  7576   0.869E-01    0.626E-01
DAV:   7    -0.306031086744E+03    0.72821E-03   -0.22678E-03  4664   0.700E-01    0.490E-01
DAV:   8    -0.306030701010E+03    0.38573E-03   -0.86069E-04  3848   0.461E-01    0.389E-01
DAV:   9    -0.306030495577E+03    0.20543E-03   -0.67505E-04  3832   0.510E-01
   1 F= -.30603050E+03 E0= -.30603050E+03  d E =-.186047E-58  mag=     8.0000
```

These are its levels at every point that was run.

```
 spin component 1
 k-point     1 :       0.0000    0.0000    0.0000
  band No.  band energies     occupation
    135       3.1217      1.00000
    136       3.3896      1.00000
    137       6.0292      0.00000
    138       6.0746      0.00000
 k-point     2 :       0.3333    0.0000    0.0000
  band No.  band energies     occupation
    135       3.1086      1.00000
    136       3.1398      1.00000
    137       5.8624      0.00000
    138       6.0130      0.00000
 k-point     3 :       0.0000    0.5000    0.0000
  band No.  band energies     occupation
    135       3.1004      1.00000
    136       3.3783      1.00000
    137       6.0393      0.00000
    138       6.0983      0.00000
 k-point     4 :       0.3333    0.5000    0.0000
  band No.  band energies     occupation
    135       3.1381      1.00000
    136       3.1466      1.00000
    137       5.9360      0.00000
    138       5.9620      0.00000
 k-point     5 :       0.0000    0.0000    0.5000
  band No.  band energies     occupation
    135       3.2101      1.00000
    136       3.2101      1.00000
    137       6.1075      0.00000
    138       6.1075      0.00000
 k-point     6 :       0.3333    0.0000    0.5000
  band No.  band energies     occupation
    135       3.1224      1.00000
    136       3.1224      1.00000
    137       5.9637      0.00000
    138       5.9637      0.00000
 k-point     7 :       0.0000    0.5000    0.5000
  band No.  band energies     occupation
    135       3.1976      1.00000
    136       3.1976      1.00000
    137       6.0951      0.00000
    138       6.0951      0.00000
 k-point     8 :       0.3333    0.5000    0.5000
  band No.  band energies     occupation
    135       3.1741      1.00000
    136       3.1741      1.00000
    137       5.9712      0.00000
    138       5.9712      0.00000
 k-point     9 :       0.5000    0.0000    0.0000
  band No.  band energies     occupation
    135       3.0056      1.00000
    136       3.1259      1.00000
    137       5.8170      0.00000
    138       6.0089      0.00000
 spin component 2
 k-point     1 :       0.0000    0.0000    0.0000
  band No.  band energies     occupation
    127       2.7578      1.00000
    128       2.8396      1.00000
    129       7.4299      0.00000
    130       7.4857      0.00000
 k-point     2 :       0.3333    0.0000    0.0000
  band No.  band energies     occupation
    127       2.6218      1.00000
    128       2.9719      1.00000
    129       7.3430      0.00000
    130       7.4475      0.00000
 k-point     3 :       0.0000    0.5000    0.0000
  band No.  band energies     occupation
    127       2.7010      1.00000
    128       2.8574      1.00000
    129       7.4450      0.00000
    130       7.4640      0.00000
 k-point     4 :       0.3333    0.5000    0.0000
  band No.  band energies     occupation
    127       2.6719      1.00000
    128       2.9811      1.00000
    129       7.3483      0.00000
    130       7.4113      0.00000
 k-point     5 :       0.0000    0.0000    0.5000
  band No.  band energies     occupation
    127       2.7789      1.00000
    128       2.7789      1.00000
    129       7.4791      0.00000
    130       7.4791      0.00000
 k-point     6 :       0.3333    0.0000    0.5000
  band No.  band energies     occupation
    127       2.6415      1.00000
    128       2.6415      1.00000
    129       7.4094      0.00000
    130       7.4094      0.00000
 k-point     7 :       0.0000    0.5000    0.5000
  band No.  band energies     occupation
    127       2.7906      1.00000
    128       2.7906      1.00000
    129       7.4706      0.00000
    130       7.4706      0.00000
 k-point     8 :       0.3333    0.5000    0.5000
  band No.  band energies     occupation
    127       2.6803      1.00000
    128       2.6804      1.00000
    129       7.4048      0.00000
    130       7.4048      0.00000
 k-point     9 :       0.5000    0.0000    0.0000
  band No.  band energies     occupation
    127       2.6290      1.00000
    128       3.0656      1.00000
    129       7.3251      0.00000
    130       7.5077      0.00000
```

The valence top lies at Γ in spin 1 and the conduction bottom at (0.5, 0, 0) in spin 1, so the gap is 5.8170 − 3.3896 = 2.427 eV. Among these points the least direct gap is 2.640 eV, at Γ. At the same settings the hybrid thus changes the gap by +1.206 eV. Those settings, with no rVV10, a lower cutoff and fewer points, take the gap from r²SCAN+rVV10+U's 1.216 to 1.221 eV, which no error bar here covers. Against the gap of the spectrum's own bands, HSE06's lies 2.4274 − 1.2161 = 1.2113 eV higher. Moving all their empty levels up by that puts their least direct gap at 1.385 + 1.211 = 2.60 eV.

HSE06's gap in this composition was used in choosing U, so the two gaps aren't independent.

These are the gaps within each spin, from the levels of those two runs.

| Spin | r²SCAN+U (eV) | HSE06 (eV) | Change |
| --- | --- | --- | --- |
| 1 | 1.221 | 2.427 | +1.206 |
| 2 | 3.248 | 4.260 | +1.012 |

For an error bar both were run again on a 2×2×1 mesh. First r²SCAN+U, then HSE06:

```
 spin component 1
 k-point     1 :       0.0000    0.0000    0.0000
  band No.  band energies     occupation
    135       4.0127      1.00000
    136       4.1912      1.00000
    137       5.5798      0.00000
    138       5.6369      0.00000
 spin component 1
 k-point     2 :       0.5000    0.0000    0.0000
  band No.  band energies     occupation
    135       3.8196      1.00000
    136       4.0185      1.00000
    137       5.3933      0.00000
    138       5.5710      0.00000
```

```
 spin component 1
 k-point     1 :       0.0000    0.0000    0.0000
  band No.  band energies     occupation
    135       3.1105      1.00000
    136       3.3798      1.00000
    137       6.0238      0.00000
    138       6.0720      0.00000
 spin component 1
 k-point     2 :       0.5000    0.0000    0.0000
  band No.  band energies     occupation
    135       3.0002      1.00000
    136       3.1196      1.00000
    137       5.8053      0.00000
    138       6.0006      0.00000
```

Here the gaps are 5.3933 − 4.1912 = 1.202 eV and 5.8053 − 3.3798 = 2.425 eV, so the hybrid's change is +1.223 eV. HSE06's gaps on the two meshes differ by |2.4274 − 2.4255| = 0.0019 eV.

Heavy atoms' orbitals make up part of the band edges, so r²SCAN+U was also run with spinors and spin–orbit coupling, self-consistently on a 2×2×2 mesh with the points where the band edges lay without a U added, and with the spins along z. These are the edges without the coupling, and then with it, where each level holds one electron.

```
 spin component 1
 k-point     1 :       0.0000    0.0000    0.0000
  band No.  band energies     occupation
    135       4.0219      1.00000
    136       4.1955      1.00000
    137       5.5961      0.00000
    138       5.6456      0.00000
 spin component 1
 k-point     2 :       0.5000    0.0000    0.0000
  band No.  band energies     occupation
    135       3.8249      1.00000
    136       4.0256      1.00000
    137       5.4137      0.00000
    138       5.5871      0.00000
```

```
 k-point     1 :       0.0000    0.0000    0.0000
  band No.  band energies     occupation
    261       3.8397      1.00000
    262       3.8763      1.00000
    263       4.0229      1.00000
    264       4.1984      1.00000
    265       5.5943      0.00000
    266       5.6446      0.00000
    267       5.6580      0.00000
    268       5.8546      0.00000
 k-point     2 :       0.5000    0.0000    0.0000
  band No.  band energies     occupation
    261       3.7832      1.00000
    262       3.7927      1.00000
    263       3.8284      1.00000
    264       4.0297      1.00000
    265       5.4106      0.00000
    266       5.5853      0.00000
    267       5.6665      0.00000
    268       5.7432      0.00000
```

The gap goes from 5.4137 − 4.1955 = 1.218 eV to 5.4106 − 4.1984 = 1.212 eV, a change of -0.006 eV. Added to HSE06's gap, that gives 2.42 eV. The spectrum below leaves the coupling out.

#### Which transitions are allowed

A transition's oscillator strength along an axis is f = ΔE |r|² / (ħ²/2m), with r the dipole between its two states, read from VASP's file WAVEDER. It is added up over degenerate levels, for one spin. ħ²/2m is 3.810 eV Å². Here and below, physical constants are CODATA's. V1 is the highest filled band and C1 the lowest empty one. Here a transition counts as allowed if f reaches 0.05 along some axis, as forbidden if it stays under 0.001, and as weak in between. These are the lowest at the points of the further run, among those from at most the 11 highest filled bands to at most the 7 lowest empty ones, with r²SCAN+rVV10+U's own energies.

At Γ:

| ΔE (eV) | Spin | From | To | r² along x, y, z (Å²) | f along x | f along y | f along z | Kind |
| --- | --- | --- | --- | --- | --- | --- | --- | --- |
| 1.396 | 1 | V1 (O p 53% and Cr d 36%) | C1 (Cr d 77% and O p 16%) | 0.0163, 0.0000, 0.0000 | 0.0060 | 0.0000 | 0.0000 | weak |
| 1.450 | 1 | V1 (O p 53% and Cr d 36%) | C2 (Cr d 69% and O p 29%) | 0.0000, 0.0000, 0.0489 | 0.0000 | 0.0000 | 0.0186 | weak |
| 1.463 | 1 | V1 (O p 53% and Cr d 36%) | C3 (Cr d 66% and O p 31%) | 0.0000, 0.0016, 0.0000 | 0.0000 | 0.0006 | 0.0000 | forbidden |
| 1.570 | 1 | V2 (Cr d 51% and O p 37%) | C1 (Cr d 77% and O p 16%) | 0.0000, 0.0119, 0.0000 | 0.0000 | 0.0049 | 0.0000 | weak |
| 1.624 | 1 | V2 (Cr d 51% and O p 37%) | C2 (Cr d 69% and O p 29%) | 0.0000, 0.0000, 0.0000 | 0.0000 | 0.0000 | 0.0000 | forbidden |
| 1.637 | 1 | V2 (Cr d 51% and O p 37%) | C3 (Cr d 66% and O p 31%) | 0.0000, 0.0000, 0.0000 | 0.0000 | 0.0000 | 0.0000 | forbidden |
| 1.661 | 1 | V1 (O p 53% and Cr d 36%) | C4 (Cr d 74% and O p 21%) | 0.0000, 0.0000, 0.0000 | 0.0000 | 0.0000 | 0.0000 | forbidden |
| 1.716 | 1 | V3 (O p 50% and Cr d 41%) | C1 (Cr d 77% and O p 16%) | 0.0000, 0.0000, 0.1156 | 0.0000 | 0.0000 | 0.0521 | allowed |
| 1.754 | 1 | V4 (O p 48% and Cr d 40%) | C1 (Cr d 77% and O p 16%) | 0.0000, 0.0000, 0.0000 | 0.0000 | 0.0000 | 0.0000 | forbidden |
| 1.771 | 1 | V3 (O p 50% and Cr d 41%) | C2 (Cr d 69% and O p 29%) | 0.1999, 0.0000, 0.0000 | 0.0929 | 0.0000 | 0.0000 | allowed |
| 1.784 | 1 | V3 (O p 50% and Cr d 41%) | C3 (Cr d 66% and O p 31%) | 0.0000, 0.0000, 0.0000 | 0.0000 | 0.0000 | 0.0000 | forbidden |
| 1.808 | 1 | V4 (O p 48% and Cr d 40%) | C2 (Cr d 69% and O p 29%) | 0.0000, 0.0017, 0.0000 | 0.0000 | 0.0008 | 0.0000 | forbidden |

At (0.5, 0, 0):

| ΔE (eV) | Spin | From | To | r² along x, y, z (Å²) | f along x | f along y | f along z | Kind |
| --- | --- | --- | --- | --- | --- | --- | --- | --- |
| 1.385 | 1 | V1 (Cr d 55% and O p 33%) | C1 (Cr d 78% and O p 16%) | 0.0000, 0.0190, 0.0000 | 0.0000 | 0.0069 | 0.0000 | weak |
| 1.560 | 1 | V1 (Cr d 55% and O p 33%) | C2 (Cr d 73% and O p 21%) | 0.0000, 0.0000, 0.0000 | 0.0000 | 0.0000 | 0.0000 | forbidden |
| 1.590 | 1 | V2 (O p 51% and Cr d 42%) | C1 (Cr d 78% and O p 16%) | 0.0000, 0.0000, 0.1434 | 0.0000 | 0.0000 | 0.0598 | allowed |
| 1.630 | 1 | V3+4 (Cr d 57% and O p 36%) | C1 (Cr d 78% and O p 16%) | 0.1890, 0.0000, 0.1107 | 0.0809 | 0.0000 | 0.0474 | allowed |
| 1.639 | 1 | V1 (Cr d 55% and O p 33%) | C3 (Cr d 74% and O p 21%) | 0.0000, 0.0000, 0.0000 | 0.0000 | 0.0000 | 0.0000 | forbidden |
| 1.662 | 1 | V5 (Cr d 50% and O p 39%) | C1 (Cr d 78% and O p 16%) | 0.0103, 0.0000, 0.0000 | 0.0045 | 0.0000 | 0.0000 | weak |
| 1.671 | 1 | V6 (O p 71% and Cr d 14%) | C1 (Cr d 78% and O p 16%) | 0.0000, 0.0026, 0.0000 | 0.0000 | 0.0012 | 0.0000 | weak |
| 1.692 | 1 | V7 (O p 62% and Cr d 31%) | C1 (Cr d 78% and O p 16%) | 0.0000, 0.1019, 0.0000 | 0.0000 | 0.0452 | 0.0000 | weak |
| 1.720 | 1 | V1 (Cr d 55% and O p 33%) | C4 (Cr d 76% and O p 20%) | 0.0201, 0.0000, 0.0000 | 0.0091 | 0.0000 | 0.0000 | weak |
| 1.720 | 1 | V8 (Cr d 53% and O p 41%) | C1 (Cr d 78% and O p 16%) | 0.0000, 0.0000, 0.0000 | 0.0000 | 0.0000 | 0.0000 | forbidden |
| 1.765 | 1 | V2 (O p 51% and Cr d 42%) | C2 (Cr d 73% and O p 21%) | 0.0000, 0.0191, 0.0000 | 0.0000 | 0.0088 | 0.0000 | weak |
| 1.805 | 1 | V3+4 (Cr d 57% and O p 36%) | C2 (Cr d 73% and O p 21%) | 0.0000, 0.0086, 0.0000 | 0.0000 | 0.0041 | 0.0000 | weak |

The lowest transition, at (0.5, 0, 0), goes from Cr d 55% and O p 33% to Cr d 78% and O p 16%. It is weak, with f = 0.007 along y. The lowest allowed one at the points listed lies 0.205 eV higher, at (0.5, 0, 0).

#### The spectrum

These are rows of VASP's imaginary part, every 0.1 eV and then every 0.5, on the 5×4×4 mesh, from just under the gap, before any shift.

```
  frequency dependent IMAGINARY DIELECTRIC FUNCTION (independent particle, no local field effects) density-density
     E(ev)      X         Y         Z        XY        YZ        ZX
    1.100000    0.000000    0.000000    0.000000    0.000000    0.000000    0.000000
    1.200000    0.000000    0.000000    0.000000    0.000000    0.000000    0.000000
    1.300000    0.000000    0.000000    0.000000    0.000000    0.000000    0.000000
    1.400000    0.000737    0.002922    0.000287    0.000000    0.000000    0.000000
    1.500000    0.317486    0.020618    0.138798    0.000000    0.000000    0.000000
    1.600000    0.770688    0.109286    0.303393    0.000000    0.000000    0.000000
    1.700000    1.247788    0.302714    0.796783    0.000000    0.000000    0.000000
    1.800000    1.350483    0.291280    1.261885    0.000000    0.000000    0.000000
    1.900000    1.563409    0.320551    0.597709    0.000000    0.000000    0.000000
    2.000000    2.464891    0.513179    0.907693    0.000000    0.000000    0.000000
    2.100000    3.014036    0.506441    1.071451    0.000000    0.000000    0.000000
    2.200000    2.244277    0.525665    2.202924    0.000000    0.000000    0.000000
    2.300000    1.566139    0.528146    2.160449    0.000000    0.000000    0.000000
    2.400000    0.827279    0.483137    1.788957    0.000000    0.000000    0.000000
    2.500000    0.901617    0.797539    2.180310    0.000000    0.000000    0.000000
    2.600000    0.568872    0.917089    1.825830    0.000000    0.000000    0.000000
    2.700000    1.255069    1.222002    1.638557    0.000000    0.000000    0.000000
    2.800000    0.310666    0.697991    0.677418    0.000000    0.000000    0.000000
    2.900000    0.775409    1.450702    1.845575    0.000000    0.000000    0.000000
    3.000000    0.964344    0.979539    1.182735    0.000000    0.000000    0.000000
    3.100000    0.492710    0.849006    1.013383    0.000000    0.000000    0.000000
    3.200000    0.609830    1.716558    1.253835    0.000000    0.000000    0.000000
    3.300000    0.822959    1.226640    0.932996    0.000000    0.000000    0.000000
    3.400000    0.674068    1.245381    0.881684    0.000000    0.000000    0.000000
    3.500000    0.519896    0.767316    1.441229    0.000000    0.000000    0.000000
    3.600000    0.663499    0.939254    1.398661    0.000000    0.000000    0.000000
    3.700000    1.687841    1.381848    2.367177    0.000000    0.000000    0.000000
    3.800000    4.290645    1.285642    2.307696    0.000000    0.000000    0.000000
    3.900000    1.007762    1.693843    1.910074    0.000000    0.000000    0.000000
    4.000000    1.258622    1.806261    2.275569    0.000000    0.000000    0.000000
    4.100000    1.760339    1.566856    2.160348    0.000000    0.000000    0.000000
    4.200000    2.457542    1.532387    2.717296    0.000000    0.000000    0.000000
    4.300000    2.549867    1.763415    2.064564    0.000000    0.000000    0.000000
    4.400000    2.476538    1.829370    2.410011    0.000000    0.000000    0.000000
    4.500000    2.784047    1.917578    3.435924    0.000000    0.000000    0.000000
    4.600000    3.394598    2.165157    2.952739    0.000000    0.000000    0.000000
    4.700000    4.526939    2.850838    3.909048    0.000000    0.000000    0.000000
    4.800000    4.867666    2.937325    3.635534    0.000000    0.000000    0.000000
    4.900000    4.971456    3.422228    4.251194    0.000000    0.000000    0.000000
    5.000000    4.720400    3.231952    4.255280    0.000000    0.000000    0.000000
    5.100000    5.004026    3.462235    4.599793    0.000000    0.000000    0.000000
    5.200000    4.548554    3.332306    4.475522    0.000000    0.000000    0.000000
    5.300000    5.174665    3.049647    4.339926    0.000000    0.000000    0.000000
    5.400000    5.956555    3.250947    4.776973    0.000000    0.000000    0.000000
    5.500000    5.857726    3.380762    4.710943    0.000000    0.000000    0.000000
    5.600000    5.658442    3.056855    4.024858    0.000000    0.000000    0.000000
    5.700000    5.231898    3.628661    4.826200    0.000000    0.000000    0.000000
    5.800000    5.155927    3.684027    3.960704    0.000000    0.000000    0.000000
    5.900000    5.234463    3.345847    3.651354    0.000000    0.000000    0.000000
    6.000000    5.480003    4.029808    4.635242    0.000000    0.000000    0.000000
    6.100000    5.349803    4.283898    5.004335    0.000000    0.000000    0.000000
    6.200000    4.311498    3.401779    4.441605    0.000000    0.000000    0.000000
    6.300000    4.632325    3.883152    5.175257    0.000000    0.000000    0.000000
    6.400000    4.830999    3.932316    4.617380    0.000000    0.000000    0.000000
    6.500000    4.747696    4.175197    4.963613    0.000000    0.000000    0.000000
    6.600000    4.083957    3.549500    4.256856    0.000000    0.000000    0.000000
    6.700000    4.640326    4.396014    4.876906    0.000000    0.000000    0.000000
    6.800000    3.912220    4.188098    4.920019    0.000000    0.000000    0.000000
    6.900000    3.721976    3.819220    4.631708    0.000000    0.000000    0.000000
    7.000000    4.323304    4.145931    5.019750    0.000000    0.000000    0.000000
    7.100000    4.422279    3.982819    4.587726    0.000000    0.000000    0.000000
    7.200000    4.210126    3.991816    4.438358    0.000000    0.000000    0.000000
    7.300000    3.828450    3.753851    3.782338    0.000000    0.000000    0.000000
    7.400000    4.413291    4.344147    4.461550    0.000000    0.000000    0.000000
    7.500000    4.126177    3.996520    3.965477    0.000000    0.000000    0.000000
    7.600000    4.204164    3.793796    3.803142    0.000000    0.000000    0.000000
    7.700000    4.164660    3.783761    3.865691    0.000000    0.000000    0.000000
    7.800000    3.992586    3.598782    3.594645    0.000000    0.000000    0.000000
    7.900000    4.440702    3.871925    3.833489    0.000000    0.000000    0.000000
    8.000000    3.912430    3.664798    3.626795    0.000000    0.000000    0.000000
    8.100000    4.118679    3.753222    3.719805    0.000000    0.000000    0.000000
    8.200000    4.254713    3.444715    3.373082    0.000000    0.000000    0.000000
    8.300000    4.159370    3.677110    3.444016    0.000000    0.000000    0.000000
    8.400000    3.977002    3.759750    3.234964    0.000000    0.000000    0.000000
    8.500000    4.059482    3.750572    3.424051    0.000000    0.000000    0.000000
    8.600000    3.809096    3.429663    3.037999    0.000000    0.000000    0.000000
    8.700000    3.578179    3.551372    3.261029    0.000000    0.000000    0.000000
    8.800000    3.295346    3.363200    3.151159    0.000000    0.000000    0.000000
    8.900000    3.309368    3.678486    3.349471    0.000000    0.000000    0.000000
    9.000000    3.180677    3.831150    3.502021    0.000000    0.000000    0.000000
    9.100000    3.360290    3.653376    3.273827    0.000000    0.000000    0.000000
    9.200000    3.302140    3.481990    3.474276    0.000000    0.000000    0.000000
    9.300000    3.438649    3.525548    3.264340    0.000000    0.000000    0.000000
    9.400000    3.118348    3.480869    3.083506    0.000000    0.000000    0.000000
    9.500000    3.426373    3.937429    3.377852    0.000000    0.000000    0.000000
    9.600000    3.215654    3.787285    3.602829    0.000000    0.000000    0.000000
    9.700000    3.040171    3.431001    3.374289    0.000000    0.000000    0.000000
    9.800000    2.940932    3.349964    3.257300    0.000000    0.000000    0.000000
    9.900000    2.981302    3.805892    3.664452    0.000000    0.000000    0.000000
   10.000000    2.824753    3.157916    3.515820    0.000000    0.000000    0.000000
   10.100000    2.707044    3.015389    3.616544    0.000000    0.000000    0.000000
   10.200000    2.725178    3.297200    3.863907    0.000000    0.000000    0.000000
   10.300000    2.688779    3.368848    3.894054    0.000000    0.000000    0.000000
   10.400000    2.538962    3.194925    3.564454    0.000000    0.000000    0.000000
   10.500000    2.472295    3.261996    3.439873    0.000000    0.000000    0.000000
   10.600000    2.337916    3.033447    3.217629    0.000000    0.000000    0.000000
   10.700000    2.327054    2.987793    2.968999    0.000000    0.000000    0.000000
   10.800000    2.371228    3.112377    2.917883    0.000000    0.000000    0.000000
   10.900000    2.257142    3.240249    2.959001    0.000000    0.000000    0.000000
   11.000000    2.255754    3.036272    2.839163    0.000000    0.000000    0.000000
   11.100000    2.210215    2.948934    2.737485    0.000000    0.000000    0.000000
   11.200000    2.549754    3.017110    2.764472    0.000000    0.000000    0.000000
   11.300000    2.218960    3.127174    2.762952    0.000000    0.000000    0.000000
   11.500000    2.676351    3.332753    2.576801    0.000000    0.000000    0.000000
   12.000000    2.382978    2.637648    2.244404    0.000000    0.000000    0.000000
   12.500000    2.110158    2.445990    1.845674    0.000000    0.000000    0.000000
   13.000000    1.710187    2.219775    1.705057    0.000000    0.000000    0.000000
   13.500000    1.658297    1.703217    1.863798    0.000000    0.000000    0.000000
   14.000000    1.568931    1.675562    1.407235    0.000000    0.000000    0.000000
   14.500000    1.355082    1.607317    1.622294    0.000000    0.000000    0.000000
   15.000000    1.292540    1.362437    1.443040    0.000000    0.000000    0.000000
   15.500000    1.421581    1.418445    1.371704    0.000000    0.000000    0.000000
   16.000000    1.612909    1.242274    1.409553    0.000000    0.000000    0.000000
   16.500000    1.566948    1.425735    1.559630    0.000000    0.000000    0.000000
   17.000000    1.436889    1.480195    1.402800    0.000000    0.000000    0.000000
   17.500000    1.392234    1.285543    1.370997    0.000000    0.000000    0.000000
   18.000000    1.481298    1.314732    1.289311    0.000000    0.000000    0.000000
   18.500000    1.507009    1.326074    1.300182    0.000000    0.000000    0.000000
   19.000000    1.571035    1.386086    1.312914    0.000000    0.000000    0.000000
   19.500000    1.424900    1.425960    1.370563    0.000000    0.000000    0.000000
   20.000000    1.324145    1.244236    1.292912    0.000000    0.000000    0.000000
   20.500000    1.383018    1.350612    1.330785    0.000000    0.000000    0.000000
   21.000000    1.280878    1.147306    1.206844    0.000000    0.000000    0.000000
   21.500000    1.225603    1.066129    1.282119    0.000000    0.000000    0.000000
   22.000000    1.060500    1.032902    1.084996    0.000000    0.000000    0.000000
   22.500000    0.951786    0.945183    0.994813    0.000000    0.000000    0.000000
   23.000000    0.949878    0.897220    0.920916    0.000000    0.000000    0.000000
   23.500000    0.837273    0.883302    0.904118    0.000000    0.000000    0.000000
```

Every transition under 30 eV was moved up by the 1.211 eV that brings the gap to HSE06's, with its dipole kept, and ε₁ was found again. That takes the mean static permittivity from 5.00 to 4.35, with principal values from 4.06 to 4.50.

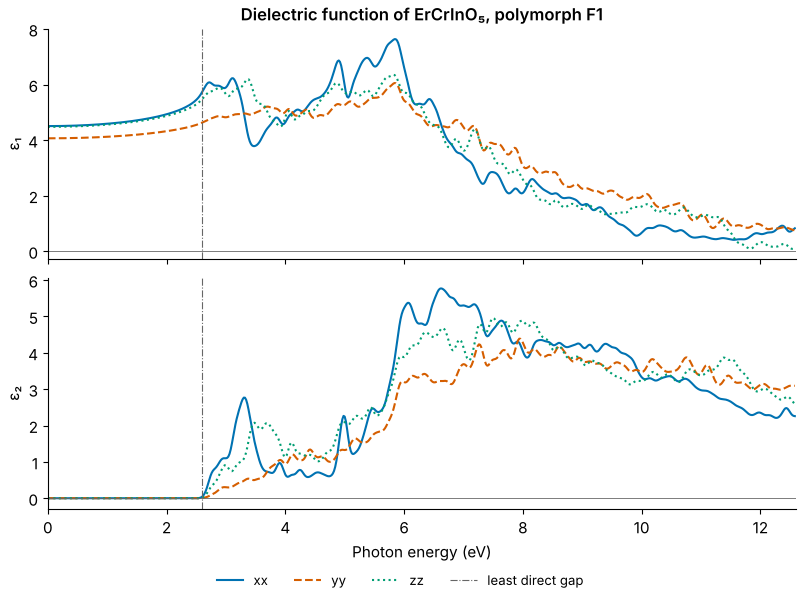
The real (top) and imaginary (bottom) diagonal parts of the dielectric tensor from independent transitions in r²SCAN+rVV10+U, moved up by 1.21 eV to HSE06's gap, smoothed by 0.05 eV.

The table gives the tensor that results, in the axes above, each value as a mean over 0.02 eV. The complex index is n + ik = √ε, the absorption coefficient is α = 4πk/λ, and the reflectance face on is |(√ε − 1)/(√ε + 1)|². In the table n, k and α are those of the mean of the tensor's diagonal, and R is the mean over its three principal polarisations.

| Energy (eV) | ε₁ xx | ε₁ yy | ε₁ zz | ε₂ xx | ε₂ yy | ε₂ zz | n | k | α (1/µm) | R (%) |
| --- | --- | --- | --- | --- | --- | --- | --- | --- | --- | --- |
| 0.0 | 4.50 | 4.06 | 4.48 | 0.00 | 0.00 | 0.00 | 2.085 | 0.000 | 0.00 | 12.4 |
| 0.5 | 4.52 | 4.08 | 4.50 | 0.00 | 0.00 | 0.00 | 2.090 | 0.000 | 0.00 | 12.4 |
| 1.0 | 4.59 | 4.12 | 4.56 | 0.00 | 0.00 | 0.00 | 2.103 | 0.000 | 0.00 | 12.6 |
| 1.5 | 4.71 | 4.20 | 4.67 | 0.00 | 0.00 | 0.00 | 2.127 | 0.000 | 0.00 | 13.0 |
| 1.6 | 4.74 | 4.22 | 4.70 | 0.00 | 0.00 | 0.00 | 2.134 | 0.000 | 0.00 | 13.1 |
| 1.7 | 4.78 | 4.24 | 4.74 | 0.00 | 0.00 | 0.00 | 2.141 | 0.000 | 0.00 | 13.2 |
| 1.8 | 4.82 | 4.26 | 4.78 | 0.00 | 0.00 | 0.00 | 2.150 | 0.000 | 0.00 | 13.3 |
| 1.9 | 4.87 | 4.29 | 4.82 | 0.00 | 0.00 | 0.00 | 2.159 | 0.000 | 0.00 | 13.4 |
| 2.0 | 4.93 | 4.32 | 4.87 | 0.00 | 0.00 | 0.00 | 2.169 | 0.000 | 0.00 | 13.6 |
| 2.1 | 4.99 | 4.35 | 4.93 | 0.00 | 0.00 | 0.00 | 2.181 | 0.000 | 0.00 | 13.8 |
| 2.2 | 5.07 | 4.39 | 4.99 | 0.00 | 0.00 | 0.00 | 2.195 | 0.000 | 0.00 | 14.0 |
| 2.3 | 5.16 | 4.43 | 5.07 | 0.00 | 0.00 | 0.00 | 2.211 | 0.000 | 0.00 | 14.2 |
| 2.4 | 5.28 | 4.48 | 5.16 | 0.00 | 0.00 | 0.00 | 2.230 | 0.000 | 0.00 | 14.5 |
| 2.5 | 5.43 | 4.54 | 5.28 | 0.00 | 0.00 | 0.00 | 2.255 | 0.000 | 0.00 | 14.8 |
| 2.6 | 5.70 | 4.63 | 5.46 | 0.00 | 0.00 | 0.00 | 2.294 | 0.000 | 0.01 | 15.4 |
| 2.7 | 6.14 | 4.74 | 5.73 | 0.31 | 0.02 | 0.14 | 2.353 | 0.033 | 0.90 | 16.2 |
| 2.8 | 5.89 | 4.79 | 5.74 | 0.67 | 0.08 | 0.23 | 2.340 | 0.070 | 1.99 | 16.1 |
| 2.9 | 6.07 | 4.89 | 5.95 | 1.10 | 0.27 | 0.68 | 2.378 | 0.143 | 4.20 | 16.8 |
| 3.0 | 5.84 | 4.79 | 5.65 | 1.21 | 0.30 | 1.20 | 2.337 | 0.193 | 5.87 | 16.3 |
| 3.1 | 6.53 | 4.89 | 5.79 | 1.36 | 0.33 | 0.53 | 2.400 | 0.154 | 4.84 | 17.1 |
| 3.2 | 5.90 | 4.94 | 5.78 | 2.38 | 0.50 | 1.13 | 2.371 | 0.282 | 9.15 | 17.2 |
| 3.3 | 5.26 | 5.00 | 5.96 | 2.90 | 0.45 | 1.05 | 2.346 | 0.313 | 10.47 | 17.3 |
| 3.4 | 3.83 | 4.84 | 6.38 | 2.43 | 0.65 | 2.02 | 2.270 | 0.375 | 12.91 | 16.5 |
| 3.5 | 3.81 | 5.04 | 5.34 | 1.54 | 0.50 | 2.21 | 2.199 | 0.322 | 11.42 | 15.1 |
| 3.6 | 4.06 | 5.05 | 5.33 | 0.84 | 0.49 | 1.80 | 2.206 | 0.236 | 8.62 | 14.7 |
| 3.7 | 4.52 | 5.24 | 4.97 | 0.77 | 0.77 | 2.19 | 2.233 | 0.279 | 10.46 | 15.4 |
| 3.8 | 4.69 | 5.09 | 4.72 | 0.59 | 0.98 | 1.80 | 2.213 | 0.253 | 9.76 | 14.9 |
| 3.9 | 4.77 | 5.14 | 4.45 | 1.24 | 1.19 | 1.69 | 2.210 | 0.311 | 12.28 | 15.1 |
| 4.0 | 4.50 | 4.95 | 4.76 | 0.48 | 0.75 | 0.74 | 2.182 | 0.151 | 6.11 | 14.0 |
| 4.1 | 4.96 | 5.22 | 4.90 | 0.76 | 1.38 | 2.00 | 2.263 | 0.304 | 12.65 | 15.8 |
| 4.2 | 5.36 | 4.91 | 4.91 | 0.70 | 0.95 | 1.18 | 2.259 | 0.209 | 8.91 | 15.3 |
| 4.3 | 4.87 | 4.88 | 4.78 | 0.72 | 1.00 | 1.17 | 2.211 | 0.218 | 9.51 | 14.6 |
| 4.4 | 5.27 | 4.99 | 5.04 | 0.61 | 1.69 | 1.21 | 2.274 | 0.257 | 11.48 | 15.8 |
| 4.5 | 5.49 | 4.76 | 4.95 | 0.75 | 1.15 | 1.01 | 2.261 | 0.215 | 9.80 | 15.3 |
| 4.6 | 5.52 | 5.01 | 5.37 | 0.72 | 1.20 | 1.02 | 2.312 | 0.212 | 9.88 | 16.1 |
| 4.7 | 5.73 | 4.76 | 5.67 | 0.66 | 1.02 | 1.41 | 2.332 | 0.220 | 10.49 | 16.4 |
| 4.8 | 6.27 | 5.07 | 5.99 | 0.65 | 1.04 | 1.29 | 2.413 | 0.206 | 10.01 | 17.4 |
| 4.9 | 7.34 | 5.36 | 6.23 | 1.38 | 1.36 | 2.11 | 2.532 | 0.319 | 15.84 | 19.4 |
| 5.0 | 6.05 | 5.20 | 5.79 | 3.35 | 1.30 | 2.23 | 2.430 | 0.472 | 23.92 | 19.0 |
| 5.1 | 5.80 | 5.49 | 5.78 | 0.98 | 1.55 | 1.86 | 2.405 | 0.304 | 15.70 | 17.7 |
| 5.2 | 6.31 | 5.16 | 5.57 | 1.28 | 1.77 | 2.42 | 2.413 | 0.378 | 19.94 | 18.2 |
| 5.3 | 6.89 | 5.34 | 5.62 | 1.64 | 1.53 | 2.14 | 2.466 | 0.359 | 19.27 | 18.7 |
| 5.4 | 7.12 | 5.51 | 6.04 | 2.22 | 1.49 | 2.45 | 2.528 | 0.407 | 22.25 | 19.8 |
| 5.5 | 6.46 | 5.46 | 5.40 | 2.50 | 1.79 | 2.17 | 2.443 | 0.441 | 24.59 | 18.9 |
| 5.6 | 6.88 | 5.52 | 5.95 | 2.47 | 1.82 | 2.44 | 2.513 | 0.446 | 25.31 | 19.8 |
| 5.7 | 7.55 | 5.93 | 6.50 | 2.57 | 1.85 | 2.73 | 2.620 | 0.455 | 26.30 | 21.2 |
| 5.8 | 7.53 | 5.99 | 6.28 | 3.35 | 2.15 | 3.01 | 2.626 | 0.541 | 31.78 | 21.8 |
| 5.9 | 7.65 | 6.01 | 6.12 | 4.47 | 2.86 | 3.86 | 2.662 | 0.700 | 41.87 | 23.3 |
| 6.0 | 6.37 | 5.25 | 5.51 | 5.00 | 2.99 | 3.72 | 2.513 | 0.777 | 47.23 | 22.2 |
| 6.1 | 5.37 | 5.33 | 5.48 | 5.32 | 3.38 | 4.25 | 2.480 | 0.870 | 53.79 | 22.9 |
| 6.2 | 5.15 | 4.88 | 5.20 | 4.72 | 3.29 | 4.21 | 2.407 | 0.846 | 53.18 | 21.9 |
| 6.3 | 5.25 | 4.93 | 5.26 | 5.00 | 3.40 | 4.65 | 2.438 | 0.893 | 57.00 | 22.7 |
| 6.4 | 5.60 | 4.52 | 4.68 | 4.47 | 3.36 | 4.55 | 2.383 | 0.866 | 56.15 | 21.8 |
| 6.5 | 5.13 | 4.53 | 4.58 | 5.22 | 3.09 | 4.28 | 2.354 | 0.891 | 58.68 | 21.7 |
| 6.6 | 4.66 | 4.48 | 4.58 | 5.87 | 3.25 | 4.63 | 2.350 | 0.975 | 65.23 | 22.7 |
| 6.7 | 4.15 | 4.58 | 3.91 | 5.82 | 3.29 | 4.69 | 2.286 | 1.006 | 68.30 | 22.7 |
| 6.8 | 4.09 | 4.58 | 3.86 | 5.47 | 2.96 | 3.90 | 2.240 | 0.917 | 63.21 | 21.1 |
| 6.9 | 3.47 | 4.84 | 4.35 | 5.29 | 3.49 | 4.47 | 2.273 | 0.972 | 67.96 | 22.3 |
| 7.0 | 3.38 | 4.46 | 3.51 | 5.41 | 3.76 | 4.11 | 2.191 | 1.010 | 71.68 | 21.9 |
| 7.1 | 3.25 | 4.34 | 3.99 | 5.21 | 3.36 | 3.60 | 2.175 | 0.933 | 67.15 | 20.8 |
| 7.2 | 2.84 | 4.58 | 4.65 | 5.53 | 3.96 | 4.42 | 2.254 | 1.028 | 75.04 | 23.0 |
| 7.3 | 2.51 | 3.61 | 3.63 | 5.19 | 4.36 | 4.93 | 2.129 | 1.134 | 83.89 | 23.3 |
| 7.4 | 2.87 | 3.91 | 3.93 | 4.23 | 3.34 | 4.36 | 2.111 | 0.942 | 70.67 | 20.2 |
| 7.5 | 2.79 | 3.79 | 3.37 | 4.62 | 3.85 | 5.15 | 2.114 | 1.074 | 81.61 | 22.2 |
| 7.6 | 2.67 | 3.93 | 3.10 | 4.93 | 3.95 | 4.66 | 2.096 | 1.077 | 82.93 | 22.2 |
| 7.7 | 2.14 | 3.55 | 3.18 | 4.85 | 4.16 | 4.93 | 2.057 | 1.129 | 88.13 | 22.8 |
| 7.8 | 1.99 | 3.43 | 2.54 | 4.25 | 3.65 | 4.43 | 1.942 | 1.057 | 83.59 | 20.8 |
| 7.9 | 2.48 | 3.86 | 3.05 | 4.44 | 4.39 | 4.79 | 2.079 | 1.092 | 87.43 | 22.2 |
| 8.0 | 2.03 | 3.00 | 2.60 | 3.94 | 4.24 | 4.91 | 1.949 | 1.120 | 90.79 | 21.7 |
| 8.1 | 2.44 | 3.05 | 2.46 | 3.78 | 3.81 | 4.59 | 1.937 | 1.048 | 86.05 | 20.4 |
| 8.2 | 2.47 | 2.83 | 2.07 | 4.40 | 4.29 | 5.04 | 1.956 | 1.169 | 97.18 | 22.6 |
| 8.3 | 2.36 | 2.80 | 1.92 | 4.38 | 3.96 | 4.48 | 1.903 | 1.123 | 94.49 | 21.5 |
| 8.4 | 2.19 | 3.02 | 1.94 | 4.22 | 3.90 | 4.41 | 1.896 | 1.101 | 93.75 | 21.2 |
| 8.5 | 1.87 | 2.80 | 1.66 | 4.05 | 3.80 | 3.91 | 1.812 | 1.082 | 93.19 | 20.4 |
| 8.6 | 2.03 | 2.69 | 1.83 | 4.42 | 4.37 | 4.39 | 1.883 | 1.167 | 101.69 | 22.2 |
| 8.7 | 1.88 | 2.36 | 1.55 | 4.16 | 4.02 | 4.00 | 1.793 | 1.133 | 99.87 | 21.1 |
| 8.8 | 1.97 | 2.27 | 1.79 | 4.20 | 3.86 | 3.81 | 1.796 | 1.101 | 98.23 | 20.5 |
| 8.9 | 1.92 | 2.56 | 1.72 | 4.12 | 3.75 | 3.85 | 1.801 | 1.085 | 97.86 | 20.3 |
| 9.0 | 1.50 | 2.06 | 1.41 | 4.07 | 3.73 | 3.67 | 1.706 | 1.120 | 102.15 | 20.5 |
| 9.1 | 1.82 | 2.30 | 1.82 | 4.27 | 3.79 | 3.69 | 1.785 | 1.097 | 101.21 | 20.3 |
| 9.2 | 1.35 | 2.11 | 1.41 | 3.98 | 3.69 | 3.75 | 1.697 | 1.121 | 104.52 | 20.5 |
| 9.3 | 1.64 | 2.12 | 1.47 | 4.12 | 3.79 | 3.73 | 1.732 | 1.120 | 105.59 | 20.6 |
| 9.4 | 1.32 | 2.08 | 1.29 | 4.34 | 3.49 | 3.42 | 1.676 | 1.117 | 106.45 | 20.4 |
| 9.5 | 1.19 | 2.19 | 1.28 | 4.11 | 3.61 | 3.43 | 1.670 | 1.113 | 107.13 | 20.4 |
| 9.6 | 0.88 | 1.98 | 1.32 | 4.13 | 3.83 | 3.38 | 1.646 | 1.147 | 111.63 | 21.0 |
| 9.7 | 0.99 | 2.00 | 1.42 | 3.98 | 3.70 | 3.35 | 1.647 | 1.116 | 109.70 | 20.3 |
| 9.8 | 0.79 | 1.89 | 1.56 | 3.83 | 3.38 | 3.02 | 1.597 | 1.067 | 106.03 | 19.2 |
| 9.9 | 0.46 | 1.93 | 1.63 | 3.63 | 3.58 | 3.23 | 1.591 | 1.093 | 109.67 | 20.0 |
| 10.0 | 0.62 | 1.90 | 1.57 | 3.35 | 3.40 | 3.18 | 1.571 | 1.053 | 106.69 | 19.0 |
| 10.1 | 0.88 | 2.13 | 1.74 | 3.33 | 3.66 | 3.34 | 1.639 | 1.050 | 107.49 | 19.1 |
| 10.2 | 0.77 | 1.68 | 1.51 | 3.24 | 3.90 | 3.52 | 1.598 | 1.111 | 114.88 | 20.1 |
| 10.3 | 0.96 | 1.58 | 1.34 | 3.33 | 3.67 | 3.32 | 1.576 | 1.091 | 113.90 | 19.5 |
| 10.4 | 0.88 | 1.55 | 1.53 | 3.36 | 3.45 | 3.48 | 1.581 | 1.085 | 114.37 | 19.5 |
| 10.5 | 0.76 | 1.63 | 1.27 | 3.36 | 3.50 | 3.29 | 1.552 | 1.089 | 115.90 | 19.5 |
| 10.6 | 0.68 | 1.67 | 1.30 | 3.13 | 3.51 | 3.14 | 1.533 | 1.064 | 114.35 | 19.0 |
| 10.7 | 0.78 | 1.74 | 1.66 | 3.34 | 3.86 | 3.33 | 1.609 | 1.092 | 118.41 | 19.8 |
| 10.8 | 0.53 | 1.15 | 1.38 | 3.29 | 3.92 | 3.63 | 1.545 | 1.169 | 127.91 | 21.4 |
| 10.9 | 0.47 | 1.06 | 1.18 | 3.07 | 3.48 | 3.45 | 1.475 | 1.130 | 124.83 | 20.5 |
| 11.0 | 0.52 | 1.38 | 1.22 | 2.96 | 3.35 | 3.31 | 1.485 | 1.079 | 120.30 | 19.3 |
| 11.1 | 0.52 | 1.16 | 1.37 | 2.99 | 3.77 | 3.52 | 1.515 | 1.131 | 127.22 | 20.5 |
| 11.2 | 0.46 | 0.74 | 1.24 | 2.86 | 3.25 | 3.51 | 1.435 | 1.117 | 126.83 | 20.2 |
| 11.3 | 0.45 | 1.02 | 1.34 | 2.70 | 3.04 | 3.62 | 1.447 | 1.077 | 123.37 | 19.3 |
| 11.4 | 0.48 | 1.25 | 0.81 | 2.71 | 3.27 | 3.91 | 1.457 | 1.130 | 130.57 | 20.4 |
| 11.5 | 0.45 | 0.87 | 0.86 | 2.67 | 3.38 | 3.77 | 1.428 | 1.146 | 133.60 | 20.8 |
| 11.6 | 0.44 | 0.98 | 0.28 | 2.51 | 3.15 | 3.62 | 1.363 | 1.136 | 133.52 | 20.7 |
| 11.7 | 0.43 | 0.91 | 0.26 | 2.48 | 3.23 | 3.50 | 1.351 | 1.137 | 134.78 | 20.8 |
| 11.8 | 0.49 | 0.83 | 0.05 | 2.29 | 3.02 | 3.30 | 1.297 | 1.107 | 132.41 | 20.2 |
| 11.9 | 0.68 | 1.01 | 0.16 | 2.28 | 2.92 | 2.89 | 1.301 | 1.037 | 125.04 | 18.5 |
| 12.0 | 0.59 | 0.93 | 0.36 | 2.41 | 3.14 | 2.94 | 1.327 | 1.065 | 129.58 | 19.0 |
| 12.1 | 0.69 | 0.75 | 0.18 | 2.25 | 3.21 | 3.03 | 1.308 | 1.083 | 132.85 | 19.5 |
| 12.2 | 0.63 | 0.86 | 0.14 | 2.28 | 3.02 | 2.86 | 1.288 | 1.056 | 130.53 | 19.0 |
| 12.3 | 0.84 | 0.76 | 0.13 | 2.21 | 2.97 | 2.74 | 1.282 | 1.031 | 128.52 | 18.3 |
| 12.4 | 1.04 | 0.89 | 0.34 | 2.46 | 3.02 | 2.72 | 1.341 | 1.019 | 128.04 | 17.9 |
| 12.5 | 0.61 | 0.83 | 0.08 | 2.27 | 3.12 | 2.79 | 1.281 | 1.064 | 134.81 | 19.3 |
| 13.0 | 0.55 | 0.22 | 0.17 | 2.82 | 2.85 | 2.45 | 1.232 | 1.098 | 144.62 | 20.4 |
| 13.5 | 0.22 | 0.17 | 0.01 | 2.34 | 2.50 | 2.08 | 1.106 | 1.043 | 142.72 | 20.0 |
| 14.0 | 0.14 | 0.06 | 0.22 | 1.96 | 2.38 | 1.71 | 1.040 | 0.970 | 137.64 | 18.4 |
| 14.5 | 0.23 | -0.06 | 0.28 | 1.55 | 1.84 | 1.88 | 0.977 | 0.897 | 131.87 | 17.2 |
| 15.0 | 0.29 | 0.18 | 0.27 | 1.53 | 1.62 | 1.54 | 0.956 | 0.818 | 124.30 | 14.9 |
| 15.5 | 0.41 | 0.24 | 0.55 | 1.39 | 1.50 | 1.53 | 0.981 | 0.751 | 117.95 | 12.7 |
| 16.0 | 0.67 | 0.25 | 0.39 | 1.30 | 1.43 | 1.43 | 0.973 | 0.713 | 115.69 | 11.8 |
| 16.5 | 0.75 | 0.52 | 0.60 | 1.38 | 1.34 | 1.43 | 1.036 | 0.669 | 111.85 | 9.8 |
| 17.0 | 0.77 | 0.48 | 0.61 | 1.53 | 1.32 | 1.44 | 1.044 | 0.685 | 118.08 | 10.3 |
| 17.5 | 0.65 | 0.75 | 0.69 | 1.56 | 1.38 | 1.58 | 1.085 | 0.693 | 122.87 | 10.1 |
| 18.0 | 0.57 | 0.70 | 0.53 | 1.44 | 1.42 | 1.47 | 1.040 | 0.694 | 126.64 | 10.4 |
| 18.5 | 0.67 | 0.47 | 0.42 | 1.38 | 1.35 | 1.47 | 1.004 | 0.697 | 130.68 | 10.9 |
| 19.0 | 0.68 | 0.60 | 0.47 | 1.42 | 1.34 | 1.37 | 1.020 | 0.675 | 130.05 | 10.1 |
| 19.5 | 0.59 | 0.58 | 0.43 | 1.45 | 1.41 | 1.32 | 1.005 | 0.693 | 136.87 | 10.7 |
| 20.0 | 0.55 | 0.50 | 0.50 | 1.52 | 1.35 | 1.23 | 0.995 | 0.686 | 139.02 | 10.6 |
| 20.5 | 0.36 | 0.42 | 0.60 | 1.44 | 1.37 | 1.31 | 0.977 | 0.703 | 146.01 | 11.3 |
| 21.0 | 0.34 | 0.35 | 0.44 | 1.34 | 1.27 | 1.35 | 0.936 | 0.704 | 149.80 | 11.8 |
| 21.5 | 0.35 | 0.33 | 0.40 | 1.32 | 1.30 | 1.26 | 0.923 | 0.702 | 152.90 | 11.9 |
| 22.0 | 0.19 | 0.19 | 0.25 | 1.37 | 1.17 | 1.19 | 0.857 | 0.726 | 161.89 | 13.8 |
| 22.5 | 0.18 | 0.23 | 0.25 | 1.21 | 1.20 | 1.27 | 0.858 | 0.716 | 163.35 | 13.5 |
| 23.0 | 0.09 | 0.27 | 0.11 | 1.05 | 1.05 | 1.05 | 0.782 | 0.673 | 156.84 | 13.9 |
| 23.5 | 0.12 | 0.14 | 0.11 | 1.05 | 1.05 | 0.97 | 0.760 | 0.674 | 160.59 | 14.4 |
| 24.0 | 0.13 | 0.20 | 0.15 | 0.94 | 0.86 | 0.88 | 0.731 | 0.610 | 148.37 | 13.2 |
| 24.5 | 0.17 | 0.26 | 0.24 | 0.82 | 0.93 | 0.86 | 0.748 | 0.581 | 144.20 | 11.9 |
| 25.0 | 0.14 | 0.22 | 0.19 | 0.98 | 0.89 | 0.86 | 0.745 | 0.611 | 154.72 | 12.8 |

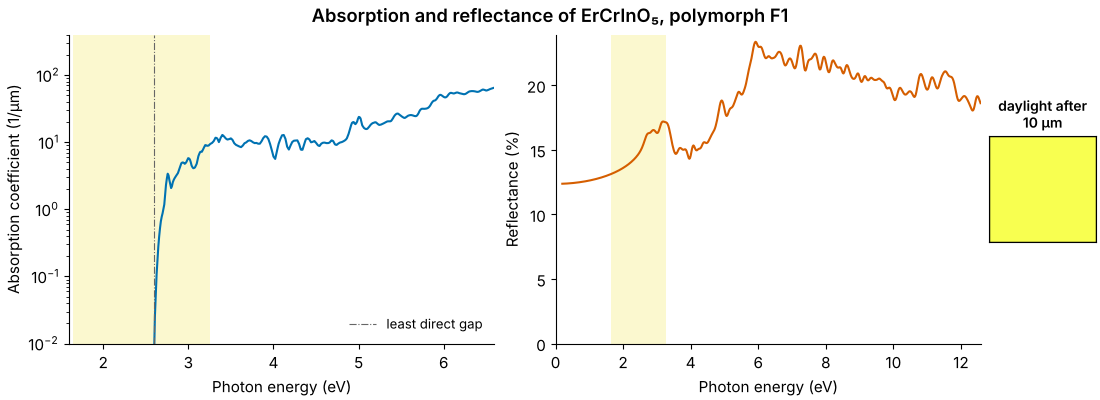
The absorption coefficient of the mean permittivity (left), and the reflectance face on as a mean over polarisations, smoothed by 0.05 eV (middle), moved up by 1.21 eV to HSE06's gap. Yellow marks the visible range. The square is the colour of daylight after 10 µm of the crystal, with no loss to reflection.

Daylight that has passed 10 µm of the crystal has the CIELAB coordinates L* 99, a* -26, b* 80, which is yellow. With no shift it has L* 0, a* 0, b* 0, which is black. Daylight and the eye are the CIE's standards, D65 and the observer of 1931.

These are the most prominent peaks of the mean ε₂ between bands below 13 eV, after smoothing by 0.1 eV. The shares are those of the transitions within 0.25 eV of each, by the shells on which they start and end.

| Energy (eV) | ε₂ | Largest shares |
| --- | --- | --- |
| 3.38 | 1.43 | O p → Cr d 49%, Cr d → Cr d 17% and O p → O p 15% |
| 7.26 | 4.52 | O p → Cr d 49% and O p → O p 14% |

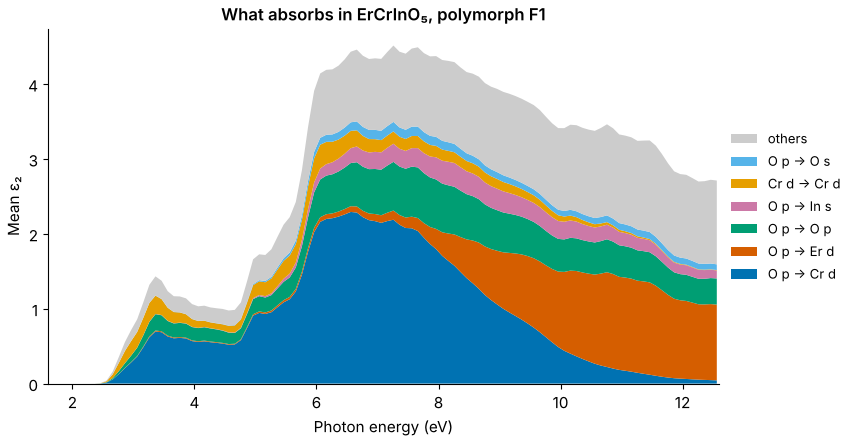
The mean ε₂, moved up by 1.21 eV to HSE06's gap, smoothed by 0.1 eV and split by the shells on which its transitions start and end. The shares are those at the coarser mesh's points, by the states' weights in the atoms' spheres.

#### Energy loss and films

A fast electron loses energy in proportion to −Im(1/ε), which peaks at a plasmon, where ε₁ passes through zero. A peak at which ε₁ stays far from zero comes from transitions between bands, and the main plasmon can lie above the range shown. Local fields, which are left out, move such peaks, and transitions above 30 eV count here only by their static part. The curve is highest near the end of its range, and isn't reliable there, since local fields can damp such a rise strongly and the calculated bands are running out.

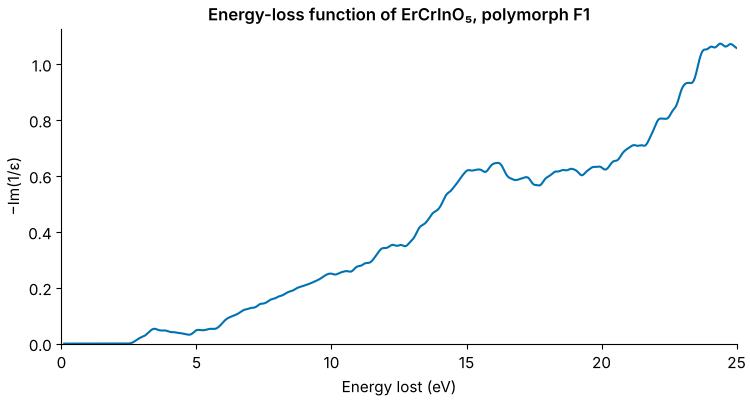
The loss function of the mean permittivity, as fast electrons would see it at small angles, moved up by 1.21 eV to HSE06's gap, smoothed by 0.1 eV.

A free-standing film of thickness d passes the share |(1 − r²) e^(iδ) / (1 − r² e^(2iδ))|² of the light, with r = (√ε − 1)/(√ε + 1) and δ = 2π √ε d/λ. The table gives it in %, for the mean permittivity.

| Wavelength (nm) | 50 nm | 200 nm | 1000 nm |
| --- | --- | --- | --- |
| 193 | 3.8 | 0.0 | 0.0 |
| 248 | 23.3 | 0.6 | 0.0 |
| 355 | 38.5 | 7.4 | 0.0 |
| 405 | 46.4 | 28.9 | 1.2 |
| 486 | 54.6 | 88.3 | 60.0 |
| 589 | 61.5 | 57.5 | 59.4 |
| 656 | 65.4 | 66.5 | 59.7 |
| 1064 | 81.5 | 80.3 | 99.2 |
| 1550 | 90.0 | 60.8 | 70.5 |
| 2500 | 95.8 | 67.2 | 67.7 |

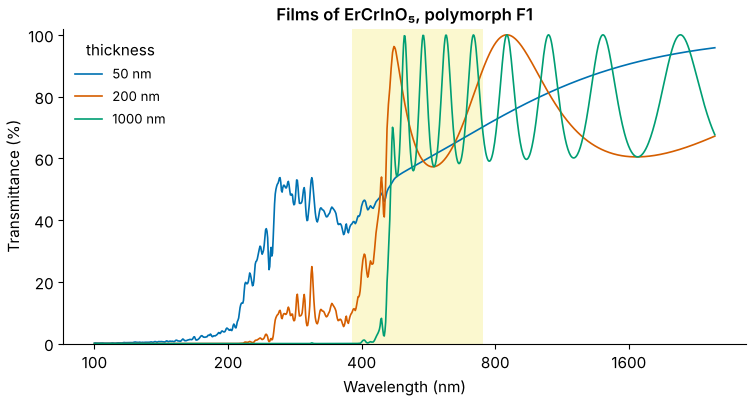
The transmittance of free-standing films of fine grains, with their interference fringes, moved up by 1.21 eV to HSE06's gap. Yellow marks the visible range.

#### Refractive index

Under the gap the principal indices are the roots of the tensor's eigenvalues, and the birefringence is the greatest less the least. The lattice's part, which lowers the index in the infrared, is left out.

| Wavelength (nm) | Least | Middle | Greatest | Mean | Birefringence |
| --- | --- | --- | --- | --- | --- |
| 589 | 2.087 | 2.220 | 2.235 | 2.181 | 0.148 |
| 656 | 2.071 | 2.195 | 2.206 | 2.157 | 0.136 |
| 1064 | 2.035 | 2.142 | 2.150 | 2.109 | 0.115 |
| 1550 | 2.025 | 2.128 | 2.135 | 2.096 | 0.110 |
| 2500 | 2.019 | 2.120 | 2.127 | 2.089 | 0.108 |
| 5000 | 2.017 | 2.117 | 2.123 | 2.086 | 0.107 |

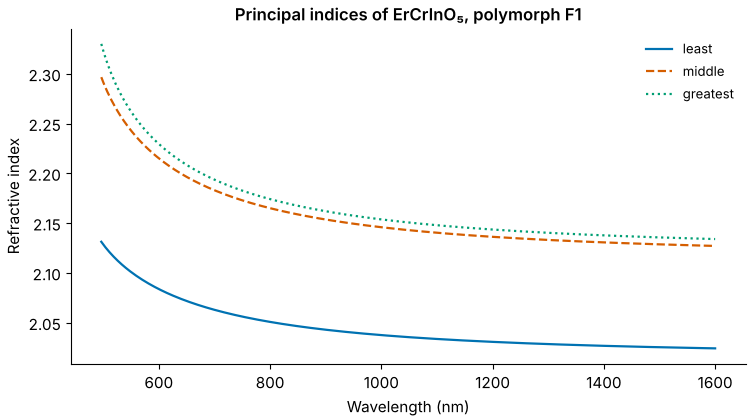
The three principal refractive indices where the crystal doesn't absorb by direct transitions, moved up by 1.21 eV to HSE06's gap. The lattice's part is left out.

Up to 1.95 eV the mean permittivity fits Sellmeier's form n² = 3.1480 + 1.2008 λ²/(λ² − 0.08786), with λ in µm, and misses by 2.4e-04 as a root mean square. From it come the group index, n − λ dn/dλ, and the dispersion of the group velocity, λ³/(2πc²) d²n/dλ². The lattice's part, which turns the dispersion negative in the infrared, is left out.

| Wavelength (nm) | Index | Group index | Dispersion (fs²/mm) |
| --- | --- | --- | --- |
| 656 | 2.158 | 2.337 | 822 |
| 1064 | 2.109 | 2.161 | 324 |
| 1550 | 2.096 | 2.119 | 195 |
| 2500 | 2.089 | 2.098 | 112 |

#### As a solar absorber

A film of thickness d with a mirror behind it absorbs the share 1 − exp(−2αd) of each energy in the standard spectrum AM1.5G (ASTM G173, 1000 W/m²), which gives its short-circuit current J. Its dark current is taken as the emission of a perfect absorber with its gap of 2.4274 eV, without spin–orbit coupling, at 300 K: J₀ = 2πq (kT)³ (x² + 2x + 2) exp(−x)/(h³c²) = 4.10e-35 mA/cm², with q the electron's charge and x the gap over kT. So a weak edge lowers the current, and isn't allowed to raise the open-circuit voltage, V = kT ln(J/J₀ + 1)/q. The efficiency is the greatest power on the diode's curve, J × V × the fill factor, over the sunlight's. All the sunlight above the gap would give 7.1 mA/cm² and 14.0%, which is Shockley and Queisser's limit. Defects, reflection and transport are left out.

| Thickness (nm) | J (mA/cm²) | Share of the light above the gap (%) | V (V) | Fill factor | Efficiency (%) |
| --- | --- | --- | --- | --- | --- |
| 50 | 1.63 | 23 | 2.060 | 0.933 | 3.1 |
| 100 | 2.50 | 35 | 2.071 | 0.933 | 4.8 |
| 200 | 3.35 | 47 | 2.078 | 0.934 | 6.5 |
| 500 | 4.10 | 58 | 2.083 | 0.934 | 8.0 |
| 1000 | 4.42 | 62 | 2.085 | 0.934 | 8.6 |
| 2000 | 4.62 | 65 | 2.087 | 0.934 | 9.0 |
| 5000 | 4.81 | 67 | 2.088 | 0.934 | 9.4 |

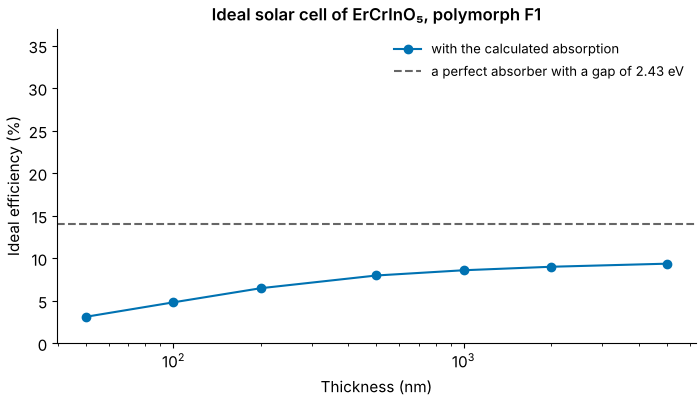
An ideal solar cell's efficiency against the film's thickness, with two passes of the light and a perfect absorber's dark current.

#### Error bars

Each value was found again from the coarser mesh's spectrum, and with the gap raised by its own error bar. Its error bar is the root of the sum of the two changes' squares. That covers the sampling of the Brillouin zone alone. The last column has each value with r²SCAN+rVV10+U's own gap. Neither covers excitons, local fields or the lattice's motion.

|  | Finer mesh | Coarser mesh | Gap raised by its error bar | ± | With no shift |
| --- | --- | --- | --- | --- | --- |
| Mean electronic permittivity after the shift | 4.348 | 4.360 | 4.348 | 0.012 | 4.999 |
| Least principal permittivity | 4.065 | 4.076 | 4.064 | 0.011 | 4.597 |
| Greatest principal permittivity | 4.504 | 4.518 | 4.503 | 0.014 | 5.223 |
| Mean index at 589 nm | 2.1808 | 2.1838 | 2.1805 | 0.0030 | – |
| Birefringence at 589 nm without local fields | 0.1484 | 0.1491 | 0.1483 | 0.0007 | – |
| Energy at which absorption first reaches 1 per µm (eV) | 2.706 | 2.720 | 2.708 | 0.014 | 1.523 |
| Absorption 0.5 eV above the least direct gap (1/µm) | 4.74 | 5.76 | 4.67 | 1.03 | 2.73 |
| Absorption 1 eV above the least direct gap (1/µm) | 8.66 | 9.94 | 8.66 | 1.28 | 5.58 |
| Ideal solar efficiency of a 500 nm film (%) | 7.98 | 7.66 | 7.95 | 0.32 | 23.39 |
| Ideal solar efficiency of a 2 µm film (%) | 9.01 | 8.56 | 8.98 | 0.45 | 26.12 |
| Solar limit of a perfect absorber with the same gap (%) | 13.98 | 13.98 | 13.94 | 0.04 | 33.26 |
| Reflectance at 589 nm (%) | 13.78 | 13.82 | 13.77 | 0.04 | 18.14 |

The error bar of HSE06's gaps is the 0.0019 eV between its two meshes, and covers the mesh alone.

#### Limits

The least gap is 0.17 eV under the least direct one, and absorption between the two, which needs a phonon, a turned spin or both, is left out.

The shift rests on HSE06. Another hybrid can give another gap, which the error bars don't cover.

Local fields differ between the axes, so they can change the birefringence by far more than its error bar here. A self-consistent response to a field includes them, and this spectrum doesn't.

Transitions within an open shell (d–d or f–f), which are weak but can set a crystal's colour, aren't described by independent electrons. Nor are the multiplets and the pull of a hole left in such a shell, so an edge that starts on one is rough.



Further known sources of error: the limited number of empty bands.

## The gap against temperature of ErCrInO5 in polymorph F1

Structure: F1-1 (Pmc21), 32 atoms; these results are for that ordering alone
Spins: parallel (Cr↑, Cr↑, Cr↑, Cr↑), held fully ordered at every temperature; U − J: Cr 1.8 eV, from the calculation of the Hubbard U

Atoms move even at 0 K, and that moves the band edges. The shift is found here by freezing the motion. In a supercell every phonon is given its root mean square amplitude at a temperature, with a random sign, and DFT gives the levels of that one arrangement. Each pattern of signs is calculated forward and reversed, which cancels every term that is odd in the displacements, and several patterns show how much is left of the cross terms between modes. The same signs serve at every temperature. Freezing the atoms is sound between levels that lie far more than a phonon's energy apart, and is rough for closer ones.

The levels are from VASP with r²SCAN+rVV10+U at a cutoff of 500 eV. The density is summed at the one wave vector (¼, ¼, ¼) of the supercell, which can split degenerate levels a little, and the wave vectors of the band edges are added with no weight. The weighted point alone sets the Fermi level, so the occupations that VASP prints at the others mean nothing, and the edges are found by counting bands. Only differences from the same supercell at rest are used. A single edge's shift is measured from the cell's mean electrostatic potential, and only the gap's is free of that reference.

### The magnetic state

The crystal's own cell was first run in r²SCAN+rVV10+U with its moment free, at 600 eV and on a 4×3×3 mesh. VASP's last line, and its levels at the edges, were:

```
   1 F= -.48548453E+03 E0= -.48548453E+03  d E =-.340856E-27  mag=     8.0000
 spin component 1
 k-point     1 :       0.0000    0.0000    0.0000
  band No.  band energies     occupation
    135       4.0078      1.00000
    136       4.1815      1.00000
    137       5.5779      0.00000
    138       5.6323      0.00000
 spin component 1
 k-point     3 :       0.5000    0.0000    0.0000
  band No.  band energies     occupation
    135       3.8082      1.00000
    136       4.0123      1.00000
    137       5.3981      0.00000
    138       5.5731      0.00000
```

The moments within the atoms' spheres, in μB, are +1.66 on Cr, +1.66 on Cr, +1.66 on Cr and +1.66 on Cr, and the gap is 1.217 eV. Every supercell is held at this cell's net moment, 8 μB for each cell in it, and takes these edges' wave vectors. The supercells' energies can't be compared with this one, as their cutoff and wave vectors differ.

### The supercells and their phonons

A displaced supercell samples only the phonons whose waves fit it, so it should be wide in every direction. Among the multiples of the cell of its size, the roundest was taken, and a smaller one to show how much the size matters.

| Supercell | Atoms | Rows, in the cell's vectors | Lengths (Å) | Volume (Å³) |
| --- | --- | --- | --- | --- |
| Main | 64 | −1 −1 0; −1 1 0; −1 0 −1 | 9.64, 9.64, 10.29 | 758 |
| Small | 32 | 1 0 0; 0 1 0; 0 0 1 | 5.89, 7.62, 8.44 | 379 |

The phonons come from PET-MAD, a potential learned from r²SCAN, which is the one meant here unless another is named, by displacements of 0.02 Å at DFT's lattice. Relaxed in it, the atoms moved by up to 0.52 Å, to another structure, so its curvatures were taken at DFT's own positions, where its forces reach 1.89 eV/Å. The main supercell has 189 modes besides the translations, of which 8 lie under 0.25 THz or are imaginary and are given no amplitude. Their frequencies in THz are:

```
9.71i 9.25i 8.62i 8.58i 3.11i 3.03i 2.97i 2.14i 1.86 1.86 1.96 2.06 2.13 2.14 2.40 2.44
2.45 2.46 2.46 2.49 2.50 2.73 2.74 2.97 3.02 3.10 3.11 3.11 3.12 3.12 3.28 3.38
3.42 3.49 3.55 3.60 3.69 3.82 4.01 4.02 4.10 4.14 4.15 4.29 4.53 4.54 4.70 4.71
4.72 4.87 4.90 5.06 5.12 5.13 5.20 5.22 5.24 5.56 5.60 5.67 5.75 5.89 5.99 6.02
6.03 6.20 6.24 6.31 6.46 6.57 6.65 6.82 6.84 7.11 7.17 7.25 7.26 7.35 7.37 7.59
7.62 8.23 8.26 8.41 8.46 8.47 8.48 8.50 8.53 8.56 8.74 8.86 8.98 8.99 9.06 9.18
9.23 9.38 9.53 9.65 9.66 9.68 9.91 10.14 10.16 10.37 10.39 10.39 10.47 10.49 10.51 10.68
10.68 10.70 10.82 11.08 11.22 11.32 11.35 11.35 11.51 11.60 11.63 11.65 11.87 11.90 12.07 12.21
12.27 12.44 12.62 12.63 13.06 13.08 13.25 13.47 13.49 13.73 13.74 13.87 13.88 13.98 14.06 14.23
14.43 14.54 14.57 14.60 14.74 14.77 14.81 14.96 15.15 15.22 15.25 15.33 15.84 15.87 15.91 15.92
15.92 16.03 16.09 16.26 16.46 16.64 16.79 16.84 16.84 17.13 17.13 17.15 17.53 17.54 17.59 17.60
17.60 18.31 18.36 18.37 18.40 18.68 18.70 19.01 19.06 19.07 19.15 19.20 19.83
```

A mode of angular frequency ω has the mean square amplitude σ² = (ħ/2ω) coth(ħω/2kT), in coordinates weighted by the square root of the mass. Summed over the modes, that gives each element's root mean square displacement along one axis, in pm:

| T (K) | O | Cr | In | Er |
| --- | --- | --- | --- | --- |
| 0 | 5.6 | 3.5 | 3.1 | 3.1 |
| 75 | 5.8 | 3.8 | 3.5 | 3.7 |
| 150 | 6.4 | 4.5 | 4.3 | 4.8 |
| 300 | 7.9 | 6.0 | 5.8 | 6.7 |
| 600 | 10.7 | 8.3 | 8.1 | 9.3 |

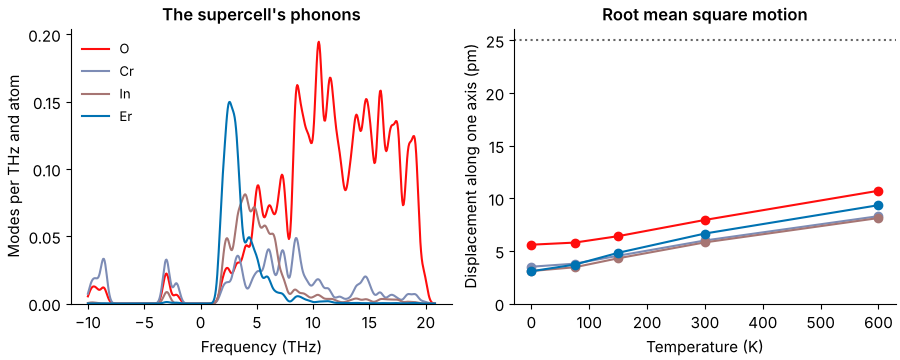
The phonons from which the supercell of 64 atoms is displaced, divided among the elements by their shares of each mode's kinetic energy (left), and each element's harmonic motion (right). Temperatures at which any element passes the dotted line aren't used.

Harmonic motion is taken as a guide only up to 25 pm, and the supercells are displaced as at 0, 300 and 600 K.

### The main supercell, of 64 atoms

At rest its 528 electrons fill 272 and 256 bands in the two spins. VASP's settings, its cycles and its levels round the gap were:

```
ENCUT = 500
EDIFF = 1.92e-05
NBANDS = 330
ISMEAR = 0
SIGMA = 0.02
ISPIN = 2
NUPDOWN = 16
LDAU = True
LDAUL = -1 2 -1 -1
LDAUU = 0.0 1.8 0.0 0.0
METAGGA = R2SCAN
LUSE_VDW = True
BPARAM = 11.95
CPARAM = 0.0093
ISYM = -1
```

```
       N       E                     dE             d eps       ncg     rms          rms(c)
DAV:   1     0.182721854259E+05    0.18272E+05   -0.11100E+05  6080   0.525E+03
DAV:   2     0.817685690379E+04   -0.10095E+05   -0.89031E+04  5010   0.196E+03
DAV:   3     0.220118314835E+04   -0.59757E+04   -0.56670E+04  5940   0.986E+02
DAV:   4     0.129449890634E+02   -0.21882E+04   -0.20269E+04  7660   0.788E+02
DAV:   5    -0.731703617736E+03   -0.74465E+03   -0.68548E+03  7250   0.585E+02
DAV:   6    -0.105030766824E+04   -0.31860E+03   -0.29707E+03  7840   0.391E+02    0.158E+02
DAV:   7    -0.924555040243E+03    0.12575E+03   -0.12750E+03  7600   0.299E+02    0.901E+01
DAV:   8    -0.943321425561E+03   -0.18766E+02   -0.49828E+02  7900   0.164E+02    0.551E+01
DAV:   9    -0.957059831440E+03   -0.13738E+02   -0.17633E+02  7920   0.896E+01    0.421E+01
DAV:  10    -0.962960360662E+03   -0.59005E+01   -0.91036E+01  7920   0.602E+01    0.312E+01
DAV:  11    -0.967009480061E+03   -0.40491E+01   -0.46526E+01  7920   0.418E+01    0.194E+01
DAV:  12    -0.969291169464E+03   -0.22817E+01   -0.19158E+01  7810   0.316E+01    0.143E+01
DAV:  13    -0.969914342806E+03   -0.62317E+00   -0.89581E+00  7920   0.189E+01    0.809E+00
DAV:  14    -0.970349512306E+03   -0.43517E+00   -0.47801E+00  7920   0.117E+01    0.497E+00
DAV:  15    -0.970613636409E+03   -0.26412E+00   -0.23388E+00  7710   0.856E+00    0.237E+00
DAV:  16    -0.970733525354E+03   -0.11989E+00   -0.11379E+00  7790   0.543E+00    0.106E+00
DAV:  17    -0.970787222910E+03   -0.53698E-01   -0.55101E-01  7560   0.361E+00    0.710E-01
DAV:  18    -0.970815119053E+03   -0.27896E-01   -0.29525E-01  7920   0.239E+00    0.499E-01
DAV:  19    -0.970831625874E+03   -0.16507E-01   -0.14694E-01  7750   0.185E+00    0.357E-01
DAV:  20    -0.970841458109E+03   -0.98322E-02   -0.79149E-02  7880   0.120E+00    0.292E-01
DAV:  21    -0.970847123546E+03   -0.56654E-02   -0.41809E-02  7920   0.101E+00    0.205E-01
DAV:  22    -0.970850218540E+03   -0.30950E-02   -0.22315E-02  7240   0.663E-01    0.171E-01
DAV:  23    -0.970852149222E+03   -0.19307E-02   -0.13192E-02  6570   0.587E-01    0.132E-01
DAV:  24    -0.970853308422E+03   -0.11592E-02   -0.76696E-03  7020   0.439E-01    0.917E-02
DAV:  25    -0.970853961439E+03   -0.65302E-03   -0.42335E-03  6460   0.364E-01    0.712E-02
DAV:  26    -0.970854295467E+03   -0.33403E-03   -0.26233E-03  6930   0.290E-01    0.451E-02
DAV:  27    -0.970854473540E+03   -0.17807E-03   -0.12697E-03  5750   0.206E-01    0.296E-02
DAV:  28    -0.970854524086E+03   -0.50546E-04   -0.60206E-04  5260   0.136E-01    0.179E-02
DAV:  29    -0.970854570466E+03   -0.46380E-04   -0.30022E-04  4540   0.966E-02    0.125E-02
DAV:  30    -0.970854582099E+03   -0.11634E-04   -0.15969E-04  4080   0.773E-02
   1 F= -.97085458E+03 E0= -.97085458E+03  d E =-.473510E-41  mag=    16.0000
```

```
 spin component 1
 k-point     2 :       0.0000    0.0000    0.0000
  band No.  band energies     occupation
    267       3.8242      1.00000
    268       3.8638      1.00000
    269       4.0045      1.00000
    270       4.0048      1.00000
    271       4.0098      1.00000
    272       4.1821      1.00000
    273       5.5231      0.00000
    274       5.5239      0.00000
    275       5.5828      0.00000
    276       5.6372      0.00000
    277       5.6500      0.00000
    278       5.7068      0.00000
 spin component 1
 k-point     3 :      -0.5000   -0.5000   -0.5000
  band No.  band energies     occupation
    267       3.8098      1.00000
    268       4.0146      1.00000
    269       4.0154      1.00000
    270       4.0162      1.00000
    271       4.0269      1.00000
    272       4.0272      1.00000
    273       5.4033      0.00000
    274       5.5780      0.00000
    275       5.6550      0.00000
    276       5.6618      0.00000
    277       5.6620      0.00000
    278       5.7364      0.00000
```
The first 8 conduction levels, from the gap outwards: 5.4033 5.5780 5.6550 5.6618 5.6620 5.7364 5.7487 5.7495

In the supercell's zone the valence edge lies at Γ in spin 1, and the conduction edge at (−0.5, −0.5, −0.5) in spin 1. The gap at rest is 5.4033 − 4.1821 = 1.2212 eV, the energy is −970.8546 eV, and the root mean square force 0.066 eV/Å.

Vibrations mix levels that are closer than a phonon's energy, which here reaches 82 meV. So each edge is followed as the mean of a group of levels, cut off at the widest spacing that starts within 82 meV of the edge and ends beyond 35 meV. That is one level for the valence edge, at 4.1821 eV, and one level for the conduction edge, at 5.4033 eV. Their separation at rest is 1.2212 eV, and its change is taken as the gap's shift.

#### Main supercell at 0 K

Pattern 1, forward: 31 cycles, energy −968.3888 eV, root mean square force 0.747 eV/Å.

```
 spin component 1
 k-point     2 :       0.0000    0.0000    0.0000
  band No.  band energies     occupation
    267       3.9564      1.00000
    268       4.0194      1.00000
    269       4.0588      1.00000
    270       4.1715      1.00000
    271       4.1934      1.00000
    272       4.3057      1.00000
    273       5.3521      0.00000
    274       5.4392      0.00000
    275       5.5903      0.00000
    276       5.6852      0.00000
    277       5.7860      0.00000
    278       5.9297      0.00000
 spin component 1
 k-point     3 :      -0.5000   -0.5000   -0.5000
  band No.  band energies     occupation
    267       3.9957      1.00000
    268       4.0012      1.00000
    269       4.1218      1.00000
    270       4.1400      1.00000
    271       4.1747      1.00000
    272       4.2662      1.00000
    273       5.3171      0.00000
    274       5.4387      0.00000
    275       5.5975      0.00000
    276       5.6869      0.00000
    277       5.8512      0.00000
    278       5.9062      0.00000
```
The first 8 conduction levels, from the gap outwards: 5.3171 5.4387 5.5975 5.6869 5.8512 5.9062 5.9858 6.0517

Pattern 1, reversed: 31 cycles, energy −968.5139 eV, root mean square force 0.710 eV/Å.

```
 spin component 1
 k-point     2 :       0.0000    0.0000    0.0000
  band No.  band energies     occupation
    267       3.9038      1.00000
    268       3.9347      1.00000
    269       3.9997      1.00000
    270       4.0590      1.00000
    271       4.1285      1.00000
    272       4.2529      1.00000
    273       5.2651      0.00000
    274       5.2899      0.00000
    275       5.5309      0.00000
    276       5.5889      0.00000
    277       5.6328      0.00000
    278       5.7459      0.00000
 spin component 1
 k-point     3 :      -0.5000   -0.5000   -0.5000
  band No.  band energies     occupation
    267       3.9035      1.00000
    268       3.9702      1.00000
    269       4.0068      1.00000
    270       4.0410      1.00000
    271       4.1236      1.00000
    272       4.2059      1.00000
    273       5.2335      0.00000
    274       5.3132      0.00000
    275       5.5220      0.00000
    276       5.6283      0.00000
    277       5.6379      0.00000
    278       5.7506      0.00000
```
The first 8 conduction levels, from the gap outwards: 5.2335 5.3132 5.5220 5.6283 5.6379 5.7506 5.8750 5.9527

Pattern 2, forward: 31 cycles, energy −968.4931 eV, root mean square force 0.728 eV/Å.

```
 spin component 1
 k-point     2 :       0.0000    0.0000    0.0000
  band No.  band energies     occupation
    267       3.9385      1.00000
    268       3.9523      1.00000
    269       4.0524      1.00000
    270       4.0904      1.00000
    271       4.1773      1.00000
    272       4.2971      1.00000
    273       5.0872      0.00000
    274       5.3922      0.00000
    275       5.5807      0.00000
    276       5.6841      0.00000
    277       5.7750      0.00000
    278       5.8729      0.00000
 spin component 1
 k-point     3 :      -0.5000   -0.5000   -0.5000
  band No.  band energies     occupation
    267       3.9528      1.00000
    268       4.0080      1.00000
    269       4.0484      1.00000
    270       4.1092      1.00000
    271       4.1460      1.00000
    272       4.2782      1.00000
    273       5.0798      0.00000
    274       5.3907      0.00000
    275       5.5810      0.00000
    276       5.6673      0.00000
    277       5.7879      0.00000
    278       5.8839      0.00000
```
The first 8 conduction levels, from the gap outwards: 5.0798 5.3907 5.5810 5.6673 5.7879 5.8839 5.9492 5.9841

Pattern 2, reversed: 33 cycles, energy −968.4328 eV, root mean square force 0.747 eV/Å.

```
 spin component 1
 k-point     2 :       0.0000    0.0000    0.0000
  band No.  band energies     occupation
    267       3.9088      1.00000
    268       3.9564      1.00000
    269       4.0789      1.00000
    270       4.1416      1.00000
    271       4.2099      1.00000
    272       4.3168      1.00000
    273       5.3548      0.00000
    274       5.4369      0.00000
    275       5.4875      0.00000
    276       5.5761      0.00000
    277       5.6159      0.00000
    278       5.7600      0.00000
 spin component 1
 k-point     3 :      -0.5000   -0.5000   -0.5000
  band No.  band energies     occupation
    267       3.8861      1.00000
    268       4.0041      1.00000
    269       4.0553      1.00000
    270       4.1352      1.00000
    271       4.1697      1.00000
    272       4.3004      1.00000
    273       5.3117      0.00000
    274       5.4530      0.00000
    275       5.4783      0.00000
    276       5.5831      0.00000
    277       5.6690      0.00000
    278       5.7653      0.00000
```
The first 8 conduction levels, from the gap outwards: 5.3117 5.4530 5.4783 5.5831 5.6690 5.7653 5.9399 6.2634

Pattern 3, forward: 35 cycles, energy −968.4157 eV, root mean square force 0.724 eV/Å.

```
 spin component 1
 k-point     2 :       0.0000    0.0000    0.0000
  band No.  band energies     occupation
    267       3.9497      1.00000
    268       4.0108      1.00000
    269       4.0282      1.00000
    270       4.1259      1.00000
    271       4.2794      1.00000
    272       4.3056      1.00000
    273       5.3310      0.00000
    274       5.4582      0.00000
    275       5.5129      0.00000
    276       5.6231      0.00000
    277       5.7117      0.00000
    278       5.7729      0.00000
 spin component 1
 k-point     3 :      -0.5000   -0.5000   -0.5000
  band No.  band energies     occupation
    267       3.9623      1.00000
    268       3.9996      1.00000
    269       4.0745      1.00000
    270       4.1138      1.00000
    271       4.2360      1.00000
    272       4.2915      1.00000
    273       5.2771      0.00000
    274       5.4890      0.00000
    275       5.5199      0.00000
    276       5.6691      0.00000
    277       5.7077      0.00000
    278       5.7698      0.00000
```
The first 8 conduction levels, from the gap outwards: 5.2771 5.4890 5.5199 5.6691 5.7077 5.7698 5.8239 5.9400

Pattern 3, reversed: 31 cycles, energy −968.3934 eV, root mean square force 0.751 eV/Å.

```
 spin component 1
 k-point     2 :       0.0000    0.0000    0.0000
  band No.  band energies     occupation
    267       3.9027      1.00000
    268       3.9449      1.00000
    269       4.0400      1.00000
    270       4.0771      1.00000
    271       4.1583      1.00000
    272       4.3447      1.00000
    273       5.3485      0.00000
    274       5.5214      0.00000
    275       5.5988      0.00000
    276       5.6645      0.00000
    277       5.7505      0.00000
    278       5.8165      0.00000
 spin component 1
 k-point     3 :      -0.5000   -0.5000   -0.5000
  band No.  band energies     occupation
    267       3.9049      1.00000
    268       3.9516      1.00000
    269       4.0151      1.00000
    270       4.0775      1.00000
    271       4.1148      1.00000
    272       4.3028      1.00000
    273       5.3084      0.00000
    274       5.5408      0.00000
    275       5.6087      0.00000
    276       5.6933      0.00000
    277       5.7802      0.00000
    278       5.7898      0.00000
```
The first 8 conduction levels, from the gap outwards: 5.3084 5.5408 5.6087 5.6933 5.7802 5.7898 5.8700 5.9757

| Pattern | Separation, forward (eV) | Reversed (eV) | Their mean (eV) | Less that at rest (meV) | Valence edge's shift (meV) | Conduction edge's shift (meV) |
| --- | --- | --- | --- | --- | --- | --- |
| 1 | 1.0114 | 0.9806 | 0.9960 | −225.2 | +97.2 | −128.0 |
| 2 | 0.7827 | 0.9949 | 0.8888 | −332.4 | +124.9 | −207.5 |
| 3 | 0.9715 | 0.9637 | 0.9676 | −253.6 | +143.0 | −110.5 |

The mean shift of the gap is −270.4 meV, with a standard error of 32.1 meV over the 3 patterns.

#### Main supercell at 300 K

Pattern 1, forward: 30 cycles, energy −966.7827 eV, root mean square force 0.904 eV/Å.

```
 spin component 1
 k-point     2 :       0.0000    0.0000    0.0000
  band No.  band energies     occupation
    267       3.9830      1.00000
    268       4.0784      1.00000
    269       4.1460      1.00000
    270       4.2347      1.00000
    271       4.2625      1.00000
    272       4.3452      1.00000
    273       5.3387      0.00000
    274       5.3791      0.00000
    275       5.5698      0.00000
    276       5.6319      0.00000
    277       5.8314      0.00000
    278       5.9508      0.00000
 spin component 1
 k-point     3 :      -0.5000   -0.5000   -0.5000
  band No.  band energies     occupation
    267       4.0180      1.00000
    268       4.1154      1.00000
    269       4.1590      1.00000
    270       4.2279      1.00000
    271       4.2401      1.00000
    272       4.3267      1.00000
    273       5.2942      0.00000
    274       5.3816      0.00000
    275       5.5889      0.00000
    276       5.6334      0.00000
    277       5.8589      0.00000
    278       5.9647      0.00000
```
The first 8 conduction levels, from the gap outwards: 5.2942 5.3816 5.5889 5.6334 5.8589 5.9647 6.0575 6.1484

Pattern 1, reversed: 31 cycles, energy −966.9523 eV, root mean square force 0.876 eV/Å.

```
 spin component 1
 k-point     2 :       0.0000    0.0000    0.0000
  band No.  band energies     occupation
    267       3.9601      1.00000
    268       4.0092      1.00000
    269       4.0688      1.00000
    270       4.1578      1.00000
    271       4.2153      1.00000
    272       4.2752      1.00000
    273       5.1533      0.00000
    274       5.2601      0.00000
    275       5.5955      0.00000
    276       5.6965      0.00000
    277       5.7379      0.00000
    278       5.7829      0.00000
 spin component 1
 k-point     3 :      -0.5000   -0.5000   -0.5000
  band No.  band energies     occupation
    267       3.9684      1.00000
    268       4.0436      1.00000
    269       4.0788      1.00000
    270       4.1245      1.00000
    271       4.1867      1.00000
    272       4.2469      1.00000
    273       5.1330      0.00000
    274       5.2782      0.00000
    275       5.5922      0.00000
    276       5.7092      0.00000
    277       5.7602      0.00000
    278       5.8052      0.00000
```
The first 8 conduction levels, from the gap outwards: 5.1330 5.2782 5.5922 5.7092 5.7602 5.8052 5.8711 6.0408

Pattern 2, forward: 32 cycles, energy −966.9110 eV, root mean square force 0.902 eV/Å.

```
 spin component 1
 k-point     2 :       0.0000    0.0000    0.0000
  band No.  band energies     occupation
    267       3.9932      1.00000
    268       4.0247      1.00000
    269       4.1281      1.00000
    270       4.1578      1.00000
    271       4.2348      1.00000
    272       4.4502      1.00000
    273       4.9724      0.00000
    274       5.3806      0.00000
    275       5.5733      0.00000
    276       5.7341      0.00000
    277       5.8502      0.00000
    278       5.8982      0.00000
 spin component 1
 k-point     3 :      -0.5000   -0.5000   -0.5000
  band No.  band energies     occupation
    267       4.0337      1.00000
    268       4.0556      1.00000
    269       4.1267      1.00000
    270       4.1438      1.00000
    271       4.2140      1.00000
    272       4.4649      1.00000
    273       4.9657      0.00000
    274       5.3724      0.00000
    275       5.5752      0.00000
    276       5.7163      0.00000
    277       5.8489      0.00000
    278       5.9074      0.00000
```
The first 8 conduction levels, from the gap outwards: 4.9657 5.3724 5.5752 5.7163 5.8489 5.9074 6.0463 6.1971

Pattern 2, reversed: 31 cycles, energy −966.8644 eV, root mean square force 0.888 eV/Å.

```
 spin component 1
 k-point     2 :       0.0000    0.0000    0.0000
  band No.  band energies     occupation
    267       3.9379      1.00000
    268       3.9841      1.00000
    269       4.1520      1.00000
    270       4.2033      1.00000
    271       4.3561      1.00000
    272       4.4322      1.00000
    273       5.3158      0.00000
    274       5.4171      0.00000
    275       5.4956      0.00000
    276       5.5465      0.00000
    277       5.6098      0.00000
    278       5.8191      0.00000
 spin component 1
 k-point     3 :      -0.5000   -0.5000   -0.5000
  band No.  band energies     occupation
    267       3.9328      1.00000
    268       4.0249      1.00000
    269       4.1250      1.00000
    270       4.2045      1.00000
    271       4.3331      1.00000
    272       4.4146      1.00000
    273       5.2829      0.00000
    274       5.4322      0.00000
    275       5.4696      0.00000
    276       5.5729      0.00000
    277       5.6515      0.00000
    278       5.8223      0.00000
```
The first 8 conduction levels, from the gap outwards: 5.2829 5.4322 5.4696 5.5729 5.6515 5.8223 5.9764 6.3857

Pattern 3, forward: 42 cycles, energy −966.8774 eV, root mean square force 0.882 eV/Å.

```
 spin component 1
 k-point     2 :       0.0000    0.0000    0.0000
  band No.  band energies     occupation
    267       4.0157      1.00000
    268       4.0820      1.00000
    269       4.1009      1.00000
    270       4.2087      1.00000
    271       4.3703      1.00000
    272       4.3934      1.00000
    273       5.2704      0.00000
    274       5.4179      0.00000
    275       5.4866      0.00000
    276       5.6103      0.00000
    277       5.7329      0.00000
    278       5.7874      0.00000
 spin component 1
 k-point     3 :      -0.5000   -0.5000   -0.5000
  band No.  band energies     occupation
    267       4.0139      1.00000
    268       4.1020      1.00000
    269       4.1241      1.00000
    270       4.1766      1.00000
    271       4.3513      1.00000
    272       4.3817      1.00000
    273       5.2246      0.00000
    274       5.4421      0.00000
    275       5.4979      0.00000
    276       5.6269      0.00000
    277       5.7607      0.00000
    278       5.7784      0.00000
```
The first 8 conduction levels, from the gap outwards: 5.2246 5.4421 5.4979 5.6269 5.7607 5.7784 5.8669 6.0033

Pattern 3, reversed: 32 cycles, energy −966.8031 eV, root mean square force 0.910 eV/Å.

```
 spin component 1
 k-point     2 :       0.0000    0.0000    0.0000
  band No.  band energies     occupation
    267       3.9410      1.00000
    268       4.0387      1.00000
    269       4.0924      1.00000
    270       4.1610      1.00000
    271       4.2132      1.00000
    272       4.4644      1.00000
    273       5.2672      0.00000
    274       5.5278      0.00000
    275       5.6022      0.00000
    276       5.6371      0.00000
    277       5.7495      0.00000
    278       5.8794      0.00000
 spin component 1
 k-point     3 :      -0.5000   -0.5000   -0.5000
  band No.  band energies     occupation
    267       3.9168      1.00000
    268       4.0445      1.00000
    269       4.0666      1.00000
    270       4.1321      1.00000
    271       4.1663      1.00000
    272       4.4351      1.00000
    273       5.2376      0.00000
    274       5.5339      0.00000
    275       5.6226      0.00000
    276       5.6518      0.00000
    277       5.7626      0.00000
    278       5.8635      0.00000
```
The first 8 conduction levels, from the gap outwards: 5.2376 5.5339 5.6226 5.6518 5.7626 5.8635 6.0450 6.1280

| Pattern | Separation, forward (eV) | Reversed (eV) | Their mean (eV) | Less that at rest (meV) | Valence edge's shift (meV) | Conduction edge's shift (meV) |
| --- | --- | --- | --- | --- | --- | --- |
| 1 | 0.9490 | 0.8578 | 0.9034 | −317.8 | +128.1 | −189.7 |
| 2 | 0.5155 | 0.8507 | 0.6831 | −538.1 | +259.1 | −279.0 |
| 3 | 0.8312 | 0.7732 | 0.8022 | −419.0 | +246.8 | −172.2 |

The mean shift of the gap is −425.0 meV, with a standard error of 63.7 meV over the 3 patterns.

#### Main supercell at 600 K

Pattern 1, forward: 74 cycles, energy −963.6594 eV, root mean square force 1.196 eV/Å.

```
 spin component 1
 k-point     2 :       0.0000    0.0000    0.0000
  band No.  band energies     occupation
    267       4.0714      1.00000
    268       4.1957      1.00000
    269       4.2532      1.00000
    270       4.3284      1.00000
    271       4.4246      1.00000
    272       4.4893      1.00000
    273       5.2285      0.00000
    274       5.2987      0.00000
    275       5.5725      0.00000
    276       5.6377      0.00000
    277       5.8705      0.00000
    278       6.0631      0.00000
 spin component 1
 k-point     3 :      -0.5000   -0.5000   -0.5000
  band No.  band energies     occupation
    267       4.0905      1.00000
    268       4.2229      1.00000
    269       4.2581      1.00000
    270       4.3488      1.00000
    271       4.4363      1.00000
    272       4.4485      1.00000
    273       5.2211      0.00000
    274       5.2735      0.00000
    275       5.5962      0.00000
    276       5.6333      0.00000
    277       5.8794      0.00000
    278       6.0913      0.00000
```
The first 8 conduction levels, from the gap outwards: 5.2211 5.2735 5.5962 5.6333 5.8794 6.0913 6.1514 6.3449

Pattern 1, reversed: 32 cycles, energy −963.9936 eV, root mean square force 1.189 eV/Å.

```
 spin component 1
 k-point     2 :       0.0000    0.0000    0.0000
  band No.  band energies     occupation
    267       4.0279      1.00000
    268       4.1140      1.00000
    269       4.1571      1.00000
    270       4.2825      1.00000
    271       4.3145      1.00000
    272       4.3584      1.00000
    273       5.0049      0.00000
    274       5.1827      0.00000
    275       5.6390      0.00000
    276       5.7930      0.00000
    277       5.8178      0.00000
    278       5.8640      0.00000
 spin component 1
 k-point     3 :      -0.5000   -0.5000   -0.5000
  band No.  band energies     occupation
    267       4.0620      1.00000
    268       4.1189      1.00000
    269       4.1428      1.00000
    270       4.2709      1.00000
    271       4.2743      1.00000
    272       4.3437      1.00000
    273       4.9880      0.00000
    274       5.2019      0.00000
    275       5.6357      0.00000
    276       5.8056      0.00000
    277       5.8399      0.00000
    278       5.8829      0.00000
```
The first 8 conduction levels, from the gap outwards: 4.9880 5.2019 5.6357 5.8056 5.8399 5.8829 5.9243 6.1591

Pattern 2, forward: 42 cycles, energy −963.9596 eV, root mean square force 1.214 eV/Å.

```
 spin component 1
 k-point     2 :       0.0000    0.0000    0.0000
  band No.  band energies     occupation
    267       4.0837      1.00000
    268       4.1512      1.00000
    269       4.2071      1.00000
    270       4.2798      1.00000
    271       4.3023      1.00000
    272       4.6401      1.00000
    273       4.8102      0.00000
    274       5.3581      0.00000
    275       5.5767      0.00000
    276       5.7910      0.00000
    277       5.9003      0.00000
    278       5.9667      0.00000
 spin component 1
 k-point     3 :      -0.5000   -0.5000   -0.5000
  band No.  band energies     occupation
    267       4.1269      1.00000
    268       4.1688      1.00000
    269       4.2007      1.00000
    270       4.2652      1.00000
    271       4.2972      1.00000
    272       4.6688      0.99995
    273       4.8022      0.00000
    274       5.3393      0.00000
    275       5.5768      0.00000
    276       5.7769      0.00000
    277       5.8910      0.00000
    278       5.9746      0.00000
```
The first 8 conduction levels, from the gap outwards: 4.8022 5.3393 5.5768 5.7769 5.8910 5.9746 6.1491 6.4344

Pattern 2, reversed: 38 cycles, energy −963.8847 eV, root mean square force 1.158 eV/Å.

```
 spin component 1
 k-point     2 :       0.0000    0.0000    0.0000
  band No.  band energies     occupation
    267       3.9947      1.00000
    268       4.0418      1.00000
    269       4.2823      1.00000
    270       4.2986      1.00000
    271       4.4811      1.00000
    272       4.6020      1.00000
    273       5.2547      0.00000
    274       5.3856      0.00000
    275       5.5017      0.00000
    276       5.5893      0.00000
    277       5.6159      0.00000
    278       5.9098      0.00000
 spin component 1
 k-point     3 :      -0.5000   -0.5000   -0.5000
  band No.  band energies     occupation
    267       4.0026      1.00000
    268       4.0845      1.00000
    269       4.2423      1.00000
    270       4.2820      1.00000
    271       4.4585      1.00000
    272       4.5793      1.00000
    273       5.2311      0.00000
    274       5.3818      0.00000
    275       5.5208      0.00000
    276       5.6021      0.00000
    277       5.6628      0.00000
    278       5.8969      0.00000
```
The first 8 conduction levels, from the gap outwards: 5.2311 5.3818 5.5208 5.6021 5.6628 5.8969 6.1268 6.5302

Pattern 3, forward: 44 cycles, energy −963.9603 eV, root mean square force 1.118 eV/Å.

```
 spin component 1
 k-point     2 :       0.0000    0.0000    0.0000
  band No.  band energies     occupation
    267       4.0968      1.00000
    268       4.1581      1.00000
    269       4.2226      1.00000
    270       4.3248      1.00000
    271       4.4736      1.00000
    272       4.6099      1.00000
    273       5.2211      0.00000
    274       5.3909      0.00000
    275       5.4324      0.00000
    276       5.6116      0.00000
    277       5.7952      0.00000
    278       5.8766      0.00000
 spin component 1
 k-point     3 :      -0.5000   -0.5000   -0.5000
  band No.  band energies     occupation
    267       4.1206      1.00000
    268       4.1836      1.00000
    269       4.2173      1.00000
    270       4.3109      1.00000
    271       4.4614      1.00000
    272       4.5701      1.00000
    273       5.1919      0.00000
    274       5.4190      0.00000
    275       5.4434      0.00000
    276       5.6129      0.00000
    277       5.7825      0.00000
    278       5.8915      0.00000
```
The first 8 conduction levels, from the gap outwards: 5.1919 5.4190 5.4434 5.6129 5.7825 5.8915 5.9489 6.1352

Pattern 3, reversed: 36 cycles, energy −963.7847 eV, root mean square force 1.210 eV/Å.

```
 spin component 1
 k-point     2 :       0.0000    0.0000    0.0000
  band No.  band energies     occupation
    267       4.0308      1.00000
    268       4.1359      1.00000
    269       4.1741      1.00000
    270       4.2682      1.00000
    271       4.3374      1.00000
    272       4.6608      1.00000
    273       5.1720      0.00000
    274       5.5374      0.00000
    275       5.5946      0.00000
    276       5.6385      0.00000
    277       5.7578      0.00000
    278       5.9537      0.00000
 spin component 1
 k-point     3 :      -0.5000   -0.5000   -0.5000
  band No.  band energies     occupation
    267       4.0016      1.00000
    268       4.1272      1.00000
    269       4.1636      1.00000
    270       4.2336      1.00000
    271       4.2798      1.00000
    272       4.6404      1.00000
    273       5.1505      0.00000
    274       5.5348      0.00000
    275       5.6173      0.00000
    276       5.6434      0.00000
    277       5.7642      0.00000
    278       5.9477      0.00000
```
The first 8 conduction levels, from the gap outwards: 5.1505 5.5348 5.6173 5.6434 5.7642 5.9477 6.1999 6.3488

| Pattern | Separation, forward (eV) | Reversed (eV) | Their mean (eV) | Less that at rest (meV) | Valence edge's shift (meV) | Conduction edge's shift (meV) |
| --- | --- | --- | --- | --- | --- | --- |
| 1 | 0.7318 | 0.6296 | 0.6807 | −540.5 | +241.7 | −298.8 |
| 2 | 0.1621 | 0.6291 | 0.3956 | −825.6 | +439.0 | −386.6 |
| 3 | 0.5820 | 0.4897 | 0.5359 | −685.3 | +453.2 | −232.1 |

The mean shift of the gap is −683.8 meV, with a standard error of 82.3 meV over the 3 patterns.

### The small supercell, of 32 atoms

At rest its 264 electrons fill 136 and 128 bands in the two spins. VASP's settings, its cycles and its levels round the gap were:

```
ENCUT = 500
EDIFF = 9.6e-06
NBANDS = 165
ISMEAR = 0
SIGMA = 0.02
ISPIN = 2
NUPDOWN = 8
LDAU = True
LDAUL = -1 2 -1 -1
LDAUU = 0.0 1.8 0.0 0.0
METAGGA = R2SCAN
LUSE_VDW = True
BPARAM = 11.95
CPARAM = 0.0093
ISYM = -1
```

```
       N       E                     dE             d eps       ncg     rms          rms(c)
DAV:   1     0.810951154166E+04    0.81095E+04   -0.67170E+04  3304   0.514E+03
DAV:   2     0.323467937217E+04   -0.48748E+04   -0.43624E+04  2832   0.187E+03
DAV:   3     0.775960843549E+03   -0.24587E+04   -0.23115E+04  3432   0.956E+02
DAV:   4    -0.148764701674E+03   -0.92473E+03   -0.84493E+03  3952   0.696E+02
DAV:   5    -0.453740940290E+03   -0.30498E+03   -0.28575E+03  3672   0.523E+02
DAV:   6    -0.571800064146E+03   -0.11806E+03   -0.11276E+03  4032   0.325E+02    0.107E+02
DAV:   7    -0.472178941315E+03    0.99621E+02   -0.36736E+02  3808   0.246E+02    0.635E+01
DAV:   8    -0.476847396321E+03   -0.46685E+01   -0.18240E+02  4032   0.128E+02    0.408E+01
DAV:   9    -0.481117925849E+03   -0.42705E+01   -0.60642E+01  4032   0.791E+01    0.337E+01
DAV:  10    -0.483142284659E+03   -0.20244E+01   -0.35904E+01  4008   0.569E+01    0.165E+01
DAV:  11    -0.484705602292E+03   -0.15633E+01   -0.14168E+01  4032   0.367E+01    0.120E+01
DAV:  12    -0.485135726620E+03   -0.43012E+00   -0.55369E+00  4032   0.188E+01    0.748E+00
DAV:  13    -0.485207362875E+03   -0.71636E-01   -0.26604E+00  4032   0.135E+01    0.531E+00
DAV:  14    -0.485318402951E+03   -0.11104E+00   -0.13077E+00  3968   0.874E+00    0.316E+00
DAV:  15    -0.485398759963E+03   -0.80357E-01   -0.69519E-01  4032   0.620E+00    0.954E-01
DAV:  16    -0.485417907644E+03   -0.19148E-01   -0.29311E-01  4024   0.522E+00    0.624E-01
DAV:  17    -0.485432050227E+03   -0.14143E-01   -0.13611E-01  4032   0.215E+00    0.391E-01
DAV:  18    -0.485439339666E+03   -0.72894E-02   -0.66153E-02  4016   0.154E+00    0.317E-01
DAV:  19    -0.485443954674E+03   -0.46150E-02   -0.33660E-02  4032   0.107E+00    0.209E-01
DAV:  20    -0.485446893440E+03   -0.29388E-02   -0.18542E-02  3576   0.927E-01    0.160E-01
DAV:  21    -0.485448233733E+03   -0.13403E-02   -0.93641E-03  3968   0.672E-01    0.111E-01
DAV:  22    -0.485449073786E+03   -0.84005E-03   -0.50317E-03  3472   0.467E-01    0.837E-02
DAV:  23    -0.485449625812E+03   -0.55203E-03   -0.26740E-03  3240   0.395E-01    0.701E-02
DAV:  24    -0.485449878834E+03   -0.25302E-03   -0.14922E-03  2976   0.318E-01    0.427E-02
DAV:  25    -0.485450017501E+03   -0.13867E-03   -0.89528E-04  3256   0.254E-01    0.371E-02
DAV:  26    -0.485450067421E+03   -0.49920E-04   -0.42083E-04  2784   0.166E-01    0.173E-02
DAV:  27    -0.485450102640E+03   -0.35219E-04   -0.20461E-04  2368   0.999E-02    0.122E-02
DAV:  28    -0.485450112532E+03   -0.98922E-05   -0.10085E-04  2192   0.906E-02    0.823E-03
DAV:  29    -0.485450123156E+03   -0.10623E-04   -0.48664E-05  1952   0.625E-02    0.603E-03
DAV:  30    -0.485450125488E+03   -0.23325E-05   -0.27451E-05  1848   0.614E-02
   1 F= -.48545013E+03 E0= -.48545013E+03  d E =-.151807E-40  mag=     8.0000
```

```
 spin component 1
 k-point     2 :       0.0000    0.0000    0.0000
  band No.  band energies     occupation
    131       3.5521      1.00000
    132       3.6199      1.00000
    133       3.8235      1.00000
    134       3.8613      1.00000
    135       4.0082      1.00000
    136       4.1816      1.00000
    137       5.5804      0.00000
    138       5.6345      0.00000
    139       5.6480      0.00000
    140       5.8457      0.00000
    141       7.4259      0.00000
    142       7.7428      0.00000
 spin component 1
 k-point     3 :      -0.5000    0.0000    0.0000
  band No.  band energies     occupation
    131       3.7264      1.00000
    132       3.7352      1.00000
    133       3.7677      1.00000
    134       3.7695      1.00000
    135       3.8083      1.00000
    136       4.0129      1.00000
    137       5.4005      0.00000
    138       5.5756      0.00000
    139       5.6535      0.00000
    140       5.7350      0.00000
    141       7.5455      0.00000
    142       7.6635      0.00000
```

In the supercell's zone the valence edge lies at Γ in spin 1, and the conduction edge at (−0.5, 0, 0) in spin 1. The gap at rest is 5.4005 − 4.1816 = 1.2189 eV, the energy is −485.4501 eV, and the root mean square force 0.066 eV/Å.

Vibrations mix levels that are closer than a phonon's energy, which here reaches 82 meV. So each edge is followed as the mean of a group of levels, cut off at the widest spacing that starts within 82 meV of the edge and ends beyond 35 meV. That is one level for the valence edge, at 4.1816 eV, and one level for the conduction edge, at 5.4005 eV. Their separation at rest is 1.2189 eV, and its change is taken as the gap's shift.

#### Small supercell at 300 K

Pattern 1, forward: 28 cycles, energy −483.5789 eV, root mean square force 0.882 eV/Å.

```
 spin component 1
 k-point     2 :       0.0000    0.0000    0.0000
  band No.  band energies     occupation
    131       3.6882      1.00000
    132       3.7355      1.00000
    133       3.8619      1.00000
    134       3.9426      1.00000
    135       4.1915      1.00000
    136       4.4182      1.00000
    137       5.5438      0.00000
    138       5.7132      0.00000
    139       5.9085      0.00000
    140       6.1866      0.00000
    141       7.4043      0.00000
    142       7.6507      0.00000
 spin component 1
 k-point     3 :      -0.5000    0.0000    0.0000
  band No.  band energies     occupation
    131       3.7663      1.00000
    132       3.7964      1.00000
    133       3.8902      1.00000
    134       3.9193      1.00000
    135       4.1172      1.00000
    136       4.3280      1.00000
    137       5.3095      0.00000
    138       5.7869      0.00000
    139       5.8333      0.00000
    140       6.1147      0.00000
    141       7.3766      0.00000
    142       7.8248      0.00000
```

Pattern 1, reversed: 33 cycles, energy −483.6854 eV, root mean square force 0.870 eV/Å.

```
 spin component 1
 k-point     2 :       0.0000    0.0000    0.0000
  band No.  band energies     occupation
    131       3.6988      1.00000
    132       3.8064      1.00000
    133       3.9213      1.00000
    134       3.9661      1.00000
    135       4.1217      1.00000
    136       4.3265      0.99590
    137       5.4156      0.00000
    138       5.5246      0.00000
    139       5.6639      0.00000
    140       5.9774      0.00000
    141       7.3193      0.00000
    142       7.7425      0.00000
 spin component 1
 k-point     3 :      -0.5000    0.0000    0.0000
  band No.  band energies     occupation
    131       3.7748      1.00000
    132       3.8180      1.00000
    133       3.8553      1.00000
    134       4.0087      1.00000
    135       4.0287      1.00000
    136       4.0995      1.00000
    137       5.2909      0.00000
    138       5.5050      0.00000
    139       5.5957      0.00000
    140       5.8616      0.00000
    141       7.4125      0.00000
    142       7.6335      0.00000
```

Pattern 2, forward: 33 cycles, energy −483.3783 eV, root mean square force 0.922 eV/Å.

```
 spin component 1
 k-point     2 :       0.0000    0.0000    0.0000
  band No.  band energies     occupation
    131       3.6522      1.00000
    132       3.8043      1.00000
    133       3.8885      1.00000
    134       4.0976      1.00000
    135       4.1731      1.00000
    136       4.2832      1.00000
    137       5.3056      0.00000
    138       5.9325      0.00000
    139       5.9455      0.00000
    140       6.1250      0.00000
    141       7.1229      0.00000
    142       7.6460      0.00000
 spin component 1
 k-point     3 :      -0.5000    0.0000    0.0000
  band No.  band energies     occupation
    131       3.7833      1.00000
    132       3.8483      1.00000
    133       3.8524      1.00000
    134       3.9569      1.00000
    135       4.1643      1.00000
    136       4.2487      1.00000
    137       5.2027      0.00000
    138       5.7228      0.00000
    139       5.9678      0.00000
    140       6.0810      0.00000
    141       6.9950      0.00000
    142       7.5816      0.00000
```

Pattern 2, reversed: 58 cycles, energy −483.1705 eV, root mean square force 1.007 eV/Å.

```
 spin component 1
 k-point     2 :       0.0000    0.0000    0.0000
  band No.  band energies     occupation
    131       3.6634      1.00000
    132       3.8011      1.00000
    133       3.9559      1.00000
    134       4.0808      1.00000
    135       4.1398      1.00000
    136       4.4756      0.99985
    137       5.3135      0.00000
    138       5.5170      0.00000
    139       5.6490      0.00000
    140       6.2486      0.00000
    141       7.3304      0.00000
    142       7.5138      0.00000
 spin component 1
 k-point     3 :      -0.5000    0.0000    0.0000
  band No.  band energies     occupation
    131       3.7362      1.00000
    132       3.7839      1.00000
    133       3.9307      1.00000
    134       3.9968      1.00000
    135       4.1605      1.00000
    136       4.4209      1.00000
    137       5.2642      0.00000
    138       5.4334      0.00000
    139       5.6320      0.00000
    140       6.1735      0.00000
    141       7.2346      0.00000
    142       7.4825      0.00000
```

| Pattern | Separation, forward (eV) | Reversed (eV) | Their mean (eV) | Less that at rest (meV) | Valence edge's shift (meV) | Conduction edge's shift (meV) |
| --- | --- | --- | --- | --- | --- | --- |
| 1 | 0.8913 | 0.9644 | 0.9278 | −291.0 | +190.7 | −100.3 |
| 2 | 0.9195 | 0.7886 | 0.8540 | −364.8 | +197.8 | −167.1 |

The mean shift of the gap is −327.9 meV, with a standard error of 36.9 meV over the 2 patterns.

### Wider groups of levels

Displacements also make the edge's levels repel those a little further out. That narrows the gap in the real crystal too, but a supercell holds only a few of those levels, and one that happens to lie close can push far too hard. In a flat band the outermost level is also just that of the site which the displacements favour most. The mean of a wider group, cut off at the widest spacing between 0.15 and 0.35 eV from the edge, has none of these effects among its own levels, real or not, though it keeps those with deeper ones, and may take in other bands that move differently. Its difference from the edge's own shift is counted as an error. In the main supercell the wide groups have 1 and 8 of the valence and conduction levels, whose means lie 1.4672 eV apart at rest. In the small supercell the wide groups have 1 and 4 of the valence and conduction levels, whose means lie 1.4095 eV apart at rest.

| Supercell | T (K) | Pattern | Separation, forward (eV) | Reversed (eV) | Their mean less that at rest (meV) |
| --- | --- | --- | --- | --- | --- |
| Main | 0 | 1 | 1.4237 | 1.3613 | −74.8 |
| Main | 0 | 2 | 1.3684 | 1.3662 | −100.0 |
| Main | 0 | 3 | 1.3440 | 1.3512 | −119.7 |
| Main | 300 | 1 | 1.3957 | 1.3735 | −82.6 |
| Main | 300 | 2 | 1.2535 | 1.2670 | −207.0 |
| Main | 300 | 3 | 1.2567 | 1.2662 | −205.8 |
| Main | 600 | 1 | 1.2846 | 1.3213 | −164.3 |
| Main | 600 | 2 | 1.1029 | 1.1421 | −344.7 |
| Main | 600 | 3 | 1.0683 | 1.1150 | −375.6 |
| Small | 300 | 1 | 1.3429 | 1.2368 | −119.7 |
| Small | 300 | 2 | 1.4604 | 1.1502 | −104.3 |

### The amplitudes against DFT's forces

The displaced supercells also test the amplitudes. DFT's forces F do the work W = −F·u against the displacements u, which for harmonic motion is twice the energy E above rest. So 2E − W/2 is the quadratic part of DFT's energy, which should equal the potential's harmonic energy, and W/2 − E is the quartic part.

| T (K) | Pattern | Potential's harmonic energy (eV) | E, mean of the pair (eV) | W, mean of the pair (eV) | Quadratic part (eV) | Quartic part (eV) |
| --- | --- | --- | --- | --- | --- | --- |
| 0 | 1 | 1.833 | 2.403 | 4.829 | 2.392 | 0.011 |
| 0 | 2 | 1.833 | 2.392 | 4.812 | 2.377 | 0.014 |
| 0 | 3 | 1.833 | 2.450 | 4.933 | 2.433 | 0.017 |
| 300 | 1 | 2.902 | 3.987 | 8.062 | 3.943 | 0.044 |
| 300 | 2 | 2.902 | 3.967 | 8.007 | 3.930 | 0.037 |
| 300 | 3 | 2.902 | 4.014 | 8.106 | 3.975 | 0.039 |
| 600 | 1 | 4.978 | 7.028 | 14.241 | 6.935 | 0.093 |
| 600 | 2 | 4.978 | 6.932 | 13.960 | 6.885 | 0.048 |
| 600 | 3 | 4.978 | 6.982 | 13.936 | 6.996 | −0.014 |

The mean work over twice the potential's mean harmonic energy is r = 1.325 at 0 K, r = 1.388 at 300 K and r = 1.411 at 600 K. A ratio above 1, from either part, means that DFT's own amplitudes would be smaller. Their squares, and with them the shift, go as 1/√r at 0 K and nearer to 1/r when warm.

### Polar waves longer than the supercell

A periodic supercell holds no wave longer than itself, and so misses the long-range field of those longitudinal optical phonons, which binds a free electron and a free hole. That part is added by Fröhlich's model, to lowest order, over a sphere of wave vectors with the volume of the supercell's zone. Its radius is q = (6π²/758)^(1/3) = 0.4274 Å⁻¹. A phonon of energy ħω and strength s moves an edge of mass m into the gap by s (e²k/π) [(n + 1) arctan(q/k) + (n/2) ln|(q − k)/(q + k)|], where k = √(2mω/ħ), n is its Bose occupation and e² = 14.400 eV Å. The second term, for absorption, works against the first, so this part need not grow on warming. Its singularity at q = k is rounded off over a tenth of k.

The phonons and strengths are the poles of the inverse of the direction-averaged permittivity, from this structure's Born charges, modes at Γ and electronic permittivity, ε∞ = 4.618. Those three are taken from the calculation of the permittivity and Born charges, by perturbation theory and finite displacements. The strengths add up to 0.1619, which is 1/ε∞ less the inverse of the static permittivity. The bands' curvatures are second differences of VASP's r²SCAN levels in the relaxed structure, at each edge and 0.05 Å⁻¹ to either side of it:

| Inverse mass (1/mₑ) | Along x | Along y | Along z |
| --- | --- | --- | --- |
| Holes | 0.042 | 0.052 | 0.052 |
| Electrons | 0.315 | 0.157 | 0.273 |

The masses are the inverses of these, and are capped at 50 electron masses. An inverse mass under 0.1 means that the level moves by under 1 meV over that step, or the wrong way, so it shows little more than that the band is flat there. The formula is averaged over 400 directions d, along each of which the inverse mass is the sum of d²/m over x, y and z. Those masses are from a run without a U that started from parallel spins, and the permittivity has its own calculation's spin order and U, so they need not be of the supercell's electronic state.

| Phonon (meV) | Strength s | Hole at 0 K (meV) | Electron at 0 K (meV) | Hole at 300 K (meV) | Electron at 300 K (meV) | Hole at 600 K (meV) | Electron at 600 K (meV) |
| --- | --- | --- | --- | --- | --- | --- | --- |
| 8.92 | 0.0014 | 1.5 | 0.8 | 3.2 | 2.5 | 5.3 | 4.4 |
| 9.84 | 0.0001 | 0.2 | 0.1 | 0.3 | 0.2 | 0.5 | 0.4 |
| 12.46 | 0.0001 | 0.1 | 0.1 | 0.2 | 0.2 | 0.3 | 0.3 |
| 13.68 | 0.0002 | 0.3 | 0.2 | 0.4 | 0.3 | 0.5 | 0.6 |
| 14.91 | 0.0002 | 0.3 | 0.2 | 0.4 | 0.4 | 0.5 | 0.6 |
| 15.39 | 0.0030 | 3.9 | 2.3 | 4.7 | 4.4 | 5.8 | 7.2 |
| 15.62 | 0.0009 | 1.2 | 0.7 | 1.4 | 1.3 | 1.7 | 2.2 |
| 16.08 | 0.0013 | 1.7 | 1.0 | 1.9 | 1.8 | 2.3 | 3.0 |
| 16.79 | 0.0016 | 2.1 | 1.2 | 2.3 | 2.2 | 2.6 | 3.6 |
| 20.20 | 0.0034 | 4.7 | 2.9 | 4.3 | 4.6 | 3.7 | 7.1 |
| 23.20 | 0.0032 | 4.5 | 2.8 | 3.6 | 4.1 | 2.2 | 6.1 |
| 25.46 | 0.0007 | 1.1 | 0.7 | 0.8 | 0.9 | 0.3 | 1.4 |
| 27.16 | 0.0014 | 2.1 | 1.3 | 1.4 | 1.8 | 0.4 | 2.5 |
| 29.24 | 0.0020 | 3.0 | 1.9 | 2.0 | 2.5 | 0.2 | 3.5 |
| 31.55 | 0.0105 | 16.0 | 10.3 | 10.5 | 12.9 | 0.4 | 17.7 |
| 34.08 | 0.0015 | 2.3 | 1.5 | 1.6 | 1.8 | 0.1 | 2.4 |
| 37.88 | 0.0004 | 0.7 | 0.4 | 0.5 | 0.5 | 0.1 | 0.7 |
| 38.35 | 0.0004 | 0.7 | 0.4 | 0.5 | 0.5 | 0.1 | 0.7 |
| 40.15 | 0.0016 | 2.5 | 1.7 | 1.9 | 1.9 | 0.8 | 2.4 |
| 40.97 | 0.0001 | 0.2 | 0.1 | 0.1 | 0.1 | 0.1 | 0.2 |
| 43.19 | 0.0017 | 2.7 | 1.8 | 2.2 | 2.0 | 1.2 | 2.5 |
| 43.69 | 0.0002 | 0.2 | 0.2 | 0.2 | 0.2 | 0.1 | 0.2 |
| 51.77 | 0.0035 | 5.8 | 4.0 | 5.3 | 4.3 | 3.9 | 5.0 |
| 52.47 | 0.0008 | 1.3 | 0.9 | 1.2 | 1.0 | 0.9 | 1.1 |
| 53.30 | 0.0006 | 1.0 | 0.7 | 0.9 | 0.8 | 0.7 | 0.9 |
| 56.41 | 0.0039 | 6.5 | 4.6 | 6.1 | 4.8 | 4.8 | 5.4 |
| 56.95 | 0.0006 | 0.9 | 0.7 | 0.9 | 0.7 | 0.7 | 0.8 |
| 58.23 | 0.0001 | 0.2 | 0.1 | 0.2 | 0.2 | 0.2 | 0.2 |
| 59.76 | 0.0041 | 7.0 | 5.0 | 6.6 | 5.2 | 5.5 | 5.7 |
| 62.24 | 0.0001 | 0.2 | 0.2 | 0.2 | 0.2 | 0.2 | 0.2 |
| 65.92 | 0.0067 | 11.4 | 8.3 | 11.0 | 8.5 | 9.7 | 9.2 |
| 67.48 | 0.0021 | 3.5 | 2.6 | 3.4 | 2.6 | 3.0 | 2.8 |
| 68.17 | 0.0014 | 2.4 | 1.8 | 2.3 | 1.8 | 2.1 | 1.9 |
| 69.15 | 0.0021 | 3.5 | 2.6 | 3.4 | 2.6 | 3.0 | 2.8 |
| 69.55 | 0.0002 | 0.4 | 0.3 | 0.4 | 0.3 | 0.4 | 0.3 |
| 73.60 | 0.0006 | 1.0 | 0.7 | 1.0 | 0.7 | 0.9 | 0.8 |
| 75.20 | 0.0033 | 5.8 | 4.3 | 5.6 | 4.3 | 5.2 | 4.5 |
| 76.58 | 0.0006 | 1.0 | 0.7 | 1.0 | 0.7 | 0.9 | 0.8 |
| 78.61 | 0.0002 | 0.4 | 0.3 | 0.3 | 0.3 | 0.3 | 0.3 |
| 80.81 | 0.0006 | 1.0 | 0.8 | 1.0 | 0.8 | 0.9 | 0.8 |
| 82.45 | 0.0011 | 2.0 | 1.5 | 1.9 | 1.5 | 1.8 | 1.5 |
| 83.29 | 0.0109 | 19.0 | 14.3 | 18.7 | 14.3 | 17.6 | 14.6 |
| 84.02 | 0.0012 | 2.1 | 1.6 | 2.1 | 1.6 | 2.0 | 1.6 |
| 86.27 | 0.0063 | 11.0 | 8.4 | 10.9 | 8.4 | 10.3 | 8.4 |
| 87.50 | 0.0160 | 28.0 | 21.3 | 27.8 | 21.3 | 26.3 | 21.5 |
| 89.20 | 0.0007 | 1.1 | 0.9 | 1.1 | 0.9 | 1.1 | 0.9 |
| 91.85 | 0.0582 | 102.5 | 78.5 | 101.7 | 78.4 | 97.1 | 78.1 |
| Sum | 0.1619 | 270.9 | 197.5 | 259.8 | 213.3 | 228.5 | 239.6 |

Both edges move into the gap, so its shift is minus their sum. A band isn't parabolic over the whole sphere, so the sum is repeated with every mass halved and doubled, and the larger change is its error bar.

| T (K) | Shift of the gap (meV) | With the masses halved | Doubled | Error bar |
| --- | --- | --- | --- | --- |
| 0 | −468.4 | −403.9 | −523.0 | 64.5 |
| 300 | −473.2 | −424.4 | −506.1 | 48.8 |
| 600 | −468.2 | −443.8 | −456.5 | 24.4 |

Fröhlich's coupling constant, the sum of s e²k/2ħω averaged over directions, is 11.29 for holes and 5.05 for electrons with these masses. The carriers' calculation uses its own bands' thermally averaged masses and one effective phonon, so its constants differ.

### Thermal expansion

The supercells keep the static lattice. In the calculation of compression and biaxial strain, VASP's relaxations under pressure changed this polymorph's gap by dE/d ln V = 0.51 eV. The calculation of thermal expansion and heat capacity works to first order in the phonons' Grüneisen tensors, in the structure search's learned potential, which isn't PET-MAD. It gave the volume's expansion coefficient, in 10⁻⁶/K, as 6.2 at 100 K, 13.5 at 200 K, 17.7 at 300 K, 20.0 at 400 K and 22.0 at 600 K. That is joined by straight lines from zero at 0 K and integrated. This leaves out the expansion by zero-point motion, and takes the cell to swell in the shape in which it shrinks under pressure.

| T (K) | ΔV/V | Shift of the gap (meV) |
| --- | --- | --- |
| 300 | 0.00285 | 0.51 eV × 0.00285 = +1.5 |
| 600 | 0.00894 | 0.51 eV × 0.00894 = +4.6 |

### Error bars and the sum

The sampling error is the standard error over the patterns. The error from the choice of levels is the difference from the wide groups' mean shifts, of −98.1 meV at 0 K, −165.1 meV at 300 K and −294.9 meV at 600 K. The error from the size is the difference between the two supercells' wide groups at 300 K, |−165.1 − (−112.0)| = 53.1 meV, or that difference's standard error of 42.0 meV if it is more. It includes the smaller supercell's sampling noise and its coarser sum over the electrons' wave vectors, and tests no direction in which the two are equally long. At another temperature it is multiplied by the ratio of the wide groups' shifts, capped at 2. The error from the amplitudes is the shift times |1/√r − 1| at 0 K, and times |1/r − 1| above.

| T (K) | Sampling (meV) | Choice of levels (meV) | Supercell's size, by the wider groups (meV) | Amplitudes (meV) | In quadrature (meV) | DFT's restoring work over the harmonic one |
| --- | --- | --- | --- | --- | --- | --- |
| 0 | 32.1 | 172.3 | 31.6 | 35.5 | 181.6 | 1.33 |
| 300 | 63.7 | 259.8 | 53.1 | 118.9 | 297.5 | 1.39 |
| 600 | 82.3 | 388.9 | 94.9 | 199.1 | 454.6 | 1.41 |

The parts add up as follows, and their bars in quadrature.

| T (K) | In the supercell (meV) | By longer polar waves (meV) | By expansion (meV) | In all (meV) |
| --- | --- | --- | --- | --- |
| 0 | −270 ± 182 | −468 ± 64 | 0 | −738 ± 193 |
| 300 | −425 ± 298 | −473 ± 49 | +1 | −897 ± 302 |
| 600 | −684 ± 455 | −468 ± 24 | +5 | −1147 ± 455 |

Between 300 and 600 K the slope is (−1147 − (−897))/300 = −0.833 meV/K. The patterns' own slopes in the supercell are −0.742, −0.958 and −0.888 meV/K, with a standard error of 0.064. The errors from the levels, the size and the amplitudes change between those temperatures by 0.430, 0.139 and 0.267 meV/K, and all four in quadrature give ±0.529 meV/K.

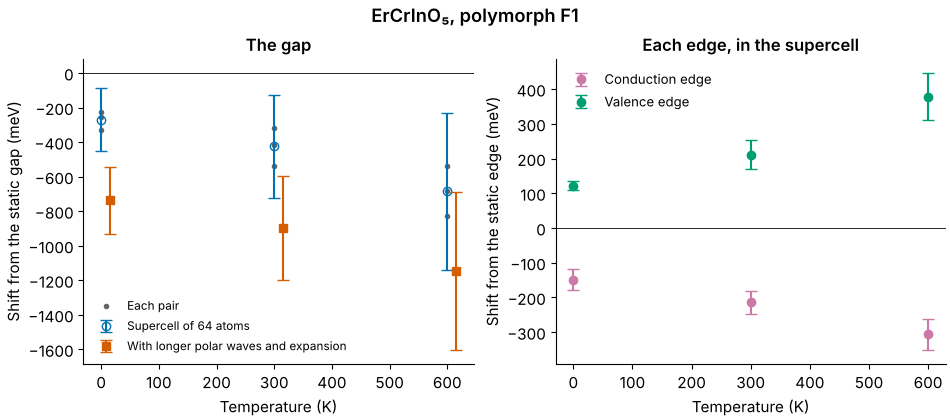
The gap's shift from its value with the atoms at rest, with its error bars (left), and each edge's shift in the main supercell, with its standard error (right). Points of one temperature are set a little apart.

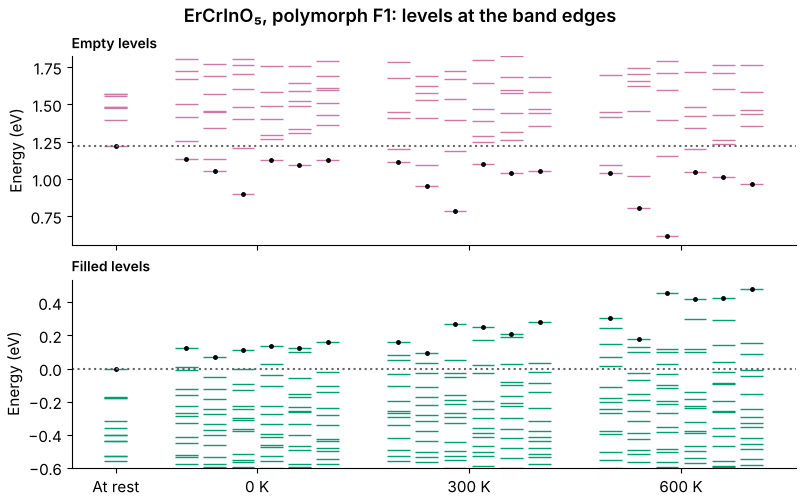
The levels at each band edge's wave vector in the main supercell, at rest and in each displaced arrangement that is used, measured from the highest filled level at rest. Black dots are the means that stand for the edges, and the dotted lines are those at rest.

### Limits

The whole shift at 600 K is over three quarters of the gap at rest. The treatment assumes a shift that is small beside the gap, so such a value is only formal. It shows a strong coupling, and isn't a prediction that the gap closes.

No bar covers the functional's error in the coupling, or the error of the expansion's part. Self-trapping, spin disorder and spin–orbit coupling are left out. Each edge is followed at one wave vector and in one spin, and another may pass it.

8 of the supercell's 189 modes are imaginary or under 0.25 THz in the potential. They are given no amplitude, so their part of the harmonic shift is missing and no bar covers it.

The highest filled and the lowest empty level come within 0.15 eV of each other in 1 of 6 arrangements at 600 K. The least gap among them is 0.13 eV. So that row is beyond what frozen displacements can describe well.

The potential has no minimum at this structure, as relaxing moved its atoms by up to 0.52 Å. Its curvatures were taken at DFT's positions, where its forces reach 1.89 eV/Å, and no dynamics was run in it. It has no spins.

At 0, 300 and 600 K DFT's restoring work is over 1.25 times the harmonic one. The amplitudes' error is then one-sided, towards a smaller shift.

Fröhlich's coupling constant is 11.3 for holes and 5.1 for electrons, from the masses at the very edges and summed over all polar phonons (thermally averaged masses and one effective phonon, as used for mobility, give other values). The longer polar waves are taken only to lowest order, which no bar covers.

The longer polar waves' part is for a free electron and a free hole, and would be smaller for a bound pair. Its bar is from halving and doubling the masses. They come from a run without a U that started from parallel spins, so this state's own may lie outside that range.

The expansion by zero-point motion is left out.

### Wall time and hardware

Phonons by finite displacements in PET-MAD, supercells of 64 and 32 atoms: 63 s of wall time on 16 virtual x86-64 CPUs (AMD EPYC), loading included

Further known sources of error: a numerical error that none of the above covers.

## Molecular dynamics of ErCrInO5, polymorph F1

Classical molecular dynamics in a learned interatomic potential, by velocity Verlet with stochastic rescaling of the velocities and of the cell, which sample the constant-temperature, constant-pressure ensemble. It asks whether the structure survives heat, where it melts, and how its atoms move. The nuclei are classical, which overstates the heat capacity and the expansion of light or stiffly bound atoms near room temperature, and understates their motion. The potential has no explicit electrons or spins. The runs last tens of picoseconds in small boxes, so surviving them shows that nothing happens quickly, and says nothing of slow decomposition.

Polymorph F1 has several orderings. Only F1-1 was run, and it stands for orderings that have 100% of the weight at 300 K. No run is long enough for the orderings to come to equilibrium, so each keeps the one that it began with unless atoms are seen to move.

### The box

Relaxed again in the learned potential, the cell has 32 atoms, with a = 5.888, b = 7.661 and c = 8.446 Å, α = 90.0°, β = 90.0° and γ = 90.0°. Its volume is 11.905 Å³ per atom, 0.5% more than in r²SCAN+rVV10. This is the smallest cell with its shortest edges, and all directions below refer to it.

| Atom | Element | x | y | z |
| --- | --- | --- | --- | --- |
| 1 | O | 0.0000 | 0.8777 | 0.0783 |
| 2 | O | 0.5000 | 0.6060 | 0.9223 |
| 3 | O | 0.7683 | 0.8492 | 0.8108 |
| 4 | O | 0.0000 | 0.5765 | 0.9330 |
| 5 | O | 0.0000 | 0.4235 | 0.4330 |
| 6 | O | 0.0000 | 0.1223 | 0.5783 |
| 7 | O | 0.7617 | 0.4136 | 0.6852 |
| 8 | O | 0.7683 | 0.1508 | 0.3108 |
| 9 | O | 0.7617 | 0.5864 | 0.1852 |
| 10 | O | 0.5000 | 0.8500 | 0.1245 |
| 11 | O | 0.2383 | 0.5864 | 0.1852 |
| 12 | O | 0.2317 | 0.8492 | 0.8108 |
| 13 | O | 0.2317 | 0.1508 | 0.3108 |
| 14 | O | 0.2383 | 0.4136 | 0.6852 |
| 15 | O | 0.5000 | 0.3940 | 0.4223 |
| 16 | O | 0.5000 | 0.1500 | 0.6245 |
| 17 | O | 0.2553 | 0.2230 | 0.9909 |
| 18 | O | 0.7447 | 0.7770 | 0.4909 |
| 19 | O | 0.7447 | 0.2230 | 0.9909 |
| 20 | O | 0.2553 | 0.7770 | 0.4909 |
| 21 | Cr | 0.2465 | 0.7180 | 0.0132 |
| 22 | Cr | 0.7535 | 0.7180 | 0.0132 |
| 23 | Cr | 0.2465 | 0.2820 | 0.5132 |
| 24 | Cr | 0.7535 | 0.2820 | 0.5132 |
| 25 | In | 0.5000 | 0.1173 | 0.1537 |
| 26 | In | 0.5000 | 0.3464 | 0.8429 |
| 27 | In | 0.5000 | 0.8827 | 0.6537 |
| 28 | In | 0.5000 | 0.6536 | 0.3429 |
| 29 | Er | 0.0000 | 0.3598 | 0.1657 |
| 30 | Er | 0.0000 | 0.0708 | 0.8478 |
| 31 | Er | 0.0000 | 0.9292 | 0.3478 |
| 32 | Er | 0.0000 | 0.6402 | 0.6657 |

It was repeated 3×2×2 times, which gives 384 atoms and a box 15.3 Å wide at its narrowest. The time step was 2 fs, set by the lightest atom.

### Heating until it flows

Three independent runs began at 100 K and were heated at 20 K/ps at zero pressure, with the cell free to change size and shape. The first run's table has every element. Each row is a mean over 2 ps. An element's order is the projection of its 20 strongest Bragg amplitudes on those of the crystal at rest, Re Σ F(hkl) F₀(hkl)* / Σ |F₀(hkl)|². Vibration lowers it gently, and melting takes it to 0. Its move is the mean squared shift, in Å², of its atoms' mean positions since two rows before. The order counts as lost from where its mean over the atoms stays under 0.25, which sliding layers or turning groups can bring about too. The box flows from where every element's move stays over 1.5 Å².

| T (K) | Enthalpy (meV/atom) | V (Å³/atom) | O order | Cr order | In order | Er order | Mean order | O move | Cr move | In move | Er move |
| --- | --- | --- | --- | --- | --- | --- | --- | --- | --- | --- | --- |
| 120 | 0.0 | 11.925 | 0.99 | 1.00 | 1.00 | 1.00 | 1.00 | 0.00 | 0.00 | 0.00 | 0.00 |
| 160 | 9.7 | 11.944 | 0.99 | 1.00 | 1.00 | 1.00 | 0.99 | 0.00 | 0.00 | 0.00 | 0.00 |
| 200 | 19.3 | 11.942 | 0.99 | 1.00 | 1.00 | 1.00 | 0.99 | 0.00 | 0.00 | 0.00 | 0.00 |
| 240 | 31.2 | 11.954 | 0.98 | 1.00 | 1.00 | 1.00 | 0.99 | 0.00 | 0.00 | 0.00 | 0.00 |
| 280 | 42.0 | 11.966 | 0.98 | 1.00 | 0.99 | 1.00 | 0.99 | 0.00 | 0.00 | 0.00 | 0.00 |
| 320 | 52.6 | 11.982 | 0.98 | 1.00 | 0.99 | 1.00 | 0.99 | 0.00 | 0.00 | 0.00 | 0.00 |
| 360 | 64.9 | 12.010 | 0.98 | 0.99 | 0.99 | 1.00 | 0.98 | 0.00 | 0.00 | 0.00 | 0.00 |
| 400 | 75.2 | 12.023 | 0.97 | 0.99 | 0.99 | 0.99 | 0.98 | 0.00 | 0.00 | 0.00 | 0.00 |
| 440 | 83.9 | 12.012 | 0.97 | 0.99 | 0.99 | 1.00 | 0.98 | 0.00 | 0.00 | 0.00 | 0.00 |
| 480 | 92.8 | 12.005 | 0.97 | 1.00 | 0.99 | 1.00 | 0.98 | 0.00 | 0.00 | 0.00 | 0.00 |
| 520 | 106.5 | 12.039 | 0.96 | 1.00 | 0.99 | 1.00 | 0.97 | 0.00 | 0.00 | 0.00 | 0.00 |
| 560 | 118.3 | 12.057 | 0.96 | 0.99 | 0.99 | 1.00 | 0.97 | 0.00 | 0.00 | 0.00 | 0.00 |
| 600 | 126.4 | 12.063 | 0.95 | 0.99 | 0.99 | 1.00 | 0.97 | 0.00 | 0.00 | 0.00 | 0.00 |
| 640 | 140.3 | 12.079 | 0.95 | 0.99 | 0.98 | 0.99 | 0.97 | 0.00 | 0.00 | 0.00 | 0.00 |
| 680 | 153.3 | 12.081 | 0.94 | 1.00 | 0.98 | 0.99 | 0.96 | 0.00 | 0.00 | 0.00 | 0.00 |
| 720 | 161.0 | 12.071 | 0.91 | 1.00 | 0.98 | 1.00 | 0.94 | 0.02 | 0.02 | 0.01 | 0.02 |
| 760 | 172.4 | 12.097 | 0.88 | 0.98 | 0.97 | 0.99 | 0.92 | 0.07 | 0.07 | 0.03 | 0.07 |
| 800 | 182.2 | 12.088 | 0.88 | 0.98 | 0.97 | 1.00 | 0.92 | 0.02 | 0.02 | 0.01 | 0.02 |
| 840 | 189.9 | 12.141 | 0.87 | 0.98 | 0.97 | 0.99 | 0.91 | 0.04 | 0.03 | 0.02 | 0.04 |
| 880 | 205.4 | 12.206 | 0.86 | 0.98 | 0.96 | 0.98 | 0.90 | 0.05 | 0.04 | 0.03 | 0.05 |
| 920 | 223.8 | 12.129 | 0.86 | 0.99 | 0.97 | 0.99 | 0.91 | 0.04 | 0.03 | 0.02 | 0.04 |
| 960 | 229.1 | 12.156 | 0.86 | 0.98 | 0.97 | 0.99 | 0.91 | 0.01 | 0.01 | 0.00 | 0.01 |
| 1000 | 239.0 | 12.195 | 0.86 | 0.99 | 0.96 | 0.99 | 0.90 | 0.02 | 0.01 | 0.01 | 0.02 |
| 1040 | 244.0 | 12.174 | 0.87 | 0.99 | 0.97 | 0.99 | 0.91 | 0.05 | 0.04 | 0.02 | 0.04 |
| 1080 | 266.8 | 12.173 | 0.85 | 0.98 | 0.96 | 0.98 | 0.90 | 0.07 | 0.05 | 0.03 | 0.06 |
| 1120 | 283.9 | 12.225 | 0.85 | 0.98 | 0.97 | 0.99 | 0.90 | 0.02 | 0.01 | 0.01 | 0.01 |
| 1160 | 290.6 | 12.248 | 0.86 | 0.99 | 0.97 | 0.99 | 0.90 | 0.01 | 0.00 | 0.00 | 0.00 |
| 1200 | 299.9 | 12.261 | 0.85 | 0.98 | 0.96 | 0.98 | 0.90 | 0.01 | 0.01 | 0.01 | 0.01 |
| 1240 | 298.0 | 12.249 | 0.85 | 0.98 | 0.96 | 0.99 | 0.90 | 0.03 | 0.02 | 0.01 | 0.02 |
| 1280 | 324.2 | 12.211 | 0.84 | 0.98 | 0.95 | 0.98 | 0.89 | 0.04 | 0.04 | 0.02 | 0.04 |
| 1320 | 321.3 | 12.264 | 0.84 | 0.98 | 0.95 | 0.98 | 0.89 | 0.01 | 0.01 | 0.01 | 0.01 |
| 1360 | 338.9 | 12.289 | 0.84 | 0.98 | 0.95 | 0.97 | 0.89 | 0.02 | 0.01 | 0.01 | 0.02 |
| 1400 | 338.4 | 12.240 | 0.83 | 0.98 | 0.96 | 0.98 | 0.89 | 0.01 | 0.01 | 0.00 | 0.01 |
| 1440 | 363.1 | 12.305 | 0.83 | 0.98 | 0.95 | 0.98 | 0.88 | 0.01 | 0.00 | 0.00 | 0.00 |
| 1480 | 392.1 | 12.368 | 0.82 | 0.97 | 0.95 | 0.97 | 0.87 | 0.01 | 0.00 | 0.00 | 0.01 |
| 1520 | 395.6 | 12.429 | 0.83 | 0.97 | 0.94 | 0.96 | 0.88 | 0.01 | 0.01 | 0.00 | 0.01 |
| 1560 | 408.6 | 12.377 | 0.83 | 0.97 | 0.95 | 0.97 | 0.88 | 0.02 | 0.01 | 0.01 | 0.01 |
| 1600 | 416.8 | 12.426 | 0.82 | 0.97 | 0.95 | 0.97 | 0.87 | 0.01 | 0.01 | 0.01 | 0.01 |
| 1640 | 429.9 | 12.412 | 0.81 | 0.96 | 0.94 | 0.97 | 0.87 | 0.02 | 0.01 | 0.01 | 0.01 |
| 1680 | 434.3 | 12.463 | 0.80 | 0.97 | 0.94 | 0.97 | 0.86 | 0.01 | 0.00 | 0.01 | 0.01 |
| 1720 | 444.2 | 12.454 | 0.80 | 0.96 | 0.93 | 0.96 | 0.86 | 0.01 | 0.01 | 0.01 | 0.01 |
| 1760 | 459.2 | 12.490 | 0.80 | 0.96 | 0.94 | 0.96 | 0.86 | 0.01 | 0.01 | 0.01 | 0.01 |
| 1800 | 488.3 | 12.479 | 0.78 | 0.95 | 0.93 | 0.96 | 0.84 | 0.02 | 0.01 | 0.01 | 0.01 |
| 1840 | 495.1 | 12.542 | 0.78 | 0.95 | 0.93 | 0.95 | 0.84 | 0.01 | 0.01 | 0.01 | 0.01 |
| 1880 | 493.6 | 12.498 | 0.77 | 0.95 | 0.94 | 0.96 | 0.84 | 0.01 | 0.01 | 0.00 | 0.01 |
| 1920 | 522.6 | 12.586 | 0.76 | 0.94 | 0.92 | 0.94 | 0.83 | 0.01 | 0.01 | 0.01 | 0.01 |
| 1960 | 527.5 | 12.546 | 0.76 | 0.95 | 0.91 | 0.94 | 0.83 | 0.02 | 0.01 | 0.01 | 0.01 |
| 2000 | 538.7 | 12.626 | 0.77 | 0.95 | 0.92 | 0.96 | 0.84 | 0.01 | 0.01 | 0.01 | 0.01 |
| 2040 | 552.9 | 12.648 | 0.75 | 0.95 | 0.90 | 0.94 | 0.82 | 0.02 | 0.01 | 0.01 | 0.01 |
| 2080 | 542.7 | 12.594 | 0.77 | 0.95 | 0.92 | 0.94 | 0.83 | 0.02 | 0.01 | 0.01 | 0.01 |
| 2120 | 580.8 | 12.674 | 0.75 | 0.94 | 0.91 | 0.94 | 0.82 | 0.02 | 0.01 | 0.01 | 0.01 |
| 2160 | 579.9 | 12.626 | 0.74 | 0.94 | 0.91 | 0.94 | 0.81 | 0.02 | 0.01 | 0.01 | 0.01 |
| 2200 | 596.7 | 12.681 | 0.74 | 0.93 | 0.89 | 0.92 | 0.80 | 0.01 | 0.01 | 0.01 | 0.01 |
| 2240 | 608.0 | 12.696 | 0.72 | 0.92 | 0.90 | 0.93 | 0.80 | 0.05 | 0.01 | 0.01 | 0.01 |
| 2280 | 629.2 | 12.730 | 0.73 | 0.93 | 0.90 | 0.93 | 0.80 | 0.13 | 0.01 | 0.01 | 0.01 |
| 2320 | 631.7 | 12.781 | 0.74 | 0.93 | 0.90 | 0.93 | 0.81 | 0.04 | 0.01 | 0.01 | 0.01 |
| 2360 | 638.7 | 12.822 | 0.71 | 0.92 | 0.89 | 0.91 | 0.78 | 0.02 | 0.01 | 0.01 | 0.02 |
| 2400 | 666.4 | 12.875 | 0.69 | 0.91 | 0.89 | 0.91 | 0.77 | 0.03 | 0.02 | 0.01 | 0.02 |
| 2440 | 681.8 | 12.936 | 0.70 | 0.91 | 0.89 | 0.91 | 0.78 | 0.11 | 0.01 | 0.01 | 0.02 |
| 2480 | 677.0 | 12.760 | 0.71 | 0.92 | 0.89 | 0.91 | 0.78 | 0.26 | 0.02 | 0.01 | 0.02 |
| 2520 | 689.7 | 12.881 | 0.69 | 0.91 | 0.88 | 0.92 | 0.77 | 0.16 | 0.02 | 0.01 | 0.02 |
| 2560 | 715.1 | 12.934 | 0.67 | 0.90 | 0.87 | 0.90 | 0.75 | 0.16 | 0.01 | 0.01 | 0.02 |
| 2600 | 728.6 | 12.990 | 0.64 | 0.88 | 0.85 | 0.88 | 0.73 | 0.20 | 0.02 | 0.02 | 0.02 |
| 2640 | 748.4 | 12.952 | 0.65 | 0.89 | 0.87 | 0.89 | 0.74 | 0.25 | 0.02 | 0.02 | 0.02 |
| 2680 | 748.3 | 12.961 | 0.65 | 0.90 | 0.86 | 0.90 | 0.74 | 0.29 | 0.02 | 0.02 | 0.02 |
| 2720 | 782.3 | 13.024 | 0.63 | 0.88 | 0.84 | 0.89 | 0.72 | 0.18 | 0.02 | 0.02 | 0.02 |
| 2760 | 796.2 | 13.189 | 0.60 | 0.86 | 0.83 | 0.87 | 0.69 | 0.41 | 0.04 | 0.02 | 0.02 |
| 2800 | 841.6 | 13.251 | 0.53 | 0.83 | 0.79 | 0.85 | 0.64 | 1.38 | 0.05 | 0.04 | 0.03 |
| 2840 | 893.4 | 13.462 | 0.44 | 0.82 | 0.76 | 0.82 | 0.57 | 2.98 | 0.07 | 0.07 | 0.06 |
| 2880 | 973.4 | 13.960 | 0.21 | 0.56 | 0.56 | 0.63 | 0.35 | 4.99 | 0.61 | 0.39 | 0.31 |
| 2920 | 1061.0 | 14.904 | 0.01 | 0.08 | 0.14 | 0.16 | 0.05 | 10.31 | 5.27 | 3.82 | 4.24 |
| 2960 | 1093.9 | 14.882 | -0.01 | 0.01 | 0.01 | 0.05 | 0.00 | 15.20 | 8.78 | 10.16 | 9.08 |
| 3000 | 1120.5 | 15.564 | -0.01 | 0.01 | 0.01 | -0.01 | -0.01 | 17.80 | 14.89 | 14.18 | 10.55 |
| 3040 | 1134.2 | 15.576 | -0.01 | -0.01 | -0.01 | 0.00 | -0.01 | 16.56 | 15.37 | 11.78 | 10.66 |
| 3080 | 1169.7 | 15.725 | 0.01 | -0.02 | 0.03 | 0.01 | 0.01 | 20.05 | 14.29 | 11.88 | 12.98 |

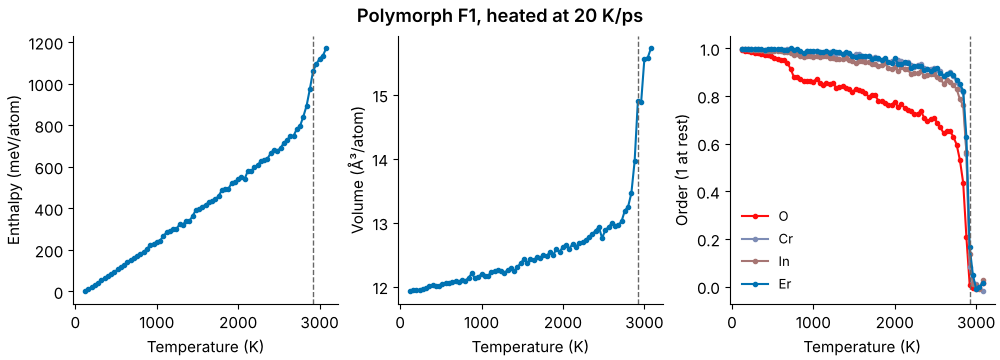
The enthalpy (from the first point), volume and each element's order as polymorph F1 is heated at 20 K/ps in the learned potential. The dashed line, at 2920 K, is where the order's mean over the atoms falls under 0.25 for good.

Heated at 20 K/ps, the crystal lost its order at about 2920 K and flowed from there. A perfect crystal with no surface superheats at this rate, so it would melt below where it flowed.

Another run, with the order's mean over the atoms, and the least move among the elements:

| T (K) | Enthalpy (meV/atom) | V (Å³/atom) | Mean order | Move |
| --- | --- | --- | --- | --- |
| 120 | 0.0 | 11.933 | 0.99 | 0.00 |
| 160 | 9.5 | 11.936 | 0.99 | 0.00 |
| 200 | 20.0 | 11.944 | 0.99 | 0.00 |
| 240 | 29.9 | 11.960 | 0.99 | 0.00 |
| 280 | 39.4 | 11.968 | 0.99 | 0.00 |
| 320 | 50.7 | 11.979 | 0.98 | 0.00 |
| 360 | 62.3 | 11.986 | 0.98 | 0.00 |
| 400 | 72.1 | 11.988 | 0.98 | 0.00 |
| 440 | 84.0 | 12.006 | 0.98 | 0.00 |
| 480 | 93.0 | 12.002 | 0.97 | 0.00 |
| 520 | 103.9 | 12.035 | 0.97 | 0.00 |
| 560 | 116.9 | 12.036 | 0.97 | 0.00 |
| 600 | 134.7 | 12.059 | 0.97 | 0.00 |
| 640 | 146.4 | 12.050 | 0.93 | 0.03 |
| 680 | 153.5 | 12.092 | 0.91 | 0.04 |
| 720 | 167.0 | 12.120 | 0.91 | 0.00 |
| 760 | 174.4 | 12.132 | 0.91 | 0.00 |
| 800 | 187.0 | 12.110 | 0.92 | 0.00 |
| 840 | 201.1 | 12.147 | 0.91 | 0.00 |
| 880 | 214.6 | 12.174 | 0.91 | 0.01 |
| 920 | 223.6 | 12.133 | 0.90 | 0.05 |
| 960 | 235.7 | 12.174 | 0.91 | 0.01 |
| 1000 | 245.1 | 12.213 | 0.91 | 0.04 |
| 1040 | 244.9 | 12.161 | 0.91 | 0.02 |
| 1080 | 254.6 | 12.187 | 0.90 | 0.04 |
| 1120 | 275.9 | 12.213 | 0.91 | 0.01 |
| 1160 | 285.8 | 12.223 | 0.90 | 0.01 |
| 1200 | 291.1 | 12.221 | 0.90 | 0.01 |
| 1240 | 310.1 | 12.235 | 0.90 | 0.00 |
| 1280 | 327.0 | 12.294 | 0.90 | 0.01 |
| 1320 | 332.1 | 12.276 | 0.89 | 0.01 |
| 1360 | 342.2 | 12.315 | 0.89 | 0.00 |
| 1400 | 359.7 | 12.303 | 0.87 | 0.02 |
| 1440 | 376.2 | 12.377 | 0.88 | 0.00 |
| 1480 | 378.0 | 12.379 | 0.87 | 0.01 |
| 1520 | 388.3 | 12.352 | 0.87 | 0.00 |
| 1560 | 404.6 | 12.386 | 0.88 | 0.01 |
| 1600 | 412.9 | 12.388 | 0.87 | 0.01 |
| 1640 | 439.2 | 12.436 | 0.86 | 0.00 |
| 1680 | 436.2 | 12.498 | 0.86 | 0.01 |
| 1720 | 461.0 | 12.493 | 0.85 | 0.00 |
| 1760 | 463.9 | 12.466 | 0.86 | 0.01 |
| 1800 | 467.2 | 12.453 | 0.85 | 0.01 |
| 1840 | 475.5 | 12.482 | 0.85 | 0.00 |
| 1880 | 489.9 | 12.458 | 0.84 | 0.01 |
| 1920 | 506.4 | 12.504 | 0.84 | 0.01 |
| 1960 | 516.0 | 12.570 | 0.83 | 0.01 |
| 2000 | 522.3 | 12.608 | 0.84 | 0.00 |
| 2040 | 558.6 | 12.672 | 0.83 | 0.00 |
| 2080 | 553.7 | 12.622 | 0.83 | 0.01 |
| 2120 | 566.5 | 12.601 | 0.82 | 0.01 |
| 2160 | 587.3 | 12.659 | 0.79 | 0.01 |
| 2200 | 593.7 | 12.730 | 0.81 | 0.01 |
| 2240 | 603.7 | 12.705 | 0.81 | 0.01 |
| 2280 | 622.2 | 12.777 | 0.80 | 0.01 |
| 2320 | 655.1 | 12.816 | 0.79 | 0.01 |
| 2360 | 647.9 | 12.778 | 0.79 | 0.01 |
| 2400 | 669.6 | 12.825 | 0.77 | 0.01 |
| 2440 | 654.2 | 12.798 | 0.79 | 0.01 |
| 2480 | 674.5 | 12.863 | 0.75 | 0.01 |
| 2520 | 682.6 | 12.839 | 0.77 | 0.01 |
| 2560 | 718.1 | 12.953 | 0.75 | 0.02 |
| 2600 | 738.8 | 12.951 | 0.75 | 0.01 |
| 2640 | 772.7 | 13.135 | 0.70 | 0.03 |
| 2680 | 752.4 | 13.023 | 0.72 | 0.02 |
| 2720 | 790.7 | 13.073 | 0.69 | 0.03 |
| 2760 | 837.5 | 13.211 | 0.65 | 0.03 |
| 2800 | 832.6 | 13.224 | 0.62 | 0.05 |
| 2840 | 895.0 | 13.476 | 0.48 | 0.16 |
| 2880 | 981.5 | 14.109 | 0.30 | 0.62 |
| 2920 | 1043.0 | 14.793 | 0.04 | 4.19 |
| 2960 | 1087.2 | 15.222 | 0.01 | 7.93 |
| 3000 | 1140.2 | 15.499 | -0.01 | 10.12 |
| 3040 | 1135.3 | 15.454 | 0.00 | 12.83 |
| 3080 | 1171.7 | 16.052 | 0.01 | 12.94 |

Another run, with the order's mean over the atoms, and the least move among the elements:

| T (K) | Enthalpy (meV/atom) | V (Å³/atom) | Mean order | Move |
| --- | --- | --- | --- | --- |
| 120 | 0.0 | 11.935 | 0.99 | 0.00 |
| 160 | 9.4 | 11.941 | 0.99 | 0.00 |
| 200 | 19.9 | 11.960 | 0.99 | 0.00 |
| 240 | 31.5 | 11.959 | 0.99 | 0.00 |
| 280 | 42.5 | 11.970 | 0.98 | 0.00 |
| 320 | 52.5 | 11.992 | 0.98 | 0.00 |
| 360 | 61.9 | 11.971 | 0.98 | 0.00 |
| 400 | 70.7 | 11.990 | 0.98 | 0.00 |
| 440 | 88.1 | 12.034 | 0.98 | 0.00 |
| 480 | 97.3 | 12.042 | 0.98 | 0.00 |
| 520 | 109.4 | 12.026 | 0.97 | 0.00 |
| 560 | 116.3 | 12.044 | 0.97 | 0.00 |
| 600 | 126.3 | 12.046 | 0.97 | 0.00 |
| 640 | 139.8 | 12.034 | 0.96 | 0.00 |
| 680 | 148.7 | 12.093 | 0.96 | 0.00 |
| 720 | 163.4 | 12.107 | 0.96 | 0.00 |
| 760 | 178.3 | 12.081 | 0.94 | 0.00 |
| 800 | 191.5 | 12.088 | 0.91 | 0.02 |
| 840 | 198.1 | 12.146 | 0.91 | 0.03 |
| 880 | 203.3 | 12.163 | 0.91 | 0.01 |
| 920 | 221.8 | 12.134 | 0.91 | 0.00 |
| 960 | 231.5 | 12.149 | 0.91 | 0.04 |
| 1000 | 240.0 | 12.151 | 0.91 | 0.01 |
| 1040 | 253.2 | 12.205 | 0.90 | 0.00 |
| 1080 | 263.2 | 12.147 | 0.91 | 0.01 |
| 1120 | 275.4 | 12.198 | 0.91 | 0.01 |
| 1160 | 285.5 | 12.215 | 0.90 | 0.00 |
| 1200 | 303.3 | 12.229 | 0.89 | 0.01 |
| 1240 | 297.8 | 12.211 | 0.90 | 0.01 |
| 1280 | 317.8 | 12.251 | 0.90 | 0.00 |
| 1320 | 329.9 | 12.272 | 0.89 | 0.01 |
| 1360 | 340.2 | 12.311 | 0.89 | 0.00 |
| 1400 | 362.8 | 12.307 | 0.88 | 0.01 |
| 1440 | 360.6 | 12.331 | 0.87 | 0.01 |
| 1480 | 377.4 | 12.347 | 0.88 | 0.00 |
| 1520 | 396.5 | 12.336 | 0.87 | 0.01 |
| 1560 | 409.6 | 12.442 | 0.87 | 0.00 |
| 1600 | 420.0 | 12.417 | 0.87 | 0.01 |
| 1640 | 421.3 | 12.416 | 0.87 | 0.00 |
| 1680 | 438.0 | 12.402 | 0.87 | 0.01 |
| 1720 | 451.8 | 12.456 | 0.86 | 0.01 |
| 1760 | 469.0 | 12.514 | 0.85 | 0.00 |
| 1800 | 464.0 | 12.475 | 0.85 | 0.01 |
| 1840 | 476.2 | 12.457 | 0.86 | 0.01 |
| 1880 | 487.4 | 12.479 | 0.85 | 0.00 |
| 1920 | 506.3 | 12.555 | 0.84 | 0.01 |
| 1960 | 534.3 | 12.632 | 0.82 | 0.00 |
| 2000 | 521.9 | 12.483 | 0.83 | 0.00 |
| 2040 | 561.5 | 12.695 | 0.82 | 0.01 |
| 2080 | 567.3 | 12.598 | 0.83 | 0.00 |
| 2120 | 576.8 | 12.625 | 0.82 | 0.01 |
| 2160 | 620.5 | 12.714 | 0.81 | 0.01 |
| 2200 | 606.2 | 12.751 | 0.80 | 0.01 |
| 2240 | 609.2 | 12.674 | 0.80 | 0.01 |
| 2280 | 624.2 | 12.739 | 0.79 | 0.01 |
| 2320 | 629.9 | 12.774 | 0.79 | 0.01 |
| 2360 | 624.4 | 12.730 | 0.80 | 0.01 |
| 2400 | 634.0 | 12.766 | 0.79 | 0.01 |
| 2440 | 681.0 | 12.850 | 0.77 | 0.01 |
| 2480 | 718.6 | 12.987 | 0.74 | 0.02 |
| 2520 | 712.1 | 13.021 | 0.74 | 0.02 |
| 2560 | 727.3 | 12.916 | 0.74 | 0.02 |
| 2600 | 760.4 | 13.007 | 0.73 | 0.02 |
| 2640 | 753.6 | 13.075 | 0.74 | 0.03 |
| 2680 | 772.9 | 13.049 | 0.72 | 0.03 |
| 2720 | 795.3 | 13.060 | 0.72 | 0.02 |
| 2760 | 814.4 | 13.195 | 0.66 | 0.03 |
| 2800 | 868.2 | 13.435 | 0.64 | 0.04 |
| 2840 | 903.1 | 13.484 | 0.58 | 0.12 |
| 2880 | 940.4 | 13.735 | 0.42 | 0.27 |
| 2920 | 1044.3 | 14.683 | 0.14 | 2.60 |
| 2960 | 1121.7 | 15.628 | 0.02 | 7.12 |
| 3000 | 1145.2 | 16.296 | 0.01 | 12.11 |
| 3040 | 1155.0 | 15.990 | 0.01 | 12.26 |
| 3080 | 1127.5 | 15.668 | 0.00 | 13.80 |
| 3120 | 1127.8 | 15.352 | 0.00 | 9.44 |

Read in the same way, the runs give:

| Run | Order lost (K) | Flows (K) |
| --- | --- | --- |
| 1 | 2920 | 2920 |
| 2 | 2920 | 2920 |
| 3 | 2920 | 2920 |

Over 3 independent heating runs the order was lost at 2920 ± 20 K. That error is the runs' scatter, and leaves out the potential's own. It is the standard error of the mean, or half the step between rows if that is larger.

### The crystal beside its own melt

A second copy of the box was melted, and cooled to 2040 K. That melt and the crystal were each followed there for 8 ps at zero pressure. The enthalpy is from the crystal at rest. Errors are from five blocks, and are doubled, since blocks so short are correlated.

|  | Enthalpy (meV/atom) | V (Å³/atom) |
| --- | --- | --- |
| Crystal | 575.0 ± 14.6 | 12.638 ± 0.036 |
| Melt | 769.5 ± 13.6 | 13.966 ± 0.058 |

So the heat of melting at that temperature is 769.5 − 575.0 = 194 ± 20 meV per atom, and the volume changes by 13.966/12.638 − 1 = 11%. A melt that is thick at that temperature may not have had time to settle, which those errors leave out.

A surface takes away the barrier to melting, so such a melt was stacked on a slab of the crystal 31.8 Å thick, cut across the b axis where that leaves the least dipole. That gave 1152 atoms, 50.3 Å long, with two interfaces of 306 Å². Copies settled for 4 ps at each temperature and then ran for 40 ps at zero pressure. Melting takes up heat and freezing gives it out, so the enthalpy shows which side grows. The table has it in meV per atom, from the mean of each run's first three values.

| Time (ps) | 1640 K | 1840 K | 2040 K | 2250 K | 2450 K | 2660 K |
| --- | --- | --- | --- | --- | --- | --- |
| 1 | 9.9 | 5.0 | -8.4 | 5.3 | -5.1 | -16.7 |
| 3 | -1.7 | -0.6 | 3.3 | -11.8 | -1.4 | 1.1 |
| 5 | -8.3 | -4.4 | 5.0 | 6.5 | 6.5 | 15.6 |
| 7 | -2.4 | 0.7 | 7.0 | 13.3 | 7.4 | 24.0 |
| 9 | -8.6 | -10.5 | 5.1 | 0.8 | 26.0 | 56.2 |
| 11 | -16.2 | -14.2 | -5.7 | 19.0 | 24.4 | 42.4 |
| 13 | -14.3 | -21.3 | -2.2 | 15.1 | 32.0 | 37.0 |
| 15 | -15.7 | -18.6 | -2.9 | 3.7 | 49.9 | 37.0 |
| 17 | -20.3 | -16.8 | -8.0 | 26.9 | 53.2 | 31.1 |
| 19 | -14.6 | -22.8 | -18.7 | 30.6 | 44.6 | 53.4 |
| 21 | -11.5 | -22.7 | -15.0 | 33.5 | 80.8 | 44.5 |
| 23 | -11.9 | -12.1 | -14.2 | 34.0 | 86.6 | 40.3 |
| 25 | -20.2 | -20.9 | -16.4 | 42.3 | 103.7 | 38.3 |
| 27 | -12.4 | -28.8 | -23.9 | 38.3 | 122.9 | 43.9 |
| 29 | -20.2 | -22.9 | -14.7 | 47.3 | 118.9 | 38.1 |
| 31 | -15.8 | -26.9 | -13.6 | 41.1 | 111.7 | 23.9 |
| 33 | -11.7 | -26.5 | -11.8 | 53.3 | 125.7 | 31.2 |
| 35 | -17.1 | -14.4 | -8.0 | 60.3 | 93.5 | 32.9 |
| 37 | -11.5 | -16.3 | -15.1 | 51.3 | 92.5 | 18.5 |
| 39 | -14.0 | -30.7 | -7.5 | 39.0 | 109.0 | 32.3 |

The mean of the last three values, over the heat of melting of 194 meV per atom, is the run's rise, which is about the share of the box that melted between those times. It misses what melted sooner, so it can be small in a hot run whose slab has gone. Its error is from the scatter between successive values, taken 1.6 times since they are correlated. The table also gives the share of each element's atoms in the slab that ended within 1.5 Å of where they began, and the share of the melt's atoms within 0.7 Å of the crystal's lattice, carried on beyond its faces, at the start and at the end. A run melts if its rise is over 6% and over twice its error. If instead no element kept 30% of its places, its slab counts as gone, by melting while it settled, provided that a colder run melted. Otherwise it has only left its places, as sliding would do too. It grows if half the melt ends on the lattice, or if the enthalpy fell by 6% and the share on the lattice rose by 10 points, since a cold melt also gives out heat by relaxing.

| T (K) | Rise (%) | O kept (%) | Cr kept (%) | In kept (%) | Er kept (%) | Melt on the lattice (%) | Verdict |
| --- | --- | --- | --- | --- | --- | --- | --- |
| 1640 | -7 ± 3 | 96 | 100 | 99 | 100 | 11 to 12 | steady |
| 1840 | -11 ± 3 | 88 | 100 | 98 | 98 | 6 to 17 | grows |
| 2040 | -5 ± 3 | 81 | 95 | 96 | 97 | 5 to 12 | steady |
| 2250 | 26 ± 5 | 39 | 64 | 71 | 74 | 7 to 8 | melts |
| 2450 | 51 ± 7 | 1 | 2 | 0 | 6 | 8 to 4 | melts |
| 2660 | 14 ± 6 | 0 | 0 | 1 | 0 | 2 to 6 | melts |

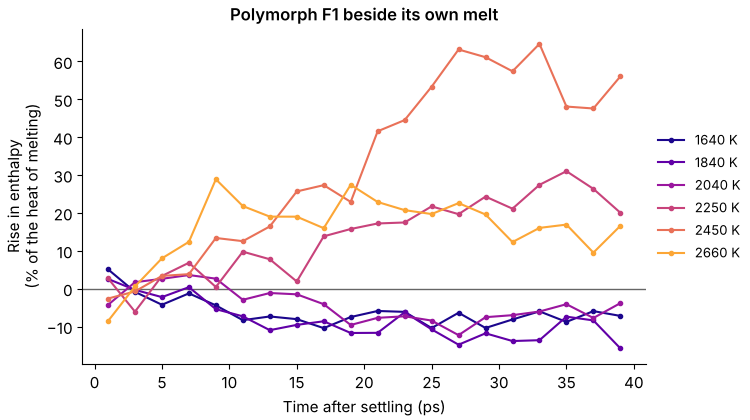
The enthalpy of a box of polymorph F1 and its melt against time, at 6 temperatures, from each run's start and as a share of the heat of melting. A rising line is melting, and a falling one is growth or a relaxing melt. A level line is a slab that neither melts nor grows, or one that has already gone.

Beside its own melt it grew at 1840 K and melted from 2250 K, so the potential's melting point lies between the two. A complex crystal grows far more slowly than it melts, and a slab this thin can melt a little below the bulk. This is melting to a liquid of the same composition, and a real sample may first split into other compounds, which takes longer than any of these runs.

### Runs at fixed temperatures

Independent runs began from the crystal at rest. Each settled for 10 ps and was measured for 20 ps at zero pressure, and then ran for 20 ps in its mean cell with a weak thermostat, so that the vibrations are undisturbed. The temperatures were chosen from the runs above. The enthalpy is measured from the crystal at rest, and errors are from five blocks.

| T set (K) | T found (K) | Enthalpy (meV/atom) | V (Å³/atom) | a (Å) | b (Å) | c (Å) | α (°) | β (°) | γ (°) |
| --- | --- | --- | --- | --- | --- | --- | --- | --- | --- |
| 300 | 304 | 79.5 ± 0.7 | 11.982 ± 0.005 | 5.904 ± 0.001 | 7.672 ± 0.005 | 8.465 ± 0.004 | 89.96 ± 0.01 | 90.00 ± 0.05 | 89.94 ± 0.03 |
| 750 | 740 | 200.8 ± 1.2 | 12.097 ± 0.007 | 5.918 ± 0.003 | 7.678 ± 0.007 | 8.520 ± 0.003 | 90.04 ± 0.13 | 89.99 ± 0.11 | 89.94 ± 0.04 |
| 1200 | 1216 | 334.2 ± 2.5 | 12.226 ± 0.009 | 5.956 ± 0.006 | 7.653 ± 0.007 | 8.584 ± 0.008 | 89.77 ± 0.09 | 89.97 ± 0.06 | 90.01 ± 0.10 |
| 1625 | 1648 | 459.0 ± 5.0 | 12.414 ± 0.009 | 5.979 ± 0.005 | 7.723 ± 0.011 | 8.605 ± 0.006 | 90.23 ± 0.11 | 90.08 ± 0.09 | 90.11 ± 0.04 |
| 2075 | 2071 | 587.5 ± 9.3 | 12.629 ± 0.030 | 6.017 ± 0.007 | 7.813 ± 0.018 | 8.598 ± 0.012 | 89.85 ± 0.12 | 90.03 ± 0.08 | 89.79 ± 0.11 |

A run that is still changing shows a drift. These are successive tenths of each measured stretch, as the enthalpy in meV per atom and V in Å³ per atom.

| Tenth | 300 K | 750 K | 1200 K | 1625 K | 2075 K |
| --- | --- | --- | --- | --- | --- |
| 1 | 81.2, 11.995 | 201.1, 12.096 | 333.3, 12.246 | 446.1, 12.398 | 639.8, 12.786 |
| 2 | 80.0, 11.985 | 204.3, 12.111 | 333.2, 12.233 | 448.6, 12.435 | 606.6, 12.674 |
| 3 | 77.4, 11.976 | 203.3, 12.093 | 325.9, 12.182 | 459.6, 12.373 | 596.3, 12.627 |
| 4 | 81.6, 12.009 | 204.6, 12.138 | 333.0, 12.221 | 460.9, 12.437 | 576.1, 12.563 |
| 5 | 82.0, 11.972 | 201.0, 12.095 | 337.3, 12.217 | 467.6, 12.438 | 569.2, 12.612 |
| 6 | 80.5, 11.992 | 196.1, 12.061 | 335.4, 12.202 | 462.0, 12.425 | 572.5, 12.500 |
| 7 | 76.7, 11.980 | 205.1, 12.100 | 326.2, 12.209 | 439.0, 12.396 | 573.0, 12.612 |
| 8 | 79.1, 11.983 | 197.6, 12.112 | 332.2, 12.249 | 458.5, 12.370 | 580.9, 12.598 |
| 9 | 78.1, 11.968 | 198.1, 12.103 | 345.8, 12.281 | 467.1, 12.463 | 596.2, 12.717 |
| 10 | 78.0, 11.962 | 196.7, 12.065 | 340.1, 12.222 | 480.5, 12.402 | 564.8, 12.601 |

Straight lines were put through the runs at 300 and 750 K. They take the two coldest runs, and further ones for as long as the framework stands, no element diffuses and the relaxed frame stays within 3 meV per atom of the coldest's (below). A line's slope is Σ (T − T̄) y / Σ (T − T̄)², where T is the temperature found and Σ (T − T̄)² = 95048 K². With y = ln V, the volume's expansion is 2.085/95048 = 22 ± 2 × 10⁻⁶/K. The same for a, b and c gives 6 ± 1, 2 ± 2 and 15 ± 1 × 10⁻⁶/K. With y the enthalpy in meV, the heat capacity is 26450/95048 = 0.2783 meV/K per atom, or 3.23 ± 0.04 k. The errors are from the blocks' errors, or from the points' scatter about the line where that is larger. These are means over that range with classical nuclei, and a classical harmonic crystal has exactly 3 k. Here the frame from 750 K relaxes to 3.9 meV per atom above that from 300 K, so the slopes need not be those of the undisturbed crystal at 300 K.

### Whether it survives

The last frame of each run was relaxed at 0 K, cell and all. A crystal that only vibrated returns to its starting energy, one that gathered defects ends above it, and an end below it is a lower structure or distortion that this box can hold. The framework counts as standing if the order's mean over the atoms is over 0.2 and some element's is over 0.3.

| T (K) | O order | Cr order | In order | Er order | Mean order | Relaxed energy (meV/atom) | Relaxed V (Å³/atom) | Atoms off their sites |
| --- | --- | --- | --- | --- | --- | --- | --- | --- |
| 300 | 0.98 | 1.00 | 0.99 | 1.00 | 0.98 | 0.0 | 11.904 | 0 |
| 750 | 0.88 | 0.99 | 0.97 | 0.99 | 0.92 | 3.9 | 11.925 | 0 |
| 1200 | 0.84 | 0.98 | 0.96 | 0.99 | 0.89 | 3.3 | 11.929 | 3 O, 3 Cr, 5 Er |
| 1625 | 0.81 | 0.97 | 0.94 | 0.97 | 0.87 | 4.9 | 11.899 | 1 O, 1 Er |
| 2075 | 0.76 | 0.94 | 0.92 | 0.94 | 0.83 | 4.0 | 11.927 | 3 O, 2 Cr, 5 Er |

The framework stood for 50 ps at 300, 750, 1200, 1625 and 2075 K. Relaxed at 0 K, the last frame from 300 K returned to the starting structure. That from 1625 K ended 4.9 meV per atom above the starting structure, with 2 atoms more than 0.7 Å from any starting site of their element, and 750, 1200 and 2075 K gave a higher state too. No element's own diffusion was resolved while the framework stood.

### Thermal motion

The atoms' paths were followed over the last 40 ps of each run.

The mean squared displacement of O, in Å²:

| Time (ps) | 300 K | 750 K | 1200 K | 1625 K | 2075 K |
| --- | --- | --- | --- | --- | --- |
| 0.05 | 0.030 | 0.081 | 0.141 | 0.202 | 0.265 |
| 0.10 | 0.035 | 0.100 | 0.175 | 0.253 | 0.341 |
| 0.15 | 0.037 | 0.111 | 0.199 | 0.288 | 0.388 |
| 0.25 | 0.039 | 0.122 | 0.217 | 0.308 | 0.418 |
| 0.45 | 0.030 | 0.115 | 0.208 | 0.301 | 0.416 |
| 0.75 | 0.034 | 0.117 | 0.221 | 0.299 | 0.405 |
| 1.35 | 0.034 | 0.120 | 0.220 | 0.291 | 0.401 |
| 2.30 | 0.031 | 0.122 | 0.222 | 0.302 | 0.405 |
| 4.00 | 0.032 | 0.125 | 0.221 | 0.302 | 0.416 |
| 6.00 | 0.033 | 0.130 | 0.220 | 0.307 | 0.427 |
| 8.00 | 0.033 | 0.135 | 0.218 | 0.309 | 0.441 |
| 10.00 | 0.032 | 0.142 | 0.215 | 0.307 | 0.432 |
| 12.00 | 0.035 | 0.156 | 0.220 | 0.304 | 0.451 |
| 14.00 | 0.033 | 0.169 | 0.209 | 0.302 | 0.454 |
| 16.00 | 0.033 | 0.173 | 0.216 | 0.294 | 0.447 |

The mean squared displacement of Cr, in Å²:

| Time (ps) | 300 K | 750 K | 1200 K | 1625 K | 2075 K |
| --- | --- | --- | --- | --- | --- |
| 0.05 | 0.017 | 0.044 | 0.074 | 0.103 | 0.133 |
| 0.10 | 0.022 | 0.060 | 0.104 | 0.150 | 0.204 |
| 0.15 | 0.025 | 0.068 | 0.116 | 0.168 | 0.232 |
| 0.25 | 0.024 | 0.076 | 0.135 | 0.193 | 0.263 |
| 0.45 | 0.019 | 0.071 | 0.127 | 0.181 | 0.249 |
| 0.75 | 0.021 | 0.073 | 0.136 | 0.177 | 0.237 |
| 1.35 | 0.021 | 0.076 | 0.134 | 0.170 | 0.232 |
| 2.30 | 0.019 | 0.076 | 0.138 | 0.179 | 0.236 |
| 4.00 | 0.020 | 0.079 | 0.141 | 0.176 | 0.233 |
| 6.00 | 0.020 | 0.085 | 0.132 | 0.181 | 0.232 |
| 8.00 | 0.022 | 0.089 | 0.137 | 0.180 | 0.241 |
| 10.00 | 0.019 | 0.096 | 0.131 | 0.179 | 0.240 |
| 12.00 | 0.021 | 0.109 | 0.134 | 0.180 | 0.234 |
| 14.00 | 0.022 | 0.121 | 0.128 | 0.174 | 0.242 |
| 16.00 | 0.021 | 0.121 | 0.131 | 0.182 | 0.234 |

The mean squared displacement of In, in Å²:

| Time (ps) | 300 K | 750 K | 1200 K | 1625 K | 2075 K |
| --- | --- | --- | --- | --- | --- |
| 0.05 | 0.013 | 0.032 | 0.053 | 0.071 | 0.091 |
| 0.10 | 0.029 | 0.075 | 0.129 | 0.179 | 0.237 |
| 0.15 | 0.031 | 0.085 | 0.155 | 0.223 | 0.309 |
| 0.25 | 0.023 | 0.066 | 0.129 | 0.192 | 0.285 |
| 0.45 | 0.020 | 0.066 | 0.125 | 0.184 | 0.258 |
| 0.75 | 0.021 | 0.068 | 0.131 | 0.181 | 0.254 |
| 1.35 | 0.025 | 0.069 | 0.125 | 0.170 | 0.245 |
| 2.30 | 0.021 | 0.070 | 0.130 | 0.180 | 0.252 |
| 4.00 | 0.021 | 0.072 | 0.129 | 0.180 | 0.252 |
| 6.00 | 0.021 | 0.073 | 0.128 | 0.187 | 0.245 |
| 8.00 | 0.022 | 0.077 | 0.125 | 0.175 | 0.251 |
| 10.00 | 0.021 | 0.082 | 0.131 | 0.180 | 0.237 |
| 12.00 | 0.023 | 0.091 | 0.127 | 0.177 | 0.255 |
| 14.00 | 0.022 | 0.098 | 0.124 | 0.175 | 0.245 |
| 16.00 | 0.023 | 0.095 | 0.120 | 0.178 | 0.254 |

The mean squared displacement of Er, in Å²:

| Time (ps) | 300 K | 750 K | 1200 K | 1625 K | 2075 K |
| --- | --- | --- | --- | --- | --- |
| 0.05 | 0.010 | 0.025 | 0.040 | 0.055 | 0.069 |
| 0.10 | 0.028 | 0.070 | 0.117 | 0.161 | 0.207 |
| 0.15 | 0.038 | 0.102 | 0.174 | 0.244 | 0.321 |
| 0.25 | 0.033 | 0.102 | 0.185 | 0.266 | 0.366 |
| 0.45 | 0.023 | 0.087 | 0.150 | 0.207 | 0.279 |
| 0.75 | 0.028 | 0.087 | 0.159 | 0.211 | 0.282 |
| 1.35 | 0.028 | 0.090 | 0.159 | 0.205 | 0.281 |
| 2.30 | 0.024 | 0.094 | 0.167 | 0.219 | 0.284 |
| 4.00 | 0.025 | 0.097 | 0.163 | 0.219 | 0.289 |
| 6.00 | 0.024 | 0.100 | 0.163 | 0.222 | 0.289 |
| 8.00 | 0.026 | 0.109 | 0.163 | 0.217 | 0.307 |
| 10.00 | 0.023 | 0.111 | 0.163 | 0.219 | 0.287 |
| 12.00 | 0.027 | 0.128 | 0.169 | 0.230 | 0.289 |
| 14.00 | 0.026 | 0.145 | 0.155 | 0.226 | 0.282 |
| 16.00 | 0.025 | 0.142 | 0.158 | 0.216 | 0.294 |

U is the variance of an atom's position along one direction, for the atoms that kept to one site, with their mean position over each picosecond within 1 Å of it, and B = 8π²U is the thermal factor that diffraction would measure. Their errors are from the scatter among copies of one site, and from how far the run was off its temperature, and are doubled, since the copies don't move independently. The counts and the furthest move compare an atom's mean position in the last picosecond with that in the first, so they leave out vibration and fast turning. D is a sixth of the slope of the mean squared displacement, between a tenth and four tenths of the run. It is resolved if it's over three times its error, from resampling the atoms, and ten atoms went beyond 2 Å, or if it's over twice its error and five went beyond 6 Å. The element then diffuses if two went beyond 6 Å, and otherwise D is an upper limit. Short of that, it changes place if any atom went beyond 2 Å, and strays if over a quarter of its atoms didn't keep to one site. Otherwise it vibrates, off its site if half its atoms ended over 0.5 Å from any.

| T (K) | Element | Atoms | Kept one site | Median from a site (Å) | U (Å²) | B (Å²) | Over 2 Å | Over 6 Å | Furthest (Å) | D (cm²/s) | Verdict |
| --- | --- | --- | --- | --- | --- | --- | --- | --- | --- | --- | --- |
| 300 | O | 240 | 240 | 0.02 | 0.0055 ± 0.0001 | 0.43 ± 0.01 | 0 | 0 | 0.1 | not resolved | vibrates |
| 300 | Cr | 48 | 48 | 0.01 | 0.0034 ± 0.0001 | 0.27 ± 0.01 | 0 | 0 | 0.0 | not resolved | vibrates |
| 300 | In | 48 | 48 | 0.01 | 0.0036 ± 0.0001 | 0.29 ± 0.01 | 0 | 0 | 0.0 | not resolved | vibrates |
| 300 | Er | 48 | 48 | 0.02 | 0.0042 ± 0.0001 | 0.34 ± 0.01 | 0 | 0 | 0.0 | not resolved | vibrates |
| 750 | O | 240 | 240 | 0.17 | 0.0255 ± 0.0010 | 2.01 ± 0.08 | 0 | 0 | 0.4 | not resolved | vibrates |
| 750 | Cr | 48 | 48 | 0.20 | 0.0172 ± 0.0014 | 1.36 ± 0.11 | 0 | 0 | 0.2 | not resolved | vibrates |
| 750 | In | 48 | 48 | 0.09 | 0.0145 ± 0.0009 | 1.14 ± 0.07 | 0 | 0 | 0.2 | not resolved | vibrates |
| 750 | Er | 48 | 48 | 0.19 | 0.0205 ± 0.0016 | 1.62 ± 0.12 | 0 | 0 | 0.3 | not resolved | vibrates |
| 1200 | O | 240 | 240 | 0.22 | 0.0365 ± 0.0010 | 2.88 ± 0.08 | 0 | 0 | 0.5 | not resolved | vibrates |
| 1200 | Cr | 48 | 48 | 0.25 | 0.0224 ± 0.0006 | 1.77 ± 0.05 | 0 | 0 | 0.4 | not resolved | vibrates |
| 1200 | In | 48 | 48 | 0.14 | 0.0213 ± 0.0006 | 1.68 ± 0.05 | 0 | 0 | 0.3 | not resolved | vibrates |
| 1200 | Er | 48 | 48 | 0.24 | 0.0271 ± 0.0008 | 2.14 ± 0.07 | 0 | 0 | 0.4 | not resolved | vibrates |
| 1625 | O | 240 | 240 | 0.26 | 0.0496 ± 0.0015 | 3.92 ± 0.11 | 0 | 0 | 0.3 | not resolved | vibrates |
| 1625 | Cr | 48 | 48 | 0.29 | 0.0294 ± 0.0009 | 2.32 ± 0.07 | 0 | 0 | 0.2 | not resolved | vibrates |
| 1625 | In | 48 | 48 | 0.16 | 0.0296 ± 0.0010 | 2.33 ± 0.08 | 0 | 0 | 0.2 | not resolved | vibrates |
| 1625 | Er | 48 | 48 | 0.29 | 0.0358 ± 0.0011 | 2.83 ± 0.09 | 0 | 0 | 0.3 | not resolved | vibrates |
| 2075 | O | 240 | 236 | 0.22 | 0.0671 ± 0.0007 | 5.30 ± 0.05 | 4 | 0 | 3.0 | not resolved | changes place |
| 2075 | Cr | 48 | 48 | 0.24 | 0.0398 ± 0.0005 | 3.14 ± 0.04 | 0 | 0 | 0.2 | not resolved | vibrates |
| 2075 | In | 48 | 48 | 0.13 | 0.0417 ± 0.0007 | 3.29 ± 0.06 | 0 | 0 | 0.3 | not resolved | vibrates |
| 2075 | Er | 48 | 48 | 0.25 | 0.0479 ± 0.0008 | 3.78 ± 0.07 | 0 | 0 | 0.3 | not resolved | vibrates |

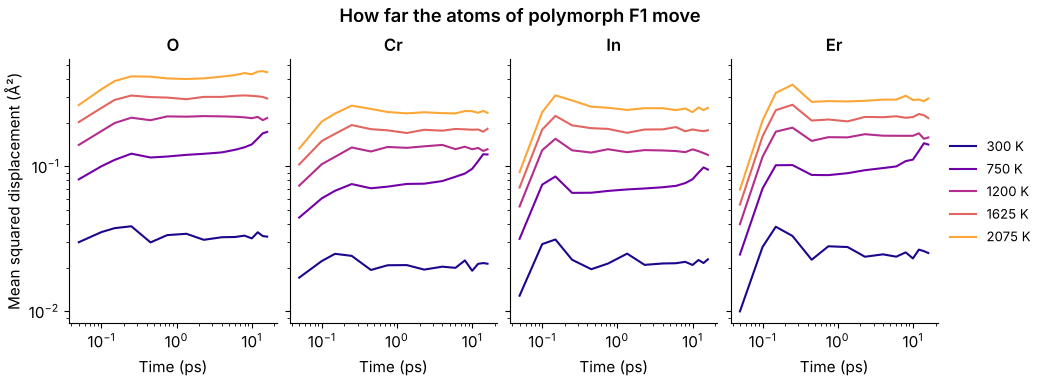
Each element's mean squared displacement against time in polymorph F1, with no defects put in. A level line is bounded motion, such as vibration or a group's turning, and one that keeps rising is hopping, diffusion or the sliding of layers or chains.

### Radial distributions

g(r) is the density of one element's atoms at a distance r from another's, over their mean density. It was gathered in the mean cell in steps of 0.05 Å, and is printed in steps of 0.1 Å from the first that isn't empty.

At 300 K:

| r (Å) | O–O | O–Cr | O–In | O–Er | Cr–Cr | Cr–In | Cr–Er | In–In | In–Er | Er–Er |
| --- | --- | --- | --- | --- | --- | --- | --- | --- | --- | --- |
| 1.65 | 0 | 0.08 | 0 | 0 | 0 | 0 | 0 | 0 | 0 | 0 |
| 1.75 | 0 | 3.71 | 0 | 0 | 0 | 0 | 0 | 0 | 0 | 0 |
| 1.85 | 0 | 5.26 | 0 | 0 | 0 | 0 | 0 | 0 | 0 | 0 |
| 1.95 | 0 | 9.47 | 0.36 | 0 | 0 | 0 | 0 | 0 | 0 | 0 |
| 2.05 | 0 | 5.25 | 7.32 | 0.10 | 0 | 0 | 0 | 0 | 0 | 0 |
| 2.15 | 0 | 0.80 | 8.13 | 2.74 | 0 | 0 | 0 | 0 | 0 | 0 |
| 2.25 | 0 | 0.03 | 1.47 | 6.99 | 0 | 0 | 0 | 0 | 0 | 0 |
| 2.35 | 0.01 | 0 | 0.56 | 4.99 | 0 | 0 | 0 | 0 | 0 | 0 |
| 2.45 | 0.38 | 0 | 0.40 | 2.76 | 0 | 0 | 0 | 0 | 0 | 0 |
| 2.55 | 2.01 | 0 | 0.15 | 1.40 | 0 | 0 | 0 | 0 | 0 | 0 |
| 2.65 | 2.92 | 0 | 0.04 | 0.59 | 0 | 0 | 0 | 0 | 0 | 0 |
| 2.75 | 2.49 | 0 | 0.01 | 0.12 | 0.14 | 0 | 0 | 0 | 0 | 0 |
| 2.85 | 2.10 | 0 | 0.04 | 0.05 | 3.86 | 0 | 0 | 0 | 0 | 0 |
| 2.95 | 2.06 | 0 | 0.12 | 0.08 | 9.42 | 0 | 0 | 0.01 | 0 | 0 |
| 3.05 | 1.97 | 0 | 0.23 | 0.17 | 3.89 | 0.31 | 0 | 1.01 | 0 | 0 |
| 3.15 | 1.98 | 0.05 | 0.26 | 0.29 | 0.21 | 3.11 | 0.20 | 4.53 | 0 | 0 |
| 3.25 | 1.56 | 0.31 | 0.13 | 0.34 | 0 | 3.50 | 3.92 | 1.97 | 0.02 | 0.01 |
| 3.35 | 0.99 | 0.95 | 0.19 | 0.35 | 0 | 0.72 | 10.75 | 0.09 | 0.53 | 0.48 |
| 3.45 | 0.68 | 1.51 | 0.86 | 0.47 | 0 | 2.53 | 6.25 | 0 | 3.14 | 3.11 |
| 3.55 | 0.39 | 1.40 | 1.39 | 0.77 | 0 | 7.56 | 3.21 | 0 | 5.13 | 3.31 |
| 3.65 | 0.25 | 1.43 | 0.94 | 0.89 | 0 | 6.34 | 1.59 | 0.02 | 5.71 | 2.88 |
| 3.75 | 0.46 | 1.14 | 0.70 | 0.77 | 0 | 1.11 | 0.34 | 0.47 | 3.05 | 1.84 |
| 3.85 | 0.62 | 0.89 | 0.97 | 0.82 | 0 | 0.05 | 0.02 | 1.87 | 2.30 | 0.26 |
| 3.95 | 0.68 | 0.64 | 1.25 | 1.27 | 0 | 0 | 0 | 2.00 | 5.90 | 0.02 |
| 4.05 | 0.64 | 0.71 | 1.49 | 1.61 | 0 | 0 | 0 | 0.61 | 5.00 | 0.01 |
| 4.15 | 0.67 | 0.69 | 1.65 | 1.42 | 0 | 0 | 0 | 0.07 | 1.24 | 0.12 |
| 4.25 | 0.85 | 0.32 | 1.19 | 0.89 | 0 | 0 | 0 | 0.44 | 0.05 | 0.73 |
| 4.35 | 1.01 | 0.45 | 1.26 | 0.68 | 0 | 0 | 0 | 1.46 | 0 | 1.70 |
| 4.45 | 0.86 | 1.22 | 1.84 | 0.69 | 0 | 0 | 0 | 1.90 | 0 | 1.71 |
| 4.55 | 0.65 | 2.02 | 2.26 | 0.74 | 0 | 0 | 0 | 1.75 | 0 | 1.71 |
| 4.65 | 0.66 | 1.98 | 1.98 | 1.41 | 0 | 0 | 0 | 1.64 | 0 | 2.20 |
| 4.75 | 0.74 | 1.57 | 1.45 | 2.03 | 0 | 0.04 | 0 | 1.26 | 0 | 2.08 |
| 4.85 | 0.90 | 1.71 | 0.90 | 1.90 | 0 | 0.36 | 0 | 1.49 | 0 | 0.67 |
| 4.95 | 1.06 | 1.79 | 0.89 | 1.67 | 0 | 1.27 | 0 | 0.69 | 0 | 0.06 |
| 5.05 | 1.56 | 1.53 | 0.74 | 1.49 | 0 | 1.36 | 0.04 | 0.10 | 0 | 0 |
| 5.15 | 1.93 | 0.87 | 0.37 | 1.12 | 0.02 | 1.75 | 0.54 | 0 | 0 | 0 |
| 5.25 | 1.63 | 0.58 | 0.38 | 0.79 | 0.42 | 2.66 | 2.87 | 0 | 0 | 0 |
| 5.35 | 1.20 | 0.52 | 0.59 | 0.75 | 1.92 | 2.26 | 5.72 | 0 | 0 | 0 |
| 5.45 | 1.02 | 0.24 | 0.86 | 0.67 | 2.23 | 3.44 | 4.45 | 0 | 0 | 0 |
| 5.55 | 0.95 | 0.32 | 0.99 | 0.46 | 0.58 | 2.61 | 1.86 | 0 | 0 | 0 |
| 5.65 | 0.81 | 0.55 | 1.15 | 0.40 | 0.06 | 0.88 | 0.94 | 0.02 | 0 | 0.04 |
| 5.75 | 0.94 | 0.68 | 1.10 | 0.39 | 0.25 | 1.46 | 1.08 | 0.35 | 0.01 | 0.46 |
| 5.85 | 1.32 | 0.73 | 0.97 | 0.32 | 2.04 | 1.60 | 0.63 | 1.78 | 0.11 | 1.68 |
| 5.95 | 1.27 | 0.77 | 0.95 | 0.52 | 3.39 | 0.87 | 0.72 | 2.10 | 0.65 | 2.11 |

At 750 K:

| r (Å) | O–O | O–Cr | O–In | O–Er | Cr–Cr | Cr–In | Cr–Er | In–In | In–Er | Er–Er |
| --- | --- | --- | --- | --- | --- | --- | --- | --- | --- | --- |
| 1.65 | 0 | 0.21 | 0 | 0 | 0 | 0 | 0 | 0 | 0 | 0 |
| 1.75 | 0 | 3.02 | 0 | 0 | 0 | 0 | 0 | 0 | 0 | 0 |
| 1.85 | 0 | 7.29 | 0.02 | 0 | 0 | 0 | 0 | 0 | 0 | 0 |
| 1.95 | 0 | 7.63 | 1.44 | 0.02 | 0 | 0 | 0 | 0 | 0 | 0 |
| 2.05 | 0 | 4.49 | 6.48 | 0.60 | 0 | 0 | 0 | 0 | 0 | 0 |
| 2.15 | 0 | 1.61 | 6.37 | 3.14 | 0 | 0 | 0 | 0 | 0 | 0 |
| 2.25 | 0.01 | 0.37 | 2.52 | 5.61 | 0 | 0 | 0 | 0 | 0 | 0 |
| 2.35 | 0.13 | 0.06 | 0.78 | 4.61 | 0 | 0 | 0 | 0 | 0 | 0 |
| 2.45 | 0.69 | 0.01 | 0.38 | 2.72 | 0 | 0 | 0 | 0 | 0 | 0 |
| 2.55 | 1.69 | 0 | 0.19 | 1.45 | 0.01 | 0 | 0 | 0 | 0 | 0 |
| 2.65 | 2.47 | 0 | 0.15 | 0.82 | 0.11 | 0 | 0 | 0 | 0 | 0 |
| 2.75 | 2.47 | 0 | 0.12 | 0.49 | 0.91 | 0 | 0 | 0 | 0 | 0 |
| 2.85 | 2.29 | 0 | 0.11 | 0.36 | 3.98 | 0 | 0 | 0.01 | 0 | 0 |
| 2.95 | 2.28 | 0 | 0.11 | 0.27 | 6.90 | 0.03 | 0.01 | 0.28 | 0 | 0 |
| 3.05 | 2.17 | 0.03 | 0.16 | 0.23 | 4.14 | 0.40 | 0.23 | 1.45 | 0 | 0 |
| 3.15 | 1.77 | 0.15 | 0.20 | 0.22 | 1.30 | 1.48 | 1.50 | 2.87 | 0.05 | 0.02 |
| 3.25 | 1.31 | 0.42 | 0.30 | 0.22 | 0.19 | 2.79 | 4.71 | 2.20 | 0.26 | 0.21 |
| 3.35 | 0.87 | 0.83 | 0.52 | 0.32 | 0.04 | 3.23 | 6.97 | 0.68 | 1.07 | 0.97 |
| 3.45 | 0.61 | 1.25 | 0.83 | 0.47 | 0 | 4.46 | 6.23 | 0.13 | 2.82 | 1.80 |
| 3.55 | 0.47 | 1.31 | 1.06 | 0.64 | 0 | 5.93 | 3.96 | 0.02 | 3.95 | 2.36 |
| 3.65 | 0.49 | 1.25 | 1.05 | 0.82 | 0 | 4.38 | 1.90 | 0.08 | 4.24 | 1.81 |
| 3.75 | 0.57 | 1.17 | 0.87 | 0.96 | 0 | 2.02 | 0.69 | 0.33 | 4.38 | 1.43 |
| 3.85 | 0.64 | 0.99 | 0.90 | 1.04 | 0 | 0.53 | 0.22 | 0.79 | 4.45 | 1.19 |
| 3.95 | 0.70 | 0.87 | 0.98 | 1.16 | 0 | 0.08 | 0.04 | 1.33 | 4.76 | 0.95 |
| 4.05 | 0.71 | 0.70 | 1.20 | 1.24 | 0 | 0.01 | 0 | 1.53 | 3.53 | 0.74 |
| 4.15 | 0.74 | 0.60 | 1.38 | 1.17 | 0 | 0 | 0 | 1.28 | 1.82 | 0.70 |
| 4.25 | 0.74 | 0.53 | 1.47 | 1.07 | 0 | 0 | 0 | 1.27 | 0.68 | 0.97 |
| 4.35 | 0.75 | 0.56 | 1.62 | 0.94 | 0 | 0 | 0 | 1.31 | 0.15 | 1.38 |
| 4.45 | 0.74 | 0.91 | 1.84 | 0.83 | 0 | 0 | 0 | 1.25 | 0.03 | 2.11 |
| 4.55 | 0.73 | 1.45 | 2.02 | 0.97 | 0 | 0.01 | 0 | 1.25 | 0 | 2.26 |
| 4.65 | 0.76 | 1.93 | 1.88 | 1.41 | 0 | 0.04 | 0 | 1.48 | 0 | 1.97 |
| 4.75 | 0.83 | 2.06 | 1.54 | 1.75 | 0 | 0.16 | 0 | 1.39 | 0 | 1.21 |
| 4.85 | 0.96 | 1.92 | 1.13 | 1.81 | 0 | 0.49 | 0.03 | 1.14 | 0 | 0.54 |
| 4.95 | 1.15 | 1.64 | 0.79 | 1.66 | 0 | 0.95 | 0.16 | 0.76 | 0 | 0.16 |
| 5.05 | 1.40 | 1.30 | 0.60 | 1.36 | 0 | 1.45 | 0.53 | 0.39 | 0 | 0.03 |
| 5.15 | 1.57 | 1.05 | 0.48 | 1.05 | 0.03 | 1.80 | 1.33 | 0.17 | 0 | 0 |
| 5.25 | 1.57 | 0.77 | 0.51 | 0.82 | 0.19 | 2.28 | 2.77 | 0.04 | 0 | 0 |
| 5.35 | 1.40 | 0.52 | 0.64 | 0.62 | 0.53 | 2.73 | 3.76 | 0.01 | 0 | 0.01 |
| 5.45 | 1.19 | 0.34 | 0.78 | 0.53 | 0.96 | 2.71 | 3.58 | 0 | 0 | 0.01 |
| 5.55 | 1.05 | 0.34 | 0.96 | 0.47 | 1.27 | 2.38 | 2.44 | 0.05 | 0 | 0.08 |
| 5.65 | 1.00 | 0.45 | 1.07 | 0.49 | 1.52 | 1.53 | 1.45 | 0.27 | 0 | 0.30 |
| 5.75 | 1.04 | 0.58 | 1.07 | 0.54 | 2.00 | 1.37 | 1.05 | 0.74 | 0.01 | 0.81 |
| 5.85 | 1.04 | 0.64 | 0.96 | 0.63 | 2.63 | 1.30 | 0.96 | 1.36 | 0.10 | 1.36 |
| 5.95 | 0.95 | 0.72 | 0.92 | 0.82 | 2.58 | 0.98 | 0.94 | 1.55 | 0.30 | 1.69 |

At 1200 K:

| r (Å) | O–O | O–Cr | O–In | O–Er | Cr–Cr | Cr–In | Cr–Er | In–In | In–Er | Er–Er |
| --- | --- | --- | --- | --- | --- | --- | --- | --- | --- | --- |
| 1.55 | 0 | 0.01 | 0 | 0 | 0 | 0 | 0 | 0 | 0 | 0 |
| 1.65 | 0 | 0.50 | 0 | 0 | 0 | 0 | 0 | 0 | 0 | 0 |
| 1.75 | 0 | 3.30 | 0 | 0 | 0 | 0 | 0 | 0 | 0 | 0 |
| 1.85 | 0 | 6.76 | 0.18 | 0 | 0 | 0 | 0 | 0 | 0 | 0 |
| 1.95 | 0 | 6.72 | 2.14 | 0.11 | 0 | 0 | 0 | 0 | 0 | 0 |
| 2.05 | 0 | 4.42 | 5.61 | 0.98 | 0 | 0 | 0 | 0 | 0 | 0 |
| 2.15 | 0 | 2.00 | 5.41 | 3.13 | 0 | 0 | 0 | 0 | 0 | 0 |
| 2.25 | 0.05 | 0.68 | 2.81 | 4.63 | 0 | 0 | 0 | 0 | 0 | 0 |
| 2.35 | 0.27 | 0.22 | 1.09 | 4.19 | 0 | 0 | 0 | 0 | 0 | 0 |
| 2.45 | 0.83 | 0.08 | 0.48 | 2.94 | 0 | 0 | 0 | 0 | 0 | 0 |
| 2.55 | 1.63 | 0.03 | 0.28 | 1.79 | 0.02 | 0 | 0 | 0 | 0 | 0 |
| 2.65 | 2.21 | 0 | 0.24 | 1.06 | 0.16 | 0 | 0 | 0 | 0 | 0 |
| 2.75 | 2.37 | 0 | 0.20 | 0.67 | 1.26 | 0 | 0 | 0.02 | 0 | 0 |
| 2.85 | 2.30 | 0 | 0.21 | 0.49 | 3.44 | 0 | 0 | 0.08 | 0 | 0 |
| 2.95 | 2.26 | 0.01 | 0.18 | 0.30 | 5.27 | 0.07 | 0.04 | 0.41 | 0 | 0 |
| 3.05 | 2.04 | 0.06 | 0.20 | 0.27 | 4.41 | 0.38 | 0.47 | 1.27 | 0.01 | 0.01 |
| 3.15 | 1.70 | 0.19 | 0.23 | 0.24 | 2.30 | 1.19 | 1.89 | 2.29 | 0.15 | 0.05 |
| 3.25 | 1.36 | 0.47 | 0.34 | 0.25 | 0.52 | 2.50 | 4.45 | 2.13 | 0.56 | 0.26 |
| 3.35 | 0.95 | 0.74 | 0.52 | 0.32 | 0.13 | 3.83 | 5.91 | 1.08 | 1.47 | 0.88 |
| 3.45 | 0.67 | 1.08 | 0.72 | 0.44 | 0.03 | 4.87 | 5.80 | 0.32 | 2.72 | 1.64 |
| 3.55 | 0.50 | 1.26 | 0.92 | 0.57 | 0 | 5.11 | 4.17 | 0.09 | 3.47 | 1.99 |
| 3.65 | 0.52 | 1.23 | 0.92 | 0.74 | 0 | 3.92 | 2.34 | 0.18 | 3.74 | 1.63 |
| 3.75 | 0.60 | 1.17 | 0.90 | 0.89 | 0 | 2.28 | 1.06 | 0.38 | 4.20 | 1.39 |
| 3.85 | 0.69 | 1.05 | 0.90 | 1.00 | 0 | 0.86 | 0.30 | 0.72 | 4.19 | 1.12 |
| 3.95 | 0.71 | 0.91 | 1.03 | 1.08 | 0 | 0.31 | 0.13 | 1.20 | 4.07 | 1.24 |
| 4.05 | 0.73 | 0.71 | 1.16 | 1.18 | 0 | 0.10 | 0.02 | 1.47 | 3.39 | 1.12 |
| 4.15 | 0.75 | 0.63 | 1.39 | 1.22 | 0 | 0.02 | 0.01 | 1.62 | 2.41 | 1.33 |
| 4.25 | 0.73 | 0.55 | 1.49 | 1.14 | 0 | 0.01 | 0 | 1.47 | 1.22 | 1.19 |
| 4.35 | 0.70 | 0.67 | 1.77 | 1.00 | 0 | 0 | 0 | 1.26 | 0.48 | 1.47 |
| 4.45 | 0.71 | 0.92 | 1.82 | 0.97 | 0 | 0.01 | 0 | 0.92 | 0.17 | 1.81 |
| 4.55 | 0.73 | 1.35 | 1.81 | 0.99 | 0 | 0.04 | 0 | 1.04 | 0.04 | 1.73 |
| 4.65 | 0.77 | 1.78 | 1.70 | 1.26 | 0 | 0.12 | 0.01 | 1.18 | 0.01 | 1.57 |
| 4.75 | 0.87 | 1.94 | 1.52 | 1.55 | 0 | 0.30 | 0.04 | 1.39 | 0 | 1.22 |
| 4.85 | 1.01 | 1.88 | 1.20 | 1.68 | 0 | 0.57 | 0.11 | 1.20 | 0 | 0.66 |
| 4.95 | 1.18 | 1.61 | 0.94 | 1.60 | 0 | 1.00 | 0.31 | 0.89 | 0 | 0.35 |
| 5.05 | 1.34 | 1.28 | 0.72 | 1.44 | 0.01 | 1.37 | 0.82 | 0.52 | 0 | 0.18 |
| 5.15 | 1.45 | 1.11 | 0.60 | 1.16 | 0.07 | 1.71 | 1.58 | 0.27 | 0 | 0.05 |
| 5.25 | 1.48 | 0.83 | 0.55 | 0.91 | 0.15 | 2.07 | 2.44 | 0.11 | 0 | 0.01 |
| 5.35 | 1.39 | 0.63 | 0.62 | 0.67 | 0.41 | 2.42 | 2.88 | 0.03 | 0 | 0 |
| 5.45 | 1.25 | 0.47 | 0.76 | 0.56 | 0.77 | 2.48 | 3.02 | 0.03 | 0 | 0.03 |
| 5.55 | 1.13 | 0.42 | 0.92 | 0.47 | 1.19 | 2.12 | 2.42 | 0.07 | 0 | 0.14 |
| 5.65 | 1.04 | 0.48 | 0.99 | 0.52 | 1.69 | 1.79 | 1.71 | 0.26 | 0.01 | 0.35 |
| 5.75 | 1.02 | 0.51 | 1.05 | 0.58 | 2.00 | 1.39 | 1.19 | 0.57 | 0.03 | 0.69 |
| 5.85 | 0.97 | 0.62 | 0.99 | 0.73 | 2.43 | 1.24 | 1.06 | 1.03 | 0.12 | 1.00 |
| 5.95 | 0.91 | 0.71 | 0.93 | 0.86 | 2.39 | 1.03 | 0.99 | 1.30 | 0.38 | 1.38 |

At 1625 K:

| r (Å) | O–O | O–Cr | O–In | O–Er | Cr–Cr | Cr–In | Cr–Er | In–In | In–Er | Er–Er |
| --- | --- | --- | --- | --- | --- | --- | --- | --- | --- | --- |
| 1.55 | 0 | 0.07 | 0 | 0 | 0 | 0 | 0 | 0 | 0 | 0 |
| 1.65 | 0 | 0.93 | 0 | 0 | 0 | 0 | 0 | 0 | 0 | 0 |
| 1.75 | 0 | 3.55 | 0.01 | 0 | 0 | 0 | 0 | 0 | 0 | 0 |
| 1.85 | 0 | 6.18 | 0.31 | 0.01 | 0 | 0 | 0 | 0 | 0 | 0 |
| 1.95 | 0 | 6.10 | 2.46 | 0.25 | 0 | 0 | 0 | 0 | 0 | 0 |
| 2.05 | 0 | 4.18 | 5.17 | 1.36 | 0 | 0 | 0 | 0 | 0 | 0 |
| 2.15 | 0.02 | 2.07 | 4.70 | 3.26 | 0 | 0 | 0 | 0 | 0 | 0 |
| 2.25 | 0.10 | 0.97 | 2.80 | 4.16 | 0 | 0 | 0 | 0 | 0 | 0 |
| 2.35 | 0.37 | 0.39 | 1.43 | 3.71 | 0 | 0 | 0 | 0 | 0 | 0 |
| 2.45 | 0.91 | 0.22 | 0.69 | 2.75 | 0.02 | 0 | 0 | 0 | 0 | 0 |
| 2.55 | 1.53 | 0.10 | 0.41 | 1.83 | 0.09 | 0 | 0 | 0 | 0 | 0 |
| 2.65 | 2.05 | 0.04 | 0.28 | 1.20 | 0.41 | 0 | 0 | 0 | 0 | 0 |
| 2.75 | 2.31 | 0.03 | 0.24 | 0.76 | 1.54 | 0 | 0 | 0.03 | 0 | 0 |
| 2.85 | 2.23 | 0.02 | 0.23 | 0.55 | 3.15 | 0.04 | 0.02 | 0.12 | 0 | 0 |
| 2.95 | 2.16 | 0.04 | 0.19 | 0.38 | 4.33 | 0.17 | 0.23 | 0.50 | 0.01 | 0 |
| 3.05 | 1.97 | 0.10 | 0.23 | 0.32 | 4.00 | 0.47 | 0.83 | 1.25 | 0.05 | 0.01 |
| 3.15 | 1.66 | 0.26 | 0.33 | 0.27 | 2.63 | 1.20 | 2.11 | 1.66 | 0.25 | 0.09 |
| 3.25 | 1.34 | 0.46 | 0.41 | 0.32 | 0.98 | 2.56 | 4.09 | 1.79 | 0.70 | 0.32 |
| 3.35 | 1.02 | 0.75 | 0.53 | 0.34 | 0.37 | 3.68 | 5.22 | 1.46 | 1.45 | 0.98 |
| 3.45 | 0.82 | 0.96 | 0.69 | 0.47 | 0.09 | 4.51 | 4.95 | 0.58 | 2.29 | 1.47 |
| 3.55 | 0.63 | 1.11 | 0.82 | 0.58 | 0.03 | 4.50 | 3.98 | 0.30 | 3.14 | 1.59 |
| 3.65 | 0.64 | 1.15 | 0.85 | 0.69 | 0.01 | 3.61 | 2.64 | 0.28 | 3.69 | 1.54 |
| 3.75 | 0.63 | 1.14 | 0.92 | 0.84 | 0.01 | 2.50 | 1.53 | 0.46 | 4.28 | 1.37 |
| 3.85 | 0.66 | 1.03 | 0.94 | 0.97 | 0 | 1.30 | 0.71 | 0.71 | 4.17 | 1.24 |
| 3.95 | 0.70 | 0.92 | 0.98 | 1.12 | 0 | 0.62 | 0.27 | 0.92 | 3.98 | 1.11 |
| 4.05 | 0.71 | 0.81 | 1.13 | 1.16 | 0 | 0.27 | 0.12 | 1.41 | 3.41 | 1.25 |
| 4.15 | 0.71 | 0.67 | 1.25 | 1.15 | 0 | 0.09 | 0.03 | 1.37 | 2.29 | 1.32 |
| 4.25 | 0.71 | 0.69 | 1.45 | 1.10 | 0 | 0.05 | 0.01 | 1.39 | 1.45 | 1.53 |
| 4.35 | 0.71 | 0.77 | 1.66 | 1.07 | 0 | 0.02 | 0.01 | 1.27 | 0.74 | 1.52 |
| 4.45 | 0.71 | 0.96 | 1.78 | 1.05 | 0 | 0.04 | 0 | 1.20 | 0.38 | 1.62 |
| 4.55 | 0.74 | 1.29 | 1.78 | 1.10 | 0 | 0.05 | 0.01 | 1.22 | 0.14 | 1.67 |
| 4.65 | 0.80 | 1.56 | 1.73 | 1.29 | 0 | 0.14 | 0.03 | 1.22 | 0.04 | 1.44 |
| 4.75 | 0.88 | 1.77 | 1.47 | 1.42 | 0 | 0.31 | 0.07 | 1.14 | 0.02 | 1.26 |
| 4.85 | 0.98 | 1.73 | 1.24 | 1.52 | 0 | 0.52 | 0.19 | 1.11 | 0.01 | 0.74 |
| 4.95 | 1.14 | 1.63 | 1.00 | 1.47 | 0 | 0.82 | 0.43 | 0.89 | 0 | 0.46 |
| 5.05 | 1.26 | 1.36 | 0.84 | 1.33 | 0.02 | 1.22 | 0.82 | 0.63 | 0 | 0.27 |
| 5.15 | 1.35 | 1.17 | 0.69 | 1.19 | 0.06 | 1.65 | 1.33 | 0.39 | 0 | 0.15 |
| 5.25 | 1.42 | 0.93 | 0.66 | 0.97 | 0.17 | 2.00 | 2.04 | 0.19 | 0 | 0.06 |
| 5.35 | 1.38 | 0.73 | 0.66 | 0.80 | 0.37 | 2.34 | 2.49 | 0.11 | 0 | 0.03 |
| 5.45 | 1.27 | 0.56 | 0.74 | 0.65 | 0.68 | 2.37 | 2.65 | 0.07 | 0 | 0.07 |
| 5.55 | 1.18 | 0.49 | 0.84 | 0.58 | 1.13 | 2.17 | 2.44 | 0.15 | 0.01 | 0.19 |
| 5.65 | 1.10 | 0.48 | 0.92 | 0.56 | 1.56 | 1.83 | 2.03 | 0.31 | 0.02 | 0.36 |
| 5.75 | 1.03 | 0.53 | 0.96 | 0.63 | 2.04 | 1.56 | 1.61 | 0.51 | 0.07 | 0.63 |
| 5.85 | 0.97 | 0.60 | 1.00 | 0.73 | 2.20 | 1.32 | 1.31 | 0.90 | 0.18 | 0.93 |
| 5.95 | 0.92 | 0.72 | 0.98 | 0.85 | 2.28 | 1.05 | 1.02 | 1.14 | 0.47 | 1.20 |

At 2075 K:

| r (Å) | O–O | O–Cr | O–In | O–Er | Cr–Cr | Cr–In | Cr–Er | In–In | In–Er | Er–Er |
| --- | --- | --- | --- | --- | --- | --- | --- | --- | --- | --- |
| 1.55 | 0 | 0.13 | 0 | 0 | 0 | 0 | 0 | 0 | 0 | 0 |
| 1.65 | 0 | 1.31 | 0 | 0 | 0 | 0 | 0 | 0 | 0 | 0 |
| 1.75 | 0 | 3.96 | 0.02 | 0 | 0 | 0 | 0 | 0 | 0 | 0 |
| 1.85 | 0 | 5.64 | 0.49 | 0.03 | 0 | 0 | 0 | 0 | 0 | 0 |
| 1.95 | 0 | 5.50 | 2.56 | 0.44 | 0 | 0 | 0 | 0 | 0 | 0 |
| 2.05 | 0 | 3.77 | 4.52 | 1.65 | 0 | 0 | 0 | 0 | 0 | 0 |
| 2.15 | 0.03 | 2.24 | 4.35 | 3.08 | 0 | 0 | 0 | 0 | 0 | 0 |
| 2.25 | 0.16 | 1.13 | 2.90 | 3.81 | 0 | 0 | 0 | 0 | 0 | 0 |
| 2.35 | 0.43 | 0.59 | 1.67 | 3.52 | 0 | 0 | 0 | 0 | 0 | 0 |
| 2.45 | 0.95 | 0.29 | 0.86 | 2.70 | 0.08 | 0 | 0 | 0 | 0 | 0 |
| 2.55 | 1.48 | 0.18 | 0.55 | 1.88 | 0.19 | 0 | 0 | 0 | 0 | 0 |
| 2.65 | 1.95 | 0.10 | 0.33 | 1.18 | 0.60 | 0 | 0 | 0.01 | 0 | 0 |
| 2.75 | 2.20 | 0.07 | 0.31 | 0.82 | 1.60 | 0.03 | 0 | 0 | 0 | 0 |
| 2.85 | 2.13 | 0.06 | 0.26 | 0.62 | 2.86 | 0.11 | 0.08 | 0.15 | 0 | 0 |
| 2.95 | 2.09 | 0.08 | 0.27 | 0.42 | 3.78 | 0.25 | 0.34 | 0.52 | 0.02 | 0.01 |
| 3.05 | 1.83 | 0.14 | 0.29 | 0.39 | 3.46 | 0.78 | 1.00 | 1.26 | 0.09 | 0.03 |
| 3.15 | 1.62 | 0.27 | 0.36 | 0.33 | 2.51 | 1.55 | 2.32 | 1.55 | 0.23 | 0.12 |
| 3.25 | 1.37 | 0.48 | 0.43 | 0.34 | 1.48 | 2.45 | 3.49 | 1.55 | 0.78 | 0.43 |
| 3.35 | 1.13 | 0.71 | 0.53 | 0.39 | 0.67 | 3.30 | 4.58 | 1.39 | 1.31 | 0.89 |
| 3.45 | 0.93 | 0.89 | 0.61 | 0.46 | 0.31 | 3.98 | 4.58 | 0.72 | 2.15 | 1.27 |
| 3.55 | 0.76 | 1.02 | 0.76 | 0.54 | 0.16 | 4.12 | 3.92 | 0.46 | 2.85 | 1.56 |
| 3.65 | 0.68 | 1.09 | 0.85 | 0.69 | 0.02 | 3.44 | 2.75 | 0.39 | 3.62 | 1.44 |
| 3.75 | 0.68 | 1.09 | 0.86 | 0.80 | 0 | 2.54 | 1.72 | 0.42 | 4.11 | 1.47 |
| 3.85 | 0.69 | 1.02 | 0.93 | 0.97 | 0.02 | 1.61 | 1.03 | 0.76 | 4.17 | 1.29 |
| 3.95 | 0.69 | 0.95 | 0.98 | 1.04 | 0 | 0.87 | 0.55 | 1.02 | 3.99 | 1.16 |
| 4.05 | 0.71 | 0.85 | 1.07 | 1.15 | 0 | 0.45 | 0.30 | 0.99 | 3.15 | 1.16 |
| 4.15 | 0.72 | 0.80 | 1.21 | 1.13 | 0 | 0.22 | 0.13 | 1.34 | 2.44 | 1.29 |
| 4.25 | 0.71 | 0.79 | 1.43 | 1.10 | 0 | 0.12 | 0.05 | 1.35 | 1.68 | 1.40 |
| 4.35 | 0.71 | 0.85 | 1.53 | 1.10 | 0 | 0.06 | 0.02 | 1.34 | 1.04 | 1.70 |
| 4.45 | 0.74 | 0.99 | 1.70 | 1.07 | 0 | 0.03 | 0.02 | 1.25 | 0.56 | 1.65 |
| 4.55 | 0.75 | 1.20 | 1.72 | 1.17 | 0 | 0.09 | 0.02 | 1.31 | 0.27 | 1.57 |
| 4.65 | 0.80 | 1.40 | 1.68 | 1.30 | 0 | 0.15 | 0.04 | 1.32 | 0.11 | 1.36 |
| 4.75 | 0.87 | 1.58 | 1.49 | 1.36 | 0 | 0.25 | 0.11 | 1.12 | 0.05 | 1.11 |
| 4.85 | 0.95 | 1.62 | 1.31 | 1.42 | 0.01 | 0.46 | 0.22 | 1.06 | 0.02 | 0.85 |
| 4.95 | 1.07 | 1.58 | 1.09 | 1.40 | 0.01 | 0.76 | 0.50 | 0.85 | 0.01 | 0.65 |
| 5.05 | 1.19 | 1.42 | 0.89 | 1.30 | 0.04 | 1.06 | 0.79 | 0.69 | 0 | 0.34 |
| 5.15 | 1.29 | 1.21 | 0.79 | 1.14 | 0.12 | 1.46 | 1.18 | 0.49 | 0 | 0.22 |
| 5.25 | 1.33 | 1.00 | 0.72 | 1.06 | 0.20 | 1.87 | 1.75 | 0.26 | 0 | 0.15 |
| 5.35 | 1.33 | 0.81 | 0.70 | 0.87 | 0.41 | 2.23 | 2.18 | 0.13 | 0.01 | 0.10 |
| 5.45 | 1.28 | 0.65 | 0.74 | 0.73 | 0.66 | 2.27 | 2.47 | 0.11 | 0.01 | 0.10 |
| 5.55 | 1.22 | 0.57 | 0.81 | 0.66 | 1.00 | 2.21 | 2.34 | 0.23 | 0.02 | 0.22 |
| 5.65 | 1.15 | 0.53 | 0.90 | 0.65 | 1.46 | 1.98 | 2.12 | 0.33 | 0.05 | 0.36 |
| 5.75 | 1.09 | 0.56 | 0.94 | 0.68 | 1.82 | 1.71 | 1.89 | 0.53 | 0.11 | 0.57 |
| 5.85 | 1.00 | 0.60 | 0.99 | 0.72 | 1.98 | 1.50 | 1.43 | 0.77 | 0.25 | 0.85 |
| 5.95 | 0.94 | 0.70 | 0.98 | 0.81 | 2.13 | 1.10 | 1.18 | 0.85 | 0.53 | 1.04 |

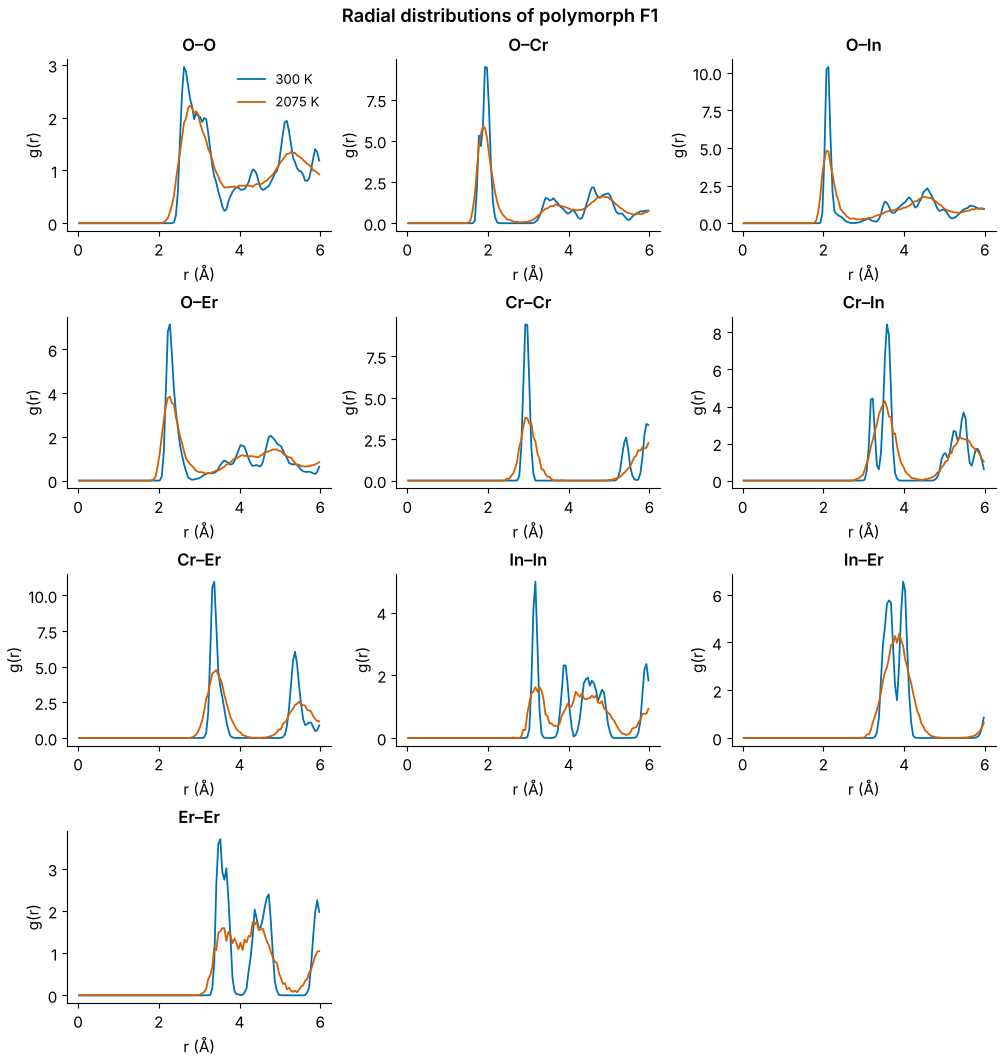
The radial distribution of each pair of elements in polymorph F1, at 300 and 2075 K.

The number of neighbours is the integral of 4πr²ρ g(r) out to the minimum after the first peak, on the finer steps. A peak under 0.8 doesn't count, and a pair is left out unless g(r), smoothed, then falls to under 1 and under 0.6 of the peak within the range gathered.

| T (K) | Pair | Peak (Å) | Height | Minimum (Å) | Of the second round the first | Of the first round the second |
| --- | --- | --- | --- | --- | --- | --- |
| 300 | O–O | 2.62 | 3.0 | 3.65 | 11.13 | 11.13 |
| 750 | O–O | 2.68 | 2.6 | 3.60 | 10.71 | 10.71 |
| 1200 | O–O | 2.78 | 2.4 | 3.65 | 10.77 | 10.77 |
| 1625 | O–O | 2.78 | 2.3 | 3.70 | 10.97 | 10.97 |
| 2075 | O–O | 2.78 | 2.2 | 3.75 | 11.14 | 11.14 |
| 300 | O–Cr | 1.93 | 9.5 | 2.55 | 1.20 | 6.00 |
| 750 | O–Cr | 1.93 | 8.1 | 2.85 | 1.20 | 6.00 |
| 1200 | O–Cr | 1.88 | 7.3 | 2.80 | 1.20 | 6.00 |
| 1625 | O–Cr | 1.88 | 6.5 | 2.85 | 1.20 | 5.99 |
| 2075 | O–Cr | 1.88 | 5.9 | 2.85 | 1.19 | 5.96 |
| 300 | O–In | 2.12 | 10.4 | 2.75 | 1.10 | 5.50 |
| 750 | O–In | 2.08 | 7.8 | 2.90 | 1.11 | 5.56 |
| 1200 | O–In | 2.08 | 6.2 | 3.00 | 1.14 | 5.71 |
| 1625 | O–In | 2.08 | 5.6 | 2.95 | 1.13 | 5.64 |
| 2075 | O–In | 2.08 | 4.8 | 2.95 | 1.13 | 5.67 |
| 300 | O–Er | 2.27 | 7.1 | 2.90 | 1.40 | 7.02 |
| 750 | O–Er | 2.27 | 5.8 | 3.20 | 1.50 | 7.52 |
| 1200 | O–Er | 2.27 | 4.7 | 3.20 | 1.53 | 7.64 |
| 1625 | O–Er | 2.27 | 4.2 | 3.20 | 1.51 | 7.55 |
| 2075 | O–Er | 2.27 | 3.8 | 3.20 | 1.49 | 7.47 |
| 300 | Cr–Cr | 2.93 | 9.4 | 3.30 | 2.00 | 2.00 |
| 750 | Cr–Cr | 2.98 | 7.1 | 3.55 | 2.00 | 2.00 |
| 1200 | Cr–Cr | 2.98 | 5.5 | 3.80 | 2.00 | 2.00 |
| 1625 | Cr–Cr | 3.03 | 4.6 | 3.95 | 2.00 | 2.00 |
| 2075 | Cr–Cr | 2.93 | 3.8 | 4.05 | 2.00 | 2.00 |
| 300 | Cr–In | 3.58 | 8.4 | 4.05 | 4.00 | 4.00 |
| 750 | Cr–In | 3.53 | 6.0 | 4.25 | 4.00 | 4.00 |
| 1200 | Cr–In | 3.53 | 5.3 | 4.35 | 4.00 | 4.00 |
| 1625 | Cr–In | 3.53 | 4.6 | 4.40 | 4.00 | 4.00 |
| 2075 | Cr–In | 3.53 | 4.3 | 4.45 | 4.00 | 4.00 |
| 300 | Cr–Er | 3.38 | 11.0 | 4.00 | 4.00 | 4.00 |
| 750 | Cr–Er | 3.38 | 7.3 | 4.20 | 4.00 | 4.00 |
| 1200 | Cr–Er | 3.38 | 6.1 | 4.35 | 4.00 | 4.00 |
| 1625 | Cr–Er | 3.38 | 5.3 | 4.45 | 4.00 | 4.00 |
| 2075 | Cr–Er | 3.43 | 4.8 | 4.50 | 4.00 | 4.00 |
| 300 | In–In | 3.18 | 5.0 | 3.55 | 1.00 | 1.00 |
| 750 | In–In | 3.18 | 3.4 | 3.60 | 1.00 | 1.00 |
| 1200 | In–In | 3.18 | 2.4 | 3.60 | 1.01 | 1.01 |
| 1625 | In–In | 3.23 | 1.8 | 3.60 | 1.01 | 1.01 |
| 2075 | In–In | 3.28 | 1.6 | 3.70 | 1.05 | 1.05 |
| 750 | In–Er | 3.93 | 5.0 | 4.70 | 6.00 | 6.00 |
| 1200 | In–Er | 3.78 | 4.3 | 4.85 | 6.00 | 6.00 |
| 1625 | In–Er | 3.78 | 4.3 | 5.10 | 6.00 | 6.00 |
| 2075 | In–Er | 3.88 | 4.4 | 5.25 | 6.00 | 6.00 |
| 300 | Er–Er | 3.53 | 3.7 | 4.05 | 2.00 | 2.00 |
| 750 | Er–Er | 3.53 | 2.4 | 4.15 | 2.06 | 2.06 |

### Vibrational spectra

Each element's spectrum is the power of the Fourier transform of its velocities, in overlapping windows of 4 ps, with the frequencies corrected for the time step. For comparison the 1152 harmonic modes of the same box were found at 0 K by finite displacements, up to 23.1 THz, and none is imaginary beyond 0.3i THz. The difference between the two is from expansion and anharmonic motion.

The spectrum of O in 1/THz, smoothed by a Gaussian of σ = 0.30 THz, up to 26.2 THz and without the empty rows:

| THz | Harmonic | 300 K | 750 K | 1200 K | 1625 K | 2075 K |
| --- | --- | --- | --- | --- | --- | --- |
| 0.25 | 0.001 | 0.000 | 0.000 | 0.001 | 0.001 | 0.001 |
| 0.75 | 0.000 | 0.000 | 0.002 | 0.003 | 0.003 | 0.003 |
| 1.25 | 0.002 | 0.002 | 0.006 | 0.007 | 0.008 | 0.009 |
| 1.75 | 0.009 | 0.009 | 0.011 | 0.013 | 0.014 | 0.014 |
| 2.25 | 0.013 | 0.012 | 0.013 | 0.014 | 0.015 | 0.016 |
| 2.75 | 0.015 | 0.013 | 0.014 | 0.016 | 0.017 | 0.019 |
| 3.25 | 0.014 | 0.014 | 0.017 | 0.020 | 0.022 | 0.025 |
| 3.75 | 0.017 | 0.018 | 0.021 | 0.024 | 0.027 | 0.030 |
| 4.25 | 0.021 | 0.020 | 0.027 | 0.030 | 0.033 | 0.037 |
| 4.75 | 0.023 | 0.023 | 0.033 | 0.035 | 0.038 | 0.041 |
| 5.25 | 0.027 | 0.031 | 0.038 | 0.037 | 0.039 | 0.041 |
| 5.75 | 0.027 | 0.032 | 0.038 | 0.037 | 0.038 | 0.042 |
| 6.25 | 0.018 | 0.027 | 0.035 | 0.036 | 0.037 | 0.041 |
| 6.75 | 0.036 | 0.041 | 0.033 | 0.035 | 0.037 | 0.042 |
| 7.25 | 0.047 | 0.042 | 0.031 | 0.035 | 0.040 | 0.046 |
| 7.75 | 0.030 | 0.030 | 0.031 | 0.039 | 0.045 | 0.051 |
| 8.25 | 0.025 | 0.028 | 0.036 | 0.046 | 0.052 | 0.058 |
| 8.75 | 0.027 | 0.037 | 0.044 | 0.055 | 0.060 | 0.063 |
| 9.25 | 0.053 | 0.054 | 0.055 | 0.062 | 0.065 | 0.068 |
| 9.75 | 0.070 | 0.063 | 0.063 | 0.065 | 0.069 | 0.071 |
| 10.25 | 0.067 | 0.062 | 0.067 | 0.069 | 0.073 | 0.073 |
| 10.75 | 0.055 | 0.060 | 0.070 | 0.074 | 0.075 | 0.075 |
| 11.25 | 0.063 | 0.066 | 0.074 | 0.078 | 0.076 | 0.074 |
| 11.75 | 0.057 | 0.070 | 0.079 | 0.078 | 0.076 | 0.073 |
| 12.25 | 0.091 | 0.088 | 0.081 | 0.077 | 0.074 | 0.071 |
| 12.75 | 0.103 | 0.086 | 0.079 | 0.075 | 0.073 | 0.070 |
| 13.25 | 0.077 | 0.081 | 0.077 | 0.074 | 0.071 | 0.069 |
| 13.75 | 0.086 | 0.081 | 0.075 | 0.070 | 0.069 | 0.067 |
| 14.25 | 0.073 | 0.073 | 0.070 | 0.067 | 0.066 | 0.064 |
| 14.75 | 0.060 | 0.056 | 0.065 | 0.064 | 0.065 | 0.061 |
| 15.25 | 0.039 | 0.052 | 0.064 | 0.062 | 0.062 | 0.058 |
| 15.75 | 0.055 | 0.066 | 0.062 | 0.059 | 0.059 | 0.056 |
| 16.25 | 0.074 | 0.069 | 0.060 | 0.058 | 0.057 | 0.053 |
| 16.75 | 0.068 | 0.069 | 0.058 | 0.058 | 0.055 | 0.050 |
| 17.25 | 0.081 | 0.073 | 0.056 | 0.056 | 0.052 | 0.047 |
| 17.75 | 0.074 | 0.060 | 0.054 | 0.054 | 0.049 | 0.043 |
| 18.25 | 0.049 | 0.050 | 0.052 | 0.049 | 0.044 | 0.039 |
| 18.75 | 0.055 | 0.051 | 0.052 | 0.044 | 0.039 | 0.035 |
| 19.25 | 0.054 | 0.046 | 0.047 | 0.040 | 0.034 | 0.031 |
| 19.75 | 0.045 | 0.042 | 0.041 | 0.035 | 0.028 | 0.026 |
| 20.25 | 0.039 | 0.037 | 0.035 | 0.028 | 0.024 | 0.022 |
| 20.75 | 0.037 | 0.027 | 0.029 | 0.022 | 0.020 | 0.018 |
| 21.25 | 0.009 | 0.018 | 0.023 | 0.018 | 0.016 | 0.015 |
| 21.75 | 0.008 | 0.028 | 0.018 | 0.014 | 0.013 | 0.012 |
| 22.25 | 0.047 | 0.040 | 0.013 | 0.011 | 0.010 | 0.010 |
| 22.75 | 0.050 | 0.024 | 0.009 | 0.009 | 0.008 | 0.009 |
| 23.25 | 0.009 | 0.009 | 0.007 | 0.007 | 0.007 | 0.007 |
| 23.75 | 0.000 | 0.004 | 0.005 | 0.006 | 0.006 | 0.006 |
| 24.25 | 0.000 | 0.003 | 0.004 | 0.005 | 0.005 | 0.005 |
| 24.75 | 0.000 | 0.002 | 0.003 | 0.004 | 0.004 | 0.004 |
| 25.25 | 0.000 | 0.002 | 0.003 | 0.003 | 0.004 | 0.004 |
| 25.75 | 0.000 | 0.001 | 0.002 | 0.003 | 0.003 | 0.003 |
| 26.25 | 0.000 | 0.001 | 0.002 | 0.002 | 0.003 | 0.003 |

The spectrum of Cr in 1/THz, smoothed by a Gaussian of σ = 0.30 THz, up to 26.2 THz and without the empty rows:

| THz | Harmonic | 300 K | 750 K | 1200 K | 1625 K | 2075 K |
| --- | --- | --- | --- | --- | --- | --- |
| 0.25 | 0.003 | 0.000 | 0.001 | 0.002 | 0.001 | 0.001 |
| 0.75 | 0.000 | 0.000 | 0.005 | 0.005 | 0.006 | 0.007 |
| 1.25 | 0.004 | 0.006 | 0.015 | 0.018 | 0.019 | 0.021 |
| 1.75 | 0.023 | 0.022 | 0.027 | 0.033 | 0.035 | 0.036 |
| 2.25 | 0.035 | 0.029 | 0.029 | 0.032 | 0.034 | 0.039 |
| 2.75 | 0.052 | 0.038 | 0.034 | 0.037 | 0.039 | 0.045 |
| 3.25 | 0.051 | 0.051 | 0.046 | 0.047 | 0.052 | 0.055 |
| 3.75 | 0.048 | 0.060 | 0.054 | 0.052 | 0.057 | 0.063 |
| 4.25 | 0.037 | 0.042 | 0.050 | 0.058 | 0.064 | 0.073 |
| 4.75 | 0.030 | 0.035 | 0.058 | 0.067 | 0.072 | 0.080 |
| 5.25 | 0.048 | 0.058 | 0.069 | 0.075 | 0.078 | 0.088 |
| 5.75 | 0.067 | 0.068 | 0.075 | 0.085 | 0.090 | 0.093 |
| 6.25 | 0.055 | 0.070 | 0.090 | 0.096 | 0.099 | 0.095 |
| 6.75 | 0.128 | 0.119 | 0.106 | 0.100 | 0.098 | 0.098 |
| 7.25 | 0.127 | 0.122 | 0.100 | 0.097 | 0.097 | 0.105 |
| 7.75 | 0.092 | 0.101 | 0.097 | 0.103 | 0.102 | 0.103 |
| 8.25 | 0.094 | 0.099 | 0.104 | 0.106 | 0.103 | 0.100 |
| 8.75 | 0.072 | 0.098 | 0.100 | 0.097 | 0.098 | 0.092 |
| 9.25 | 0.100 | 0.098 | 0.084 | 0.086 | 0.091 | 0.085 |
| 9.75 | 0.076 | 0.081 | 0.084 | 0.084 | 0.085 | 0.079 |
| 10.25 | 0.083 | 0.084 | 0.088 | 0.078 | 0.077 | 0.073 |
| 10.75 | 0.092 | 0.079 | 0.079 | 0.073 | 0.070 | 0.065 |
| 11.25 | 0.075 | 0.065 | 0.068 | 0.068 | 0.061 | 0.055 |
| 11.75 | 0.043 | 0.056 | 0.062 | 0.059 | 0.050 | 0.045 |
| 12.25 | 0.074 | 0.058 | 0.052 | 0.046 | 0.041 | 0.038 |
| 12.75 | 0.062 | 0.040 | 0.041 | 0.040 | 0.037 | 0.033 |
| 13.25 | 0.028 | 0.032 | 0.037 | 0.036 | 0.034 | 0.031 |
| 13.75 | 0.033 | 0.031 | 0.033 | 0.032 | 0.030 | 0.027 |
| 14.25 | 0.025 | 0.025 | 0.029 | 0.028 | 0.026 | 0.025 |
| 14.75 | 0.016 | 0.019 | 0.027 | 0.025 | 0.024 | 0.024 |
| 15.25 | 0.013 | 0.020 | 0.025 | 0.023 | 0.022 | 0.022 |
| 15.75 | 0.023 | 0.031 | 0.022 | 0.020 | 0.020 | 0.020 |
| 16.25 | 0.040 | 0.034 | 0.021 | 0.019 | 0.019 | 0.018 |
| 16.75 | 0.031 | 0.024 | 0.020 | 0.018 | 0.018 | 0.018 |
| 17.25 | 0.021 | 0.021 | 0.019 | 0.018 | 0.016 | 0.016 |
| 17.75 | 0.021 | 0.019 | 0.018 | 0.017 | 0.015 | 0.015 |
| 18.25 | 0.016 | 0.015 | 0.016 | 0.016 | 0.015 | 0.014 |
| 18.75 | 0.017 | 0.017 | 0.016 | 0.014 | 0.013 | 0.013 |
| 19.25 | 0.019 | 0.016 | 0.015 | 0.013 | 0.012 | 0.012 |
| 19.75 | 0.016 | 0.014 | 0.013 | 0.011 | 0.010 | 0.011 |
| 20.25 | 0.010 | 0.011 | 0.012 | 0.010 | 0.010 | 0.009 |
| 20.75 | 0.006 | 0.008 | 0.011 | 0.009 | 0.008 | 0.008 |
| 21.25 | 0.002 | 0.008 | 0.010 | 0.007 | 0.007 | 0.007 |
| 21.75 | 0.006 | 0.018 | 0.008 | 0.006 | 0.005 | 0.006 |
| 22.25 | 0.036 | 0.028 | 0.006 | 0.004 | 0.004 | 0.005 |
| 22.75 | 0.041 | 0.017 | 0.004 | 0.004 | 0.004 | 0.004 |
| 23.25 | 0.008 | 0.005 | 0.003 | 0.003 | 0.003 | 0.003 |
| 23.75 | 0.000 | 0.002 | 0.002 | 0.002 | 0.003 | 0.003 |
| 24.25 | 0.000 | 0.001 | 0.002 | 0.002 | 0.002 | 0.003 |
| 24.75 | 0.000 | 0.001 | 0.002 | 0.002 | 0.002 | 0.002 |
| 25.25 | 0.000 | 0.001 | 0.001 | 0.002 | 0.002 | 0.002 |
| 25.75 | 0.000 | 0.001 | 0.001 | 0.001 | 0.002 | 0.002 |
| 26.25 | 0.000 | 0.000 | 0.001 | 0.001 | 0.002 | 0.002 |

The spectrum of In in 1/THz, smoothed by a Gaussian of σ = 0.30 THz, up to 26.2 THz and without the empty rows:

| THz | Harmonic | 300 K | 750 K | 1200 K | 1625 K | 2075 K |
| --- | --- | --- | --- | --- | --- | --- |
| 0.25 | 0.006 | 0.000 | 0.001 | 0.002 | 0.002 | 0.002 |
| 0.75 | 0.001 | 0.001 | 0.006 | 0.008 | 0.009 | 0.013 |
| 1.25 | 0.009 | 0.012 | 0.024 | 0.032 | 0.038 | 0.046 |
| 1.75 | 0.046 | 0.049 | 0.059 | 0.077 | 0.084 | 0.102 |
| 2.25 | 0.082 | 0.091 | 0.090 | 0.108 | 0.119 | 0.148 |
| 2.75 | 0.111 | 0.123 | 0.132 | 0.153 | 0.173 | 0.208 |
| 3.25 | 0.168 | 0.169 | 0.213 | 0.242 | 0.259 | 0.259 |
| 3.75 | 0.249 | 0.243 | 0.275 | 0.275 | 0.267 | 0.237 |
| 4.25 | 0.271 | 0.250 | 0.248 | 0.216 | 0.200 | 0.196 |
| 4.75 | 0.193 | 0.187 | 0.185 | 0.167 | 0.166 | 0.158 |
| 5.25 | 0.156 | 0.164 | 0.150 | 0.138 | 0.139 | 0.126 |
| 5.75 | 0.139 | 0.145 | 0.122 | 0.121 | 0.112 | 0.101 |
| 6.25 | 0.101 | 0.110 | 0.106 | 0.101 | 0.087 | 0.076 |
| 6.75 | 0.109 | 0.108 | 0.082 | 0.068 | 0.059 | 0.053 |
| 7.25 | 0.091 | 0.077 | 0.049 | 0.040 | 0.038 | 0.037 |
| 7.75 | 0.041 | 0.040 | 0.030 | 0.029 | 0.028 | 0.028 |
| 8.25 | 0.019 | 0.022 | 0.024 | 0.023 | 0.023 | 0.023 |
| 8.75 | 0.012 | 0.018 | 0.019 | 0.019 | 0.020 | 0.019 |
| 9.25 | 0.017 | 0.019 | 0.016 | 0.017 | 0.018 | 0.017 |
| 9.75 | 0.019 | 0.018 | 0.015 | 0.016 | 0.016 | 0.015 |
| 10.25 | 0.017 | 0.016 | 0.015 | 0.014 | 0.015 | 0.014 |
| 10.75 | 0.014 | 0.013 | 0.014 | 0.013 | 0.013 | 0.012 |
| 11.25 | 0.011 | 0.012 | 0.012 | 0.011 | 0.011 | 0.010 |
| 11.75 | 0.007 | 0.009 | 0.011 | 0.010 | 0.009 | 0.008 |
| 12.25 | 0.008 | 0.009 | 0.010 | 0.008 | 0.008 | 0.007 |
| 12.75 | 0.009 | 0.009 | 0.008 | 0.007 | 0.007 | 0.007 |
| 13.25 | 0.007 | 0.008 | 0.007 | 0.007 | 0.007 | 0.006 |
| 13.75 | 0.008 | 0.007 | 0.007 | 0.006 | 0.006 | 0.006 |
| 14.25 | 0.006 | 0.006 | 0.006 | 0.006 | 0.006 | 0.005 |
| 14.75 | 0.006 | 0.005 | 0.005 | 0.005 | 0.006 | 0.005 |
| 15.25 | 0.004 | 0.004 | 0.005 | 0.005 | 0.005 | 0.005 |
| 15.75 | 0.004 | 0.005 | 0.005 | 0.005 | 0.005 | 0.005 |
| 16.25 | 0.005 | 0.005 | 0.005 | 0.005 | 0.005 | 0.005 |
| 16.75 | 0.005 | 0.006 | 0.005 | 0.005 | 0.005 | 0.004 |
| 17.25 | 0.008 | 0.008 | 0.005 | 0.005 | 0.004 | 0.004 |
| 17.75 | 0.007 | 0.006 | 0.005 | 0.005 | 0.004 | 0.003 |
| 18.25 | 0.004 | 0.005 | 0.004 | 0.004 | 0.004 | 0.003 |
| 18.75 | 0.006 | 0.005 | 0.004 | 0.004 | 0.003 | 0.003 |
| 19.25 | 0.005 | 0.004 | 0.003 | 0.003 | 0.003 | 0.003 |
| 19.75 | 0.004 | 0.004 | 0.003 | 0.003 | 0.002 | 0.002 |
| 20.25 | 0.003 | 0.003 | 0.002 | 0.002 | 0.002 | 0.002 |
| 20.75 | 0.003 | 0.002 | 0.002 | 0.002 | 0.002 | 0.002 |
| 21.25 | 0.001 | 0.001 | 0.002 | 0.001 | 0.001 | 0.001 |
| 21.75 | 0.000 | 0.001 | 0.001 | 0.001 | 0.001 | 0.001 |
| 22.25 | 0.001 | 0.001 | 0.001 | 0.001 | 0.001 | 0.001 |
| 22.75 | 0.001 | 0.001 | 0.001 | 0.001 | 0.001 | 0.001 |
| 23.25 | 0.000 | 0.000 | 0.001 | 0.001 | 0.001 | 0.001 |
| 23.75 | 0.000 | 0.000 | 0.000 | 0.001 | 0.001 | 0.001 |
| 24.25 | 0.000 | 0.000 | 0.000 | 0.000 | 0.001 | 0.001 |
| 24.75 | 0.000 | 0.000 | 0.000 | 0.000 | 0.000 | 0.001 |

The spectrum of Er in 1/THz, smoothed by a Gaussian of σ = 0.30 THz, up to 26.2 THz and without the empty rows:

| THz | Harmonic | 300 K | 750 K | 1200 K | 1625 K | 2075 K |
| --- | --- | --- | --- | --- | --- | --- |
| 0.25 | 0.008 | 0.000 | 0.004 | 0.007 | 0.005 | 0.006 |
| 0.75 | 0.001 | 0.002 | 0.021 | 0.025 | 0.025 | 0.030 |
| 1.25 | 0.024 | 0.032 | 0.074 | 0.088 | 0.092 | 0.103 |
| 1.75 | 0.139 | 0.137 | 0.149 | 0.187 | 0.198 | 0.217 |
| 2.25 | 0.219 | 0.218 | 0.233 | 0.265 | 0.292 | 0.314 |
| 2.75 | 0.269 | 0.294 | 0.324 | 0.325 | 0.335 | 0.341 |
| 3.25 | 0.327 | 0.338 | 0.314 | 0.297 | 0.289 | 0.271 |
| 3.75 | 0.270 | 0.263 | 0.237 | 0.217 | 0.208 | 0.186 |
| 4.25 | 0.186 | 0.175 | 0.168 | 0.147 | 0.140 | 0.129 |
| 4.75 | 0.128 | 0.117 | 0.116 | 0.104 | 0.102 | 0.095 |
| 5.25 | 0.097 | 0.102 | 0.091 | 0.079 | 0.074 | 0.067 |
| 5.75 | 0.094 | 0.093 | 0.067 | 0.059 | 0.052 | 0.049 |
| 6.25 | 0.047 | 0.048 | 0.045 | 0.043 | 0.037 | 0.036 |
| 6.75 | 0.039 | 0.041 | 0.032 | 0.030 | 0.026 | 0.027 |
| 7.25 | 0.041 | 0.036 | 0.022 | 0.021 | 0.020 | 0.021 |
| 7.75 | 0.021 | 0.020 | 0.015 | 0.016 | 0.016 | 0.017 |
| 8.25 | 0.011 | 0.012 | 0.013 | 0.014 | 0.013 | 0.014 |
| 8.75 | 0.007 | 0.010 | 0.011 | 0.011 | 0.011 | 0.011 |
| 9.25 | 0.011 | 0.010 | 0.009 | 0.009 | 0.009 | 0.009 |
| 9.75 | 0.008 | 0.007 | 0.007 | 0.007 | 0.007 | 0.007 |
| 10.25 | 0.006 | 0.006 | 0.006 | 0.006 | 0.006 | 0.006 |
| 10.75 | 0.004 | 0.004 | 0.005 | 0.005 | 0.005 | 0.005 |
| 11.25 | 0.004 | 0.004 | 0.004 | 0.004 | 0.004 | 0.004 |
| 11.75 | 0.003 | 0.003 | 0.004 | 0.004 | 0.004 | 0.004 |
| 12.25 | 0.003 | 0.003 | 0.003 | 0.003 | 0.003 | 0.003 |
| 12.75 | 0.003 | 0.003 | 0.003 | 0.003 | 0.003 | 0.003 |
| 13.25 | 0.002 | 0.003 | 0.002 | 0.002 | 0.002 | 0.002 |
| 13.75 | 0.003 | 0.003 | 0.002 | 0.002 | 0.002 | 0.002 |
| 14.25 | 0.002 | 0.002 | 0.002 | 0.002 | 0.002 | 0.002 |
| 14.75 | 0.001 | 0.001 | 0.002 | 0.002 | 0.002 | 0.002 |
| 15.25 | 0.001 | 0.001 | 0.002 | 0.001 | 0.002 | 0.002 |
| 15.75 | 0.001 | 0.001 | 0.001 | 0.001 | 0.001 | 0.001 |
| 16.25 | 0.001 | 0.001 | 0.001 | 0.001 | 0.001 | 0.001 |
| 16.75 | 0.001 | 0.001 | 0.001 | 0.001 | 0.001 | 0.001 |
| 17.25 | 0.001 | 0.001 | 0.001 | 0.001 | 0.001 | 0.001 |
| 17.75 | 0.001 | 0.001 | 0.001 | 0.001 | 0.001 | 0.001 |
| 18.25 | 0.001 | 0.001 | 0.001 | 0.001 | 0.001 | 0.001 |
| 18.75 | 0.001 | 0.001 | 0.001 | 0.001 | 0.001 | 0.001 |
| 19.25 | 0.001 | 0.001 | 0.001 | 0.001 | 0.001 | 0.001 |
| 19.75 | 0.001 | 0.001 | 0.001 | 0.001 | 0.001 | 0.001 |
| 20.25 | 0.001 | 0.001 | 0.001 | 0.001 | 0.001 | 0.001 |
| 20.75 | 0.001 | 0.001 | 0.001 | 0.001 | 0.001 | 0.001 |
| 22.25 | 0.000 | 0.001 | 0.000 | 0.000 | 0.000 | 0.000 |
| 22.75 | 0.001 | 0.000 | 0.000 | 0.000 | 0.000 | 0.000 |

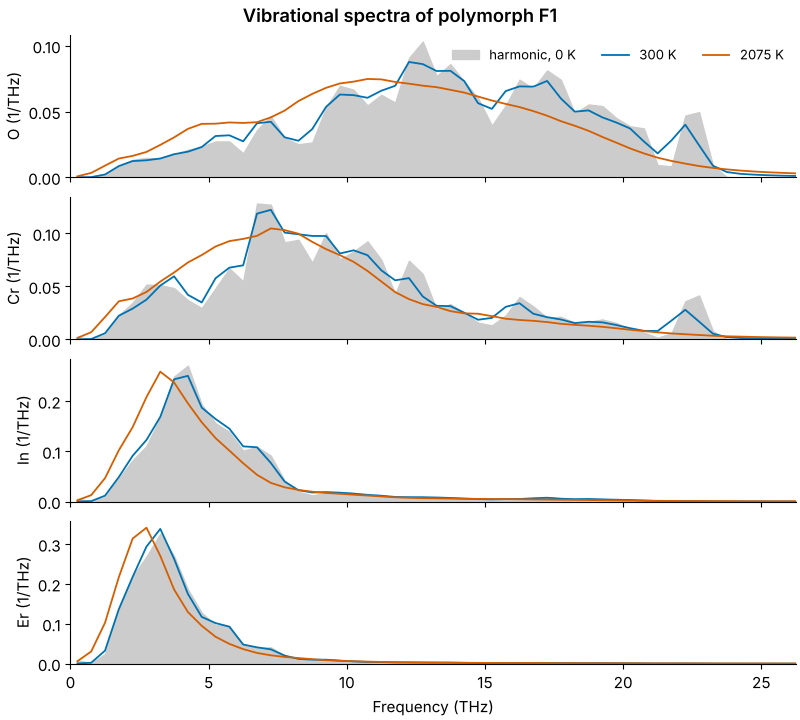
Each element's vibrational spectrum in polymorph F1, from its velocities at 300 and 2075 K, over the harmonic spectrum of the same box at 0 K (grey). Each curve has an area of 1.

Each element's mean frequency is the first moment of its spectrum before smoothing, from 0.2 THz to a quarter above the highest harmonic mode. Broad tails count in it, so it can rise while the peaks fall. The table has it in THz, with the error from the scatter between parts of the run, and its change from the harmonic one.

| Element | Harmonic | 300 K | 750 K | 1200 K | 1625 K | 2075 K |
| --- | --- | --- | --- | --- | --- | --- |
| O | 13.57 | 13.43 ± 0.03 (−1.0%) | 12.96 ± 0.05 (−4.5%) | 12.59 ± 0.02 (−7.2%) | 12.32 ± 0.03 (−9.2%) | 12.03 ± 0.03 (−11.4%) |
| Cr | 9.96 | 9.82 ± 0.04 (−1.5%) | 9.40 ± 0.02 (−5.6%) | 9.13 ± 0.01 (−8.4%) | 8.95 ± 0.03 (−10.1%) | 8.77 ± 0.03 (−11.9%) |
| In | 5.46 | 5.48 ± 0.04 (+0.3%) | 5.26 ± 0.02 (−3.8%) | 5.09 ± 0.04 (−6.9%) | 4.99 ± 0.02 (−8.7%) | 4.81 ± 0.01 (−12.0%) |
| Er | 4.00 | 4.01 ± 0.01 (+0.1%) | 3.81 ± 0.02 (−4.9%) | 3.70 ± 0.02 (−7.6%) | 3.63 ± 0.01 (−9.4%) | 3.57 ± 0.02 (−10.8%) |

In the runs beside the melt the potential warned, for 1% of the configurations, that its answers are less reliable.

Further known sources of error: a numerical error that none of the above covers.

## Valence photoemission of ErCrInO5, polymorph F1

An X-ray ejects a valence electron from close to a nucleus, where its orbital is much as in the free atom. So the spectrum is the density of filled states, with each element's s, p, d and f parts weighted by that atomic shell's cross-section: I(E) = Σ (σ/s) × D(E), with s the share that is explained below. The weights fall at different rates as the photons harden, so two photon energies tell the orbitals apart.

The states are from r²SCAN+U, at a cutoff of 500 eV, on the structure that r²SCAN+rVV10 relaxed, and are repeated in LAK, a meta-GGA of another design, for an error bar. Their energies are Kohn–Sham levels, which put localised bands at too small a binding energy. Spin–orbit splitting, satellites, lifetimes and the angle of emission are left out. Spectra are broadened to 0.6 eV at half height.

A cross-section is for a whole electron, while D(E) counts only the part of each state that lies inside the atoms' spheres. So each cross-section is divided by the share of the free atom's orbital that lies inside the same sphere. That is rough where the share is small, as for a cation's empty outer shells.

Nothing bound by more than 34 eV is shown. The line of Er 4f is missing too, since that shell is frozen, though it would lie among these bands and could be the tallest.

Ordering of polymorph F1: F1-1, Pmc21, 32 atoms, standing for orderings with 100% of the polymorph's weight at 300 K. Taken as metals: ErCrO4. The 4f shell of Er is frozen in the core, without spin.

Spins in F1-1 are parallel (ferromagnetic), as relaxed, which need not be the lowest order; in ErCrO4 are parallel (ferromagnetic), as relaxed, which need not be the lowest order; in ErCrO3 are parallel (ferromagnetic), as relaxed, which need not be the lowest order. U − J is 1.8 eV on Cr (set by half of HSE06's gap), in r²SCAN and LAK alike. The orbitals' filling isn't controlled, so a shell that can be filled in several ways need not be in the lowest, or in the same one in every run. There is no Hubbard U in ErCrO4, since metals and phases without spin get none, so a comparison between a phase with it and one without mixes two methods, which ± leaves out.

For reference, ErCrO4, In2O3 and ErCrO3 are relaxed in the same way and put through the same calculation, but for the U. They made up the lowest mixture of competing phases at 0 K in the learned potential of the structure search. DFT may favour another mixture, so a sample that split could hold other phases, with other spectra.

The cross-sections are calculated for free atoms in their ground configurations, in the Hartree–Fock–Slater model, without relativity. For each electron of a shell l they are σ = (4π²αω/3)[l R(l − 1)² + (l + 1) R(l + 1)²]/(2l + 1), with R the radial dipole integral to the continuum. Each orbital is given the cross-section of the element's outermost shell of that kind. Where the filled s or p shell beneath is in the valence too, states within 6 eV of that deep band's peak are given the deep shell's cross-section instead. A d or f part with no such shell in the valence is mostly the neighbours' tails, and gets no weight.

| Shell | Level in the free atom (eV) | Barns per electron at 1.5 keV | Barns per electron at 6 keV | Radius set for the sphere (Å) | Share inside it |
| --- | --- | --- | --- | --- | --- |
| O 2s | -29.2 | 934 | 18.3 | 0.85 | 0.85 |
| O 2p | -14.2 | 63.5 | 0.31 | 0.85 | 0.778 |
| Cr 4s | -5.9 | 211 | 9.93 | 1.39 | 0.279 |
| Cr 4p | -3.2 | 46.3 | 0.737 | 1.39 | 0.0743 |
| Cr 3d | -6.5 | 173 | 0.605 | 1.39 | 0.927 |
| In 5s | -10.2 | 504 | 34.4 | 1.42 | 0.597 |
| In 5p | -4.7 | 265 | 11.4 | 1.42 | 0.294 |
| In 4d | -26.2 | 3090 | 38.9 | 1.42 | 0.992 |
| Er 6s | -5.1 | 170 | 12.6 | 1.45 | 0.146 |
| Er 6p | -2.9 | 71.7 | 4.4 | 1.45 | 0.0349 |
| Er 5p | -29.9 | 1940 | 119 | 1.45 | 0.973 |
| Er 5d | -4.1 | 707 | 18.3 | 1.45 | 0.619 |

### ErCrInO5, polymorph F1, ordering F1-1

In r²SCAN+U, on a 5×4×3 mesh, the highest filled level is at 4.1940 eV. The settings and the last cycles are below, and then, as a sample of VASP's projections, those of the highest filled band of spin up at the first k-point. The atoms are 20 O, 4 Cr, 4 In, 4 Er, in that order.

```
ENCUT = 500
ISMEAR = 0
SIGMA = 0.03
ISPIN = 2
LDAU = True
LDAUL = -1 2 -1 -1
LDAUU = 0.0 1.8 0.0 0.0
METAGGA = R2SCAN
LORBIT = 1
RWIGS = 0.85 1.39 1.42 1.45

       N       E                     dE             d eps       ncg     rms          rms(c)
DAV:  26    -0.492508674777E+03   -0.38159E-04   -0.42644E-04 12096   0.124E-01    0.738E-03
DAV:  27    -0.492508700925E+03   -0.26147E-04   -0.22212E-04 11584   0.118E-01
   1 F= -.49250870E+03 E0= -.49250870E+03  d E =-.732515E-58  mag=     8.0000

band   136 # energy    4.19404938 # occ.  1.00000000
ion      s     py     pz     px    dxy    dyz    dz2    dxz  x2-y2  fy3x2   fxyz   fyz2    fz3   fxz2   fzx2    fx3    tot
    1  0.000  0.000  0.000  0.001  0.000  0.000  0.000  0.000  0.000  0.000  0.000  0.000  0.000  0.000  0.000  0.000  0.001
    2  0.000  0.000  0.000  0.002  0.000  0.000  0.000  0.000  0.000  0.000  0.000  0.000  0.000  0.000  0.000  0.000  0.002
    3  0.000  0.011  0.000  0.035  0.000  0.000  0.000  0.000  0.000  0.000  0.000  0.000  0.000  0.000  0.000  0.000  0.046
    4  0.000  0.000  0.000  0.000  0.000  0.000  0.000  0.000  0.000  0.000  0.000  0.000  0.000  0.000  0.000  0.000  0.000
    5  0.000  0.000  0.000  0.000  0.000  0.000  0.000  0.000  0.000  0.000  0.000  0.000  0.000  0.000  0.000  0.000  0.000
    6  0.000  0.000  0.000  0.001  0.000  0.000  0.000  0.000  0.000  0.000  0.000  0.000  0.000  0.000  0.000  0.000  0.001
    7  0.000  0.013  0.016  0.022  0.000  0.000  0.000  0.000  0.000  0.000  0.000  0.000  0.000  0.000  0.000  0.000  0.051
    8  0.000  0.011  0.000  0.035  0.000  0.000  0.000  0.000  0.000  0.000  0.000  0.000  0.000  0.000  0.000  0.000  0.046
    9  0.000  0.013  0.016  0.022  0.000  0.000  0.000  0.000  0.000  0.000  0.000  0.000  0.000  0.000  0.000  0.000  0.051
   10  0.000  0.000  0.000  0.000  0.000  0.000  0.000  0.000  0.000  0.000  0.000  0.000  0.000  0.000  0.000  0.000  0.000
   11  0.000  0.013  0.016  0.022  0.000  0.000  0.000  0.000  0.000  0.000  0.000  0.000  0.000  0.000  0.000  0.000  0.051
   12  0.000  0.011  0.000  0.035  0.000  0.000  0.000  0.000  0.000  0.000  0.000  0.000  0.000  0.000  0.000  0.000  0.046
   13  0.000  0.011  0.000  0.035  0.000  0.000  0.000  0.000  0.000  0.000  0.000  0.000  0.000  0.000  0.000  0.000  0.046
   14  0.000  0.013  0.016  0.022  0.000  0.000  0.000  0.000  0.000  0.000  0.000  0.000  0.000  0.000  0.000  0.000  0.051
   15  0.000  0.000  0.000  0.002  0.000  0.000  0.000  0.000  0.000  0.000  0.000  0.000  0.000  0.000  0.000  0.000  0.002
   16  0.000  0.000  0.000  0.000  0.000  0.000  0.000  0.000  0.000  0.000  0.000  0.000  0.000  0.000  0.000  0.000  0.000
   17  0.000  0.004  0.012  0.001  0.000  0.000  0.000  0.000  0.000  0.000  0.000  0.000  0.000  0.000  0.000  0.000  0.017
   18  0.000  0.004  0.012  0.001  0.000  0.000  0.000  0.000  0.000  0.000  0.000  0.000  0.000  0.000  0.000  0.000  0.017
   19  0.000  0.004  0.012  0.001  0.000  0.000  0.000  0.000  0.000  0.000  0.000  0.000  0.000  0.000  0.000  0.000  0.017
   20  0.000  0.004  0.012  0.001  0.000  0.000  0.000  0.000  0.000  0.000  0.000  0.000  0.000  0.000  0.000  0.000  0.017
   21  0.000  0.000  0.000  0.000  0.010  0.006  0.034  0.020  0.015  0.000  0.000  0.000  0.000  0.000  0.000  0.000  0.086
   22  0.000  0.000  0.000  0.000  0.010  0.006  0.034  0.020  0.015  0.000  0.000  0.000  0.000  0.000  0.000  0.000  0.086
   23  0.000  0.000  0.000  0.000  0.010  0.006  0.034  0.020  0.015  0.000  0.000  0.000  0.000  0.000  0.000  0.000  0.086
   24  0.000  0.000  0.000  0.000  0.010  0.006  0.034  0.020  0.015  0.000  0.000  0.000  0.000  0.000  0.000  0.000  0.086
   25  0.000  0.000  0.000  0.001  0.000  0.000  0.000  0.006  0.000  0.000  0.000  0.000  0.000  0.001  0.000  0.000  0.008
   26  0.000  0.000  0.000  0.002  0.002  0.000  0.000  0.010  0.000  0.000  0.000  0.000  0.000  0.000  0.000  0.000  0.014
   27  0.000  0.000  0.000  0.001  0.000  0.000  0.000  0.006  0.000  0.000  0.000  0.000  0.000  0.001  0.000  0.000  0.008
   28  0.000  0.000  0.000  0.002  0.002  0.000  0.000  0.010  0.000  0.000  0.000  0.000  0.000  0.000  0.000  0.000  0.014
   29  0.000  0.000  0.000  0.004  0.001  0.000  0.000  0.000  0.000  0.000  0.000  0.000  0.000  0.000  0.000  0.002  0.007
   30  0.000  0.000  0.000  0.000  0.000  0.000  0.000  0.000  0.000  0.000  0.000  0.000  0.000  0.000  0.000  0.000  0.001
   31  0.000  0.000  0.000  0.000  0.000  0.000  0.000  0.000  0.000  0.000  0.000  0.000  0.000  0.000  0.000  0.000  0.001
   32  0.000  0.000  0.000  0.004  0.001  0.000  0.000  0.000  0.000  0.000  0.000  0.000  0.000  0.000  0.000  0.002  0.007
tot    0.000  0.112  0.115  0.252  0.047  0.024  0.135  0.112  0.060  0.000  0.000  0.000  0.001  0.003  0.000  0.005  0.867
```

In LAK+U, on a 5×4×3 mesh, the highest filled level is at 4.3015 eV. The settings and the last cycles are below, and then, as a sample of VASP's projections, those of the highest filled band of spin up at the first k-point. The atoms are 20 O, 4 Cr, 4 In, 4 Er, in that order.

```
ENCUT = 500
ISMEAR = 0
SIGMA = 0.03
ISPIN = 2
LDAU = True
LDAUL = -1 2 -1 -1
LDAUU = 0.0 1.8 0.0 0.0
METAGGA = LAK
LORBIT = 1
RWIGS = 0.85 1.39 1.42 1.45

       N       E                     dE             d eps       ncg     rms          rms(c)
DAV:  27     0.144471855932E+03   -0.50945E-04   -0.30567E-04 13200   0.143E-01    0.161E-02
DAV:  28     0.144471839343E+03   -0.16589E-04   -0.12321E-04 11088   0.109E-01
   1 F= 0.14447184E+03 E0= 0.14447184E+03  d E =-.359287E-17  mag=     8.0000

band   136 # energy    4.30146619 # occ.  1.00000000
ion      s     py     pz     px    dxy    dyz    dz2    dxz  x2-y2  fy3x2   fxyz   fyz2    fz3   fxz2   fzx2    fx3    tot
    1  0.000  0.000  0.000  0.001  0.000  0.000  0.000  0.000  0.000  0.000  0.000  0.000  0.000  0.000  0.000  0.000  0.001
    2  0.000  0.000  0.000  0.002  0.000  0.000  0.000  0.000  0.000  0.000  0.000  0.000  0.000  0.000  0.000  0.000  0.002
    3  0.000  0.010  0.000  0.039  0.000  0.000  0.000  0.000  0.000  0.000  0.000  0.000  0.000  0.000  0.000  0.000  0.049
    4  0.000  0.000  0.000  0.000  0.000  0.000  0.000  0.000  0.000  0.000  0.000  0.000  0.000  0.000  0.000  0.000  0.000
    5  0.000  0.000  0.000  0.000  0.000  0.000  0.000  0.000  0.000  0.000  0.000  0.000  0.000  0.000  0.000  0.000  0.000
    6  0.000  0.000  0.000  0.001  0.000  0.000  0.000  0.000  0.000  0.000  0.000  0.000  0.000  0.000  0.000  0.000  0.001
    7  0.000  0.013  0.017  0.023  0.000  0.000  0.000  0.000  0.000  0.000  0.000  0.000  0.000  0.000  0.000  0.000  0.053
    8  0.000  0.010  0.000  0.039  0.000  0.000  0.000  0.000  0.000  0.000  0.000  0.000  0.000  0.000  0.000  0.000  0.049
    9  0.000  0.013  0.017  0.023  0.000  0.000  0.000  0.000  0.000  0.000  0.000  0.000  0.000  0.000  0.000  0.000  0.053
   10  0.000  0.000  0.000  0.000  0.000  0.000  0.000  0.000  0.000  0.000  0.000  0.000  0.000  0.000  0.000  0.000  0.000
   11  0.000  0.013  0.017  0.023  0.000  0.000  0.000  0.000  0.000  0.000  0.000  0.000  0.000  0.000  0.000  0.000  0.053
   12  0.000  0.010  0.000  0.039  0.000  0.000  0.000  0.000  0.000  0.000  0.000  0.000  0.000  0.000  0.000  0.000  0.049
   13  0.000  0.010  0.000  0.039  0.000  0.000  0.000  0.000  0.000  0.000  0.000  0.000  0.000  0.000  0.000  0.000  0.049
   14  0.000  0.013  0.017  0.023  0.000  0.000  0.000  0.000  0.000  0.000  0.000  0.000  0.000  0.000  0.000  0.000  0.053
   15  0.000  0.000  0.000  0.002  0.000  0.000  0.000  0.000  0.000  0.000  0.000  0.000  0.000  0.000  0.000  0.000  0.002
   16  0.000  0.000  0.000  0.000  0.000  0.000  0.000  0.000  0.000  0.000  0.000  0.000  0.000  0.000  0.000  0.000  0.000
   17  0.000  0.005  0.014  0.001  0.000  0.000  0.000  0.000  0.000  0.000  0.000  0.000  0.000  0.000  0.000  0.000  0.020
   18  0.000  0.005  0.014  0.001  0.000  0.000  0.000  0.000  0.000  0.000  0.000  0.000  0.000  0.000  0.000  0.000  0.020
   19  0.000  0.005  0.014  0.001  0.000  0.000  0.000  0.000  0.000  0.000  0.000  0.000  0.000  0.000  0.000  0.000  0.020
   20  0.000  0.005  0.014  0.001  0.000  0.000  0.000  0.000  0.000  0.000  0.000  0.000  0.000  0.000  0.000  0.000  0.020
   21  0.000  0.000  0.000  0.000  0.009  0.005  0.029  0.018  0.013  0.000  0.000  0.000  0.000  0.000  0.000  0.000  0.075
   22  0.000  0.000  0.000  0.000  0.009  0.005  0.029  0.018  0.013  0.000  0.000  0.000  0.000  0.000  0.000  0.000  0.075
   23  0.000  0.000  0.000  0.000  0.009  0.005  0.029  0.018  0.013  0.000  0.000  0.000  0.000  0.000  0.000  0.000  0.075
   24  0.000  0.000  0.000  0.000  0.009  0.005  0.029  0.018  0.013  0.000  0.000  0.000  0.000  0.000  0.000  0.000  0.075
   25  0.000  0.000  0.000  0.001  0.000  0.000  0.000  0.007  0.000  0.000  0.000  0.000  0.000  0.001  0.000  0.000  0.009
   26  0.000  0.000  0.000  0.002  0.002  0.000  0.000  0.010  0.000  0.000  0.000  0.000  0.000  0.000  0.000  0.000  0.015
   27  0.000  0.000  0.000  0.001  0.000  0.000  0.000  0.007  0.000  0.000  0.000  0.000  0.000  0.001  0.000  0.000  0.009
   28  0.000  0.000  0.000  0.002  0.002  0.000  0.000  0.010  0.000  0.000  0.000  0.000  0.000  0.000  0.000  0.000  0.015
   29  0.000  0.000  0.000  0.004  0.001  0.000  0.000  0.000  0.000  0.000  0.000  0.000  0.000  0.000  0.000  0.002  0.007
   30  0.000  0.000  0.000  0.000  0.000  0.000  0.000  0.000  0.000  0.000  0.000  0.000  0.000  0.000  0.000  0.000  0.001
   31  0.000  0.000  0.000  0.000  0.000  0.000  0.000  0.000  0.000  0.000  0.000  0.000  0.000  0.000  0.000  0.000  0.001
   32  0.000  0.000  0.000  0.004  0.001  0.000  0.000  0.000  0.000  0.000  0.000  0.000  0.000  0.000  0.000  0.002  0.007
tot    0.000  0.113  0.127  0.270  0.042  0.021  0.117  0.105  0.052  0.000  0.000  0.000  0.001  0.003  0.000  0.005  0.858
```

The filled states of r²SCAN+U, per eV and atom, summed from VASP's projections with a Gaussian of standard deviation 0.15 eV, and the two spectra in barns per eV and atom, are below. Rows with next to no filled states are left out.

| Binding energy (eV) | O s | O p | Cr s | Cr p | Cr d | Cr f | In s | In p | In d | In f | Er s | Er p | Er d | At 1.5 keV | At 6 keV |
| --- | --- | --- | --- | --- | --- | --- | --- | --- | --- | --- | --- | --- | --- | --- | --- |
| -0.2 | 0.000 | 0.005 | 0.000 | 0.000 | 0.005 | 0.000 | 0.000 | 0.000 | 0.000 | 0.000 | 0.000 | 0.000 | 0.000 | 10.6 | 0.157 |
| 0.0 | 0.000 | 0.042 | 0.000 | 0.001 | 0.047 | 0.000 | 0.000 | 0.001 | 0.002 | 0.000 | 0.000 | 0.001 | 0.001 | 29.7 | 0.436 |
| 0.2 | 0.000 | 0.120 | 0.001 | 0.003 | 0.132 | 0.002 | 0.001 | 0.002 | 0.004 | 0.001 | 0.001 | 0.002 | 0.003 | 55.1 | 0.802 |
| 0.4 | 0.001 | 0.178 | 0.002 | 0.005 | 0.151 | 0.004 | 0.001 | 0.003 | 0.006 | 0.001 | 0.001 | 0.002 | 0.004 | 77.2 | 1.13 |
| 0.6 | 0.001 | 0.265 | 0.001 | 0.005 | 0.099 | 0.007 | 0.001 | 0.003 | 0.010 | 0.001 | 0.001 | 0.003 | 0.005 | 97.3 | 1.47 |
| 0.8 | 0.001 | 0.430 | 0.001 | 0.006 | 0.076 | 0.011 | 0.001 | 0.004 | 0.015 | 0.002 | 0.001 | 0.004 | 0.008 | 120 | 1.9 |
| 1.0 | 0.002 | 0.502 | 0.002 | 0.008 | 0.078 | 0.012 | 0.001 | 0.005 | 0.017 | 0.003 | 0.001 | 0.005 | 0.010 | 138 | 2.31 |
| 1.2 | 0.002 | 0.512 | 0.002 | 0.009 | 0.072 | 0.012 | 0.001 | 0.007 | 0.017 | 0.004 | 0.001 | 0.006 | 0.012 | 147 | 2.59 |
| 1.4 | 0.002 | 0.503 | 0.002 | 0.010 | 0.054 | 0.011 | 0.002 | 0.009 | 0.015 | 0.004 | 0.001 | 0.006 | 0.014 | 152 | 2.84 |
| 1.6 | 0.003 | 0.556 | 0.002 | 0.013 | 0.048 | 0.011 | 0.002 | 0.011 | 0.013 | 0.005 | 0.001 | 0.007 | 0.017 | 160 | 3.16 |
| 1.8 | 0.003 | 0.626 | 0.002 | 0.017 | 0.055 | 0.012 | 0.002 | 0.011 | 0.014 | 0.006 | 0.002 | 0.009 | 0.022 | 169 | 3.46 |
| 2.0 | 0.003 | 0.575 | 0.002 | 0.017 | 0.058 | 0.010 | 0.002 | 0.011 | 0.012 | 0.005 | 0.003 | 0.008 | 0.023 | 170 | 3.58 |
| 2.2 | 0.003 | 0.514 | 0.003 | 0.017 | 0.060 | 0.009 | 0.003 | 0.012 | 0.011 | 0.005 | 0.003 | 0.007 | 0.024 | 166 | 3.58 |
| 2.4 | 0.004 | 0.499 | 0.003 | 0.018 | 0.064 | 0.008 | 0.003 | 0.015 | 0.010 | 0.005 | 0.004 | 0.006 | 0.025 | 162 | 3.59 |
| 2.6 | 0.004 | 0.476 | 0.003 | 0.019 | 0.064 | 0.008 | 0.003 | 0.017 | 0.009 | 0.004 | 0.005 | 0.005 | 0.024 | 158 | 3.59 |
| 2.8 | 0.004 | 0.427 | 0.004 | 0.017 | 0.061 | 0.007 | 0.004 | 0.018 | 0.008 | 0.003 | 0.005 | 0.005 | 0.021 | 149 | 3.51 |
| 3.0 | 0.004 | 0.379 | 0.005 | 0.016 | 0.059 | 0.006 | 0.005 | 0.018 | 0.007 | 0.003 | 0.004 | 0.005 | 0.018 | 140 | 3.35 |
| 3.2 | 0.004 | 0.340 | 0.007 | 0.015 | 0.065 | 0.004 | 0.007 | 0.015 | 0.007 | 0.002 | 0.003 | 0.004 | 0.015 | 133 | 3.2 |
| 3.4 | 0.004 | 0.335 | 0.007 | 0.015 | 0.083 | 0.003 | 0.007 | 0.013 | 0.007 | 0.002 | 0.002 | 0.004 | 0.014 | 135 | 3.18 |
| 3.6 | 0.005 | 0.365 | 0.010 | 0.018 | 0.107 | 0.003 | 0.007 | 0.013 | 0.008 | 0.002 | 0.002 | 0.005 | 0.014 | 144 | 3.29 |
| 3.8 | 0.005 | 0.380 | 0.014 | 0.018 | 0.121 | 0.003 | 0.006 | 0.013 | 0.008 | 0.002 | 0.003 | 0.004 | 0.014 | 153 | 3.49 |
| 4.0 | 0.006 | 0.389 | 0.016 | 0.018 | 0.118 | 0.002 | 0.006 | 0.015 | 0.009 | 0.002 | 0.004 | 0.005 | 0.015 | 159 | 3.69 |
| 4.2 | 0.005 | 0.381 | 0.014 | 0.018 | 0.119 | 0.002 | 0.007 | 0.018 | 0.009 | 0.002 | 0.005 | 0.004 | 0.016 | 158 | 3.77 |
| 4.4 | 0.005 | 0.356 | 0.012 | 0.016 | 0.118 | 0.002 | 0.007 | 0.019 | 0.008 | 0.001 | 0.005 | 0.004 | 0.015 | 150 | 3.65 |
| 4.6 | 0.004 | 0.308 | 0.013 | 0.012 | 0.106 | 0.002 | 0.008 | 0.019 | 0.006 | 0.001 | 0.004 | 0.003 | 0.013 | 133 | 3.34 |
| 4.8 | 0.003 | 0.251 | 0.015 | 0.009 | 0.088 | 0.001 | 0.007 | 0.017 | 0.005 | 0.001 | 0.003 | 0.002 | 0.010 | 112 | 2.91 |
| 5.0 | 0.002 | 0.184 | 0.014 | 0.006 | 0.071 | 0.001 | 0.007 | 0.012 | 0.003 | 0.000 | 0.002 | 0.002 | 0.007 | 90.8 | 2.54 |
| 5.2 | 0.003 | 0.130 | 0.010 | 0.004 | 0.053 | 0.001 | 0.014 | 0.007 | 0.002 | 0.000 | 0.002 | 0.001 | 0.005 | 76.8 | 2.46 |
| 5.4 | 0.004 | 0.116 | 0.007 | 0.003 | 0.038 | 0.001 | 0.030 | 0.004 | 0.002 | 0.001 | 0.001 | 0.001 | 0.004 | 72 | 2.67 |
| 5.6 | 0.004 | 0.110 | 0.005 | 0.003 | 0.029 | 0.001 | 0.038 | 0.003 | 0.002 | 0.001 | 0.001 | 0.001 | 0.004 | 70.6 | 2.89 |
| 5.8 | 0.003 | 0.105 | 0.004 | 0.003 | 0.028 | 0.001 | 0.040 | 0.002 | 0.002 | 0.001 | 0.001 | 0.001 | 0.003 | 66.7 | 2.86 |
| 6.0 | 0.003 | 0.092 | 0.003 | 0.003 | 0.028 | 0.001 | 0.036 | 0.002 | 0.001 | 0.001 | 0.001 | 0.001 | 0.003 | 56.8 | 2.46 |
| 6.2 | 0.002 | 0.062 | 0.002 | 0.002 | 0.024 | 0.001 | 0.024 | 0.001 | 0.001 | 0.000 | 0.000 | 0.001 | 0.002 | 41.2 | 1.78 |
| 6.4 | 0.001 | 0.032 | 0.001 | 0.001 | 0.015 | 0.000 | 0.012 | 0.001 | 0.000 | 0.000 | 0.000 | 0.000 | 0.001 | 24.2 | 1.03 |
| 6.6 | 0.000 | 0.010 | 0.000 | 0.000 | 0.005 | 0.000 | 0.004 | 0.000 | 0.000 | 0.000 | 0.000 | 0.000 | 0.000 | 10.8 | 0.459 |
| 6.8 | 0.000 | 0.001 | 0.000 | 0.000 | 0.001 | 0.000 | 0.001 | 0.000 | 0.000 | 0.000 | 0.000 | 0.000 | 0.000 | 3.51 | 0.148 |
| 12.0 | 0.001 | 0.000 | 0.000 | 0.000 | 0.000 | 0.000 | 0.000 | 0.000 | 0.006 | 0.000 | 0.000 | 0.000 | 0.000 | 160 | 2.09 |
| 12.2 | 0.011 | 0.003 | 0.000 | 0.000 | 0.000 | 0.000 | 0.000 | 0.000 | 0.102 | 0.000 | 0.000 | 0.000 | 0.000 | 521 | 6.76 |
| 12.4 | 0.031 | 0.009 | 0.000 | 0.001 | 0.001 | 0.000 | 0.000 | 0.000 | 0.320 | 0.000 | 0.000 | 0.001 | 0.001 | 1250 | 16.1 |
| 12.6 | 0.030 | 0.010 | 0.000 | 0.001 | 0.002 | 0.000 | 0.000 | 0.000 | 0.584 | 0.000 | 0.000 | 0.001 | 0.001 | 2550 | 32.5 |
| 12.8 | 0.034 | 0.019 | 0.001 | 0.002 | 0.003 | 0.000 | 0.000 | 0.001 | 1.532 | 0.000 | 0.000 | 0.001 | 0.001 | 4130 | 52.4 |
| 13.0 | 0.026 | 0.022 | 0.001 | 0.001 | 0.002 | 0.000 | 0.000 | 0.000 | 2.064 | 0.000 | 0.000 | 0.001 | 0.000 | 4580 | 58.1 |
| 13.2 | 0.009 | 0.011 | 0.000 | 0.000 | 0.001 | 0.000 | 0.000 | 0.000 | 1.029 | 0.000 | 0.000 | 0.001 | 0.000 | 3200 | 40.6 |
| 13.4 | 0.001 | 0.001 | 0.000 | 0.000 | 0.000 | 0.000 | 0.000 | 0.000 | 0.135 | 0.000 | 0.000 | 0.000 | 0.000 | 1350 | 17.1 |
| 13.6 | 0.000 | 0.000 | 0.000 | 0.000 | 0.000 | 0.000 | 0.000 | 0.000 | 0.004 | 0.000 | 0.000 | 0.000 | 0.000 | 332 | 4.2 |
| 17.0 | 0.015 | 0.000 | 0.000 | 0.001 | 0.001 | 0.000 | 0.000 | 0.000 | 0.000 | 0.000 | 0.000 | 0.001 | 0.000 | 93.4 | 2.24 |
| 17.2 | 0.144 | 0.001 | 0.001 | 0.005 | 0.006 | 0.002 | 0.000 | 0.001 | 0.002 | 0.000 | 0.000 | 0.010 | 0.001 | 273 | 6.57 |
| 17.4 | 0.416 | 0.002 | 0.002 | 0.012 | 0.014 | 0.004 | 0.001 | 0.005 | 0.013 | 0.001 | 0.000 | 0.033 | 0.002 | 522 | 12.5 |
| 17.6 | 0.543 | 0.002 | 0.001 | 0.013 | 0.012 | 0.005 | 0.003 | 0.009 | 0.028 | 0.002 | 0.001 | 0.046 | 0.004 | 720 | 17 |
| 17.8 | 0.547 | 0.002 | 0.002 | 0.013 | 0.013 | 0.005 | 0.004 | 0.008 | 0.032 | 0.002 | 0.001 | 0.037 | 0.005 | 833 | 19 |
| 18.0 | 0.666 | 0.002 | 0.004 | 0.017 | 0.020 | 0.005 | 0.005 | 0.008 | 0.040 | 0.002 | 0.002 | 0.030 | 0.007 | 893 | 19.6 |
| 18.2 | 0.684 | 0.002 | 0.006 | 0.018 | 0.024 | 0.006 | 0.008 | 0.007 | 0.042 | 0.002 | 0.002 | 0.020 | 0.005 | 856 | 18.3 |
| 18.4 | 0.541 | 0.001 | 0.007 | 0.015 | 0.020 | 0.005 | 0.008 | 0.006 | 0.029 | 0.001 | 0.002 | 0.012 | 0.003 | 674 | 14.2 |
| 18.6 | 0.242 | 0.001 | 0.005 | 0.008 | 0.008 | 0.002 | 0.004 | 0.003 | 0.011 | 0.001 | 0.001 | 0.006 | 0.001 | 426 | 9.06 |
| 18.8 | 0.121 | 0.000 | 0.008 | 0.003 | 0.002 | 0.001 | 0.002 | 0.001 | 0.004 | 0.000 | 0.000 | 0.003 | 0.000 | 261 | 5.72 |
| 19.0 | 0.180 | 0.001 | 0.016 | 0.004 | 0.002 | 0.001 | 0.003 | 0.002 | 0.005 | 0.000 | 0.000 | 0.005 | 0.000 | 197 | 4.47 |
| 19.2 | 0.116 | 0.000 | 0.011 | 0.002 | 0.001 | 0.001 | 0.003 | 0.001 | 0.002 | 0.000 | 0.000 | 0.003 | 0.000 | 140 | 3.24 |
| 19.4 | 0.030 | 0.000 | 0.003 | 0.000 | 0.000 | 0.000 | 0.001 | 0.000 | 0.000 | 0.000 | 0.000 | 0.001 | 0.000 | 68.7 | 1.61 |
| 19.6 | 0.003 | 0.000 | 0.000 | 0.000 | 0.000 | 0.000 | 0.000 | 0.000 | 0.000 | 0.000 | 0.000 | 0.000 | 0.000 | 21.4 | 0.507 |
| 22.4 | 0.000 | 0.000 | 0.000 | 0.000 | 0.000 | 0.000 | 0.000 | 0.000 | 0.000 | 0.000 | 0.000 | 0.001 | 0.000 | 60.7 | 3.7 |
| 22.6 | 0.001 | 0.000 | 0.000 | 0.000 | 0.000 | 0.000 | 0.000 | 0.000 | 0.000 | 0.000 | 0.000 | 0.032 | 0.000 | 271 | 16.5 |
| 22.8 | 0.007 | 0.001 | 0.000 | 0.000 | 0.000 | 0.000 | 0.000 | 0.000 | 0.000 | 0.000 | 0.000 | 0.300 | 0.000 | 715 | 43.5 |
| 23.0 | 0.023 | 0.003 | 0.000 | 0.001 | 0.000 | 0.000 | 0.000 | 0.000 | 0.000 | 0.000 | 0.000 | 0.774 | 0.000 | 1170 | 71.1 |
| 23.2 | 0.022 | 0.002 | 0.000 | 0.000 | 0.000 | 0.000 | 0.000 | 0.000 | 0.000 | 0.000 | 0.000 | 0.659 | 0.000 | 1360 | 82.6 |
| 23.4 | 0.028 | 0.003 | 0.000 | 0.000 | 0.000 | 0.000 | 0.000 | 0.000 | 0.000 | 0.000 | 0.000 | 0.691 | 0.000 | 1350 | 81.5 |
| 23.6 | 0.036 | 0.003 | 0.000 | 0.000 | 0.000 | 0.000 | 0.000 | 0.000 | 0.000 | 0.000 | 0.000 | 0.727 | 0.000 | 1100 | 66.5 |
| 23.8 | 0.011 | 0.001 | 0.000 | 0.000 | 0.000 | 0.000 | 0.000 | 0.000 | 0.000 | 0.000 | 0.000 | 0.194 | 0.000 | 610 | 36.8 |
| 24.0 | 0.001 | 0.000 | 0.000 | 0.000 | 0.000 | 0.000 | 0.000 | 0.000 | 0.000 | 0.000 | 0.000 | 0.011 | 0.000 | 201 | 12.1 |

The peaks at 1.5 keV are below. A peak's place in LAK is the energy that has the same share of the electrons above it.

| Phase | Binding energy (eV) | In LAK (eV) | Height (b/eV per atom) | Made of |
| --- | --- | --- | --- | --- |
| F1-1 | 1.9 ± 0.1 | 1.8 | 170 | O p 28%, In d 24%, Er d 15% |
| F1-1 | 4.1 ± 0.1 | 4.0 | 160 | O p 19%, In d 17%, Cr d 14%, Er d 11% |
| F1-1 | 12.9 ± 0.1 | 13.0 | 4590 | In d 99% |
| F1-1 | 18.0 ± 0.4 | 18.4 | 893 | O s 77%, In d 13% |
| F1-1 | 23.3 ± 0.1 | 23.2 | 1370 | Er p 98% |

### ErCrO4, a competing phase

In r²SCAN, on a 8×8×8 mesh, the Fermi level is at 3.9112 eV. The settings and the last cycles are below, and then, as a sample of VASP's projections, those of the highest filled band of spin up at the first k-point. The atoms are 8 O, 2 Cr, 2 Er, in that order.

```
ENCUT = 500
ISMEAR = 0
SIGMA = 0.1
ISPIN = 2
METAGGA = R2SCAN
LORBIT = 1
RWIGS = 0.85 1.39 1.45

       N       E                     dE             d eps       ncg     rms          rms(c)
DAV:  21    -0.183901925687E+03   -0.13240E-04   -0.12100E-05 19368   0.749E-02    0.155E-02
DAV:  22    -0.183901922197E+03    0.34901E-05   -0.72448E-06 18160   0.631E-02
   1 F= -.18390192E+03 E0= -.18389265E+03  d E =-.185492E-01  mag=     1.9999

band    48 # energy    3.70187525 # occ.  0.99846094
ion      s     py     pz     px    dxy    dyz    dz2    dxz  x2-y2  fy3x2   fxyz   fyz2    fz3   fxz2   fzx2    fx3    tot
    1  0.000  0.006  0.000  0.012  0.000  0.000  0.000  0.000  0.000  0.000  0.000  0.000  0.000  0.000  0.000  0.000  0.019
    2  0.000  0.006  0.000  0.012  0.000  0.000  0.000  0.000  0.000  0.000  0.000  0.000  0.000  0.000  0.000  0.000  0.019
    3  0.000  0.006  0.000  0.012  0.000  0.000  0.000  0.000  0.000  0.000  0.000  0.000  0.000  0.000  0.000  0.000  0.019
    4  0.000  0.006  0.000  0.012  0.000  0.000  0.000  0.000  0.000  0.000  0.000  0.000  0.000  0.000  0.000  0.000  0.019
    5  0.000  0.006  0.000  0.012  0.000  0.000  0.000  0.000  0.000  0.000  0.000  0.000  0.000  0.000  0.000  0.000  0.019
    6  0.000  0.006  0.000  0.012  0.000  0.000  0.000  0.000  0.000  0.000  0.000  0.000  0.000  0.000  0.000  0.000  0.019
    7  0.000  0.006  0.000  0.012  0.000  0.000  0.000  0.000  0.000  0.000  0.000  0.000  0.000  0.000  0.000  0.000  0.019
    8  0.000  0.006  0.000  0.012  0.000  0.000  0.000  0.000  0.000  0.000  0.000  0.000  0.000  0.000  0.000  0.000  0.019
    9  0.000  0.000  0.000  0.000  0.000  0.000  0.000  0.000  0.349  0.000  0.000  0.000  0.000  0.000  0.000  0.000  0.350
   10  0.000  0.000  0.000  0.000  0.000  0.000  0.000  0.000  0.349  0.000  0.000  0.000  0.000  0.000  0.000  0.000  0.350
   11  0.009  0.000  0.000  0.000  0.000  0.000  0.003  0.000  0.007  0.000  0.000  0.000  0.000  0.000  0.000  0.000  0.018
   12  0.009  0.000  0.000  0.000  0.000  0.000  0.003  0.000  0.007  0.000  0.000  0.000  0.000  0.000  0.000  0.000  0.018
tot    0.019  0.047  0.001  0.094  0.001  0.002  0.006  0.000  0.715  0.000  0.001  0.000  0.000  0.000  0.001  0.000  0.887
```

In LAK, on a 8×8×8 mesh, the Fermi level is at 4.0104 eV. The settings and the last cycles are below, and then, as a sample of VASP's projections, those of the highest filled band of spin up at the first k-point. The atoms are 8 O, 2 Cr, 2 Er, in that order.

```
ENCUT = 500
ISMEAR = 0
SIGMA = 0.1
ISPIN = 2
METAGGA = LAK
LORBIT = 1
RWIGS = 0.85 1.39 1.45

       N       E                     dE             d eps       ncg     rms          rms(c)
DAV:  22     0.297912533299E+02   -0.15683E-04   -0.15347E-05 20040   0.699E-02    0.204E-02
DAV:  23     0.297912458321E+02   -0.74978E-05   -0.64333E-06 17382   0.576E-02
   1 F= 0.29791246E+02 E0= 0.29794962E+02  d E =-.743247E-02  mag=     2.0000

band    49 # energy    3.95363376 # occ.  0.78881992
ion      s     py     pz     px    dxy    dyz    dz2    dxz  x2-y2  fy3x2   fxyz   fyz2    fz3   fxz2   fzx2    fx3    tot
    1  0.000  0.000  0.024  0.013  0.000  0.000  0.000  0.000  0.000  0.000  0.000  0.000  0.000  0.000  0.000  0.000  0.038
    2  0.000  0.000  0.024  0.013  0.000  0.000  0.000  0.000  0.000  0.000  0.000  0.000  0.000  0.000  0.000  0.000  0.038
    3  0.000  0.000  0.024  0.013  0.000  0.000  0.000  0.000  0.000  0.000  0.000  0.000  0.000  0.000  0.000  0.000  0.038
    4  0.000  0.000  0.024  0.013  0.000  0.000  0.000  0.000  0.000  0.000  0.000  0.000  0.000  0.000  0.000  0.000  0.038
    5  0.000  0.000  0.024  0.013  0.000  0.000  0.000  0.000  0.000  0.000  0.000  0.000  0.000  0.000  0.000  0.000  0.038
    6  0.000  0.000  0.024  0.013  0.000  0.000  0.000  0.000  0.000  0.000  0.000  0.000  0.000  0.000  0.000  0.000  0.038
    7  0.000  0.000  0.024  0.013  0.000  0.000  0.000  0.000  0.000  0.000  0.000  0.000  0.000  0.000  0.000  0.000  0.038
    8  0.000  0.000  0.024  0.013  0.000  0.000  0.000  0.000  0.000  0.000  0.000  0.000  0.000  0.000  0.000  0.000  0.038
    9  0.001  0.000  0.000  0.000  0.000  0.000  0.195  0.000  0.077  0.000  0.000  0.000  0.000  0.000  0.000  0.000  0.275
   10  0.001  0.000  0.000  0.000  0.000  0.000  0.195  0.000  0.077  0.000  0.000  0.000  0.000  0.000  0.000  0.000  0.275
   11  0.000  0.000  0.000  0.000  0.000  0.000  0.001  0.000  0.014  0.000  0.003  0.000  0.000  0.000  0.000  0.000  0.018
   12  0.000  0.000  0.000  0.000  0.000  0.000  0.001  0.000  0.014  0.000  0.003  0.000  0.000  0.000  0.000  0.000  0.018
tot    0.004  0.000  0.194  0.106  0.000  0.001  0.394  0.000  0.183  0.000  0.006  0.000  0.000  0.000  0.000  0.000  0.890
```

The filled states of r²SCAN, per eV and atom, summed from VASP's projections with a Gaussian of standard deviation 0.15 eV, and the two spectra in barns per eV and atom, are below. Rows with next to no filled states are left out.

| Binding energy (eV) | O s | O p | Cr s | Cr p | Cr d | Cr f | Er s | Er p | Er d | Er f | At 1.5 keV | At 6 keV |
| --- | --- | --- | --- | --- | --- | --- | --- | --- | --- | --- | --- | --- |
| -0.4 | 0.000 | 0.000 | 0.000 | 0.000 | 0.001 | 0.000 | 0.000 | 0.000 | 0.000 | 0.000 | 4.22 | 0.052 |
| -0.2 | 0.000 | 0.010 | 0.000 | 0.000 | 0.023 | 0.000 | 0.000 | 0.000 | 0.001 | 0.000 | 14.9 | 0.185 |
| 0.0 | 0.000 | 0.053 | 0.001 | 0.000 | 0.123 | 0.000 | 0.001 | 0.001 | 0.005 | 0.000 | 30.9 | 0.39 |
| 0.2 | 0.000 | 0.077 | 0.001 | 0.000 | 0.189 | 0.000 | 0.001 | 0.002 | 0.006 | 0.001 | 38.9 | 0.498 |
| 0.4 | 0.000 | 0.041 | 0.001 | 0.000 | 0.112 | 0.000 | 0.001 | 0.001 | 0.004 | 0.000 | 30.8 | 0.398 |
| 0.6 | 0.000 | 0.012 | 0.000 | 0.000 | 0.039 | 0.000 | 0.001 | 0.000 | 0.001 | 0.000 | 16.3 | 0.212 |
| 0.8 | 0.000 | 0.003 | 0.000 | 0.000 | 0.011 | 0.000 | 0.000 | 0.000 | 0.000 | 0.000 | 6.19 | 0.081 |
| 1.0 | 0.000 | 0.000 | 0.000 | 0.000 | 0.002 | 0.000 | 0.000 | 0.000 | 0.000 | 0.000 | 1.77 | 0.0231 |
| 2.0 | 0.000 | 0.001 | 0.000 | 0.000 | 0.000 | 0.000 | 0.000 | 0.000 | 0.000 | 0.000 | 1.87 | 0.0259 |
| 2.2 | 0.000 | 0.021 | 0.000 | 0.000 | 0.000 | 0.001 | 0.000 | 0.000 | 0.000 | 0.000 | 8.54 | 0.127 |
| 2.4 | 0.000 | 0.166 | 0.000 | 0.001 | 0.001 | 0.008 | 0.000 | 0.001 | 0.001 | 0.001 | 24.5 | 0.387 |
| 2.6 | 0.000 | 0.434 | 0.000 | 0.003 | 0.003 | 0.020 | 0.000 | 0.004 | 0.004 | 0.002 | 47.5 | 0.787 |
| 2.8 | 0.001 | 0.574 | 0.000 | 0.007 | 0.006 | 0.026 | 0.001 | 0.005 | 0.008 | 0.004 | 68.8 | 1.18 |
| 3.0 | 0.001 | 0.601 | 0.000 | 0.011 | 0.011 | 0.025 | 0.001 | 0.005 | 0.013 | 0.005 | 84.4 | 1.46 |
| 3.2 | 0.001 | 0.595 | 0.001 | 0.019 | 0.015 | 0.021 | 0.002 | 0.004 | 0.018 | 0.005 | 97.6 | 1.71 |
| 3.4 | 0.001 | 0.624 | 0.002 | 0.034 | 0.020 | 0.017 | 0.002 | 0.004 | 0.022 | 0.005 | 110 | 1.98 |
| 3.6 | 0.001 | 0.620 | 0.004 | 0.039 | 0.025 | 0.015 | 0.002 | 0.005 | 0.025 | 0.004 | 116 | 2.21 |
| 3.8 | 0.001 | 0.502 | 0.006 | 0.029 | 0.025 | 0.014 | 0.001 | 0.006 | 0.025 | 0.003 | 113 | 2.29 |
| 4.0 | 0.002 | 0.410 | 0.010 | 0.025 | 0.031 | 0.011 | 0.001 | 0.005 | 0.023 | 0.003 | 109 | 2.34 |
| 4.2 | 0.003 | 0.390 | 0.017 | 0.027 | 0.048 | 0.009 | 0.001 | 0.004 | 0.020 | 0.003 | 117 | 2.64 |
| 4.4 | 0.005 | 0.439 | 0.029 | 0.032 | 0.070 | 0.009 | 0.001 | 0.006 | 0.020 | 0.003 | 141 | 3.33 |
| 4.6 | 0.007 | 0.549 | 0.043 | 0.042 | 0.109 | 0.011 | 0.002 | 0.011 | 0.024 | 0.005 | 171 | 4.09 |
| 4.8 | 0.008 | 0.590 | 0.038 | 0.047 | 0.169 | 0.010 | 0.003 | 0.011 | 0.026 | 0.005 | 188 | 4.36 |
| 5.0 | 0.007 | 0.565 | 0.024 | 0.041 | 0.221 | 0.008 | 0.003 | 0.011 | 0.025 | 0.004 | 186 | 4.08 |
| 5.2 | 0.006 | 0.499 | 0.018 | 0.029 | 0.218 | 0.007 | 0.002 | 0.010 | 0.021 | 0.003 | 174 | 3.69 |
| 5.4 | 0.005 | 0.480 | 0.013 | 0.022 | 0.229 | 0.007 | 0.002 | 0.012 | 0.021 | 0.003 | 163 | 3.47 |
| 5.6 | 0.004 | 0.466 | 0.010 | 0.018 | 0.242 | 0.007 | 0.002 | 0.014 | 0.021 | 0.002 | 155 | 3.36 |
| 5.8 | 0.003 | 0.381 | 0.008 | 0.013 | 0.213 | 0.006 | 0.002 | 0.012 | 0.017 | 0.002 | 150 | 3.32 |
| 6.0 | 0.003 | 0.390 | 0.009 | 0.012 | 0.230 | 0.007 | 0.004 | 0.012 | 0.021 | 0.002 | 160 | 3.59 |
| 6.2 | 0.003 | 0.501 | 0.017 | 0.016 | 0.294 | 0.010 | 0.008 | 0.011 | 0.035 | 0.002 | 182 | 4.11 |
| 6.4 | 0.003 | 0.552 | 0.027 | 0.017 | 0.318 | 0.012 | 0.014 | 0.008 | 0.043 | 0.001 | 186 | 4.29 |
| 6.6 | 0.002 | 0.422 | 0.022 | 0.011 | 0.247 | 0.010 | 0.017 | 0.004 | 0.029 | 0.001 | 150 | 3.57 |
| 6.8 | 0.001 | 0.195 | 0.008 | 0.004 | 0.122 | 0.004 | 0.011 | 0.001 | 0.011 | 0.000 | 89.7 | 2.21 |
| 7.0 | 0.000 | 0.053 | 0.002 | 0.001 | 0.035 | 0.001 | 0.004 | 0.000 | 0.002 | 0.000 | 38.8 | 0.989 |
| 7.2 | 0.000 | 0.010 | 0.000 | 0.000 | 0.006 | 0.000 | 0.001 | 0.000 | 0.000 | 0.000 | 12.1 | 0.323 |
| 7.4 | 0.000 | 0.001 | 0.000 | 0.000 | 0.001 | 0.000 | 0.000 | 0.000 | 0.000 | 0.000 | 2.75 | 0.0773 |
| 18.6 | 0.006 | 0.000 | 0.000 | 0.001 | 0.001 | 0.000 | 0.000 | 0.001 | 0.000 | 0.000 | 104 | 2.69 |
| 18.8 | 0.124 | 0.001 | 0.000 | 0.011 | 0.011 | 0.002 | 0.000 | 0.015 | 0.000 | 0.000 | 365 | 9.28 |
| 19.0 | 0.599 | 0.004 | 0.003 | 0.049 | 0.054 | 0.009 | 0.000 | 0.064 | 0.002 | 0.001 | 807 | 19.9 |
| 19.2 | 1.084 | 0.006 | 0.009 | 0.083 | 0.098 | 0.018 | 0.001 | 0.079 | 0.008 | 0.003 | 1190 | 28.4 |
| 19.4 | 1.174 | 0.006 | 0.022 | 0.076 | 0.103 | 0.024 | 0.002 | 0.051 | 0.013 | 0.003 | 1250 | 29 |
| 19.6 | 0.777 | 0.004 | 0.038 | 0.036 | 0.052 | 0.022 | 0.002 | 0.031 | 0.009 | 0.002 | 992 | 22.9 |
| 19.8 | 0.427 | 0.002 | 0.038 | 0.013 | 0.016 | 0.015 | 0.003 | 0.019 | 0.004 | 0.001 | 654 | 15.3 |
| 20.0 | 0.291 | 0.002 | 0.029 | 0.007 | 0.008 | 0.011 | 0.003 | 0.011 | 0.002 | 0.000 | 400 | 9.54 |
| 20.2 | 0.158 | 0.001 | 0.017 | 0.003 | 0.003 | 0.006 | 0.002 | 0.005 | 0.001 | 0.000 | 227 | 5.45 |
| 20.4 | 0.057 | 0.000 | 0.007 | 0.001 | 0.001 | 0.002 | 0.001 | 0.001 | 0.000 | 0.000 | 107 | 2.57 |
| 20.6 | 0.012 | 0.000 | 0.002 | 0.000 | 0.000 | 0.001 | 0.000 | 0.000 | 0.000 | 0.000 | 38 | 0.915 |
| 20.8 | 0.001 | 0.000 | 0.000 | 0.000 | 0.000 | 0.000 | 0.000 | 0.000 | 0.000 | 0.000 | 9.69 | 0.232 |
| 24.2 | 0.000 | 0.000 | 0.000 | 0.000 | 0.000 | 0.000 | 0.000 | 0.027 | 0.000 | 0.000 | 368 | 22.5 |
| 24.4 | 0.005 | 0.002 | 0.000 | 0.000 | 0.000 | 0.000 | 0.000 | 0.381 | 0.000 | 0.000 | 1100 | 67.2 |
| 24.6 | 0.025 | 0.006 | 0.001 | 0.001 | 0.001 | 0.000 | 0.000 | 1.229 | 0.000 | 0.000 | 2030 | 123 |
| 24.8 | 0.060 | 0.006 | 0.002 | 0.003 | 0.002 | 0.001 | 0.000 | 1.528 | 0.000 | 0.000 | 2420 | 147 |
| 25.0 | 0.062 | 0.004 | 0.002 | 0.002 | 0.002 | 0.001 | 0.000 | 1.087 | 0.000 | 0.000 | 1900 | 114 |
| 25.2 | 0.016 | 0.001 | 0.000 | 0.001 | 0.000 | 0.000 | 0.000 | 0.257 | 0.000 | 0.000 | 948 | 57.1 |
| 25.4 | 0.001 | 0.000 | 0.000 | 0.000 | 0.000 | 0.000 | 0.000 | 0.013 | 0.000 | 0.000 | 288 | 17.3 |

The peaks at 1.5 keV are below. A peak's place in LAK is the energy that has the same share of the electrons above it.

| Phase | Binding energy (eV) | In LAK (eV) | Height (b/eV per atom) | Made of |
| --- | --- | --- | --- | --- |
| ErCrO4 | 0.2 ± 0.1 | 0.3 | 38.9 | Cr d 64%, Er d 13%, O p 11% |
| ErCrO4 | 4.9 ± <0.1 | 4.9 | 189 | O p 24%, Cr d 18%, Er d 15%, Cr p 13%, Cr s 12%, Er p 12% |
| ErCrO4 | 6.3 ± <0.1 | 6.3 | 188 | Cr d 28%, O p 21%, Er d 21% |
| ErCrO4 | 19.3 ± 0.5 | 19.8 | 1270 | O s 84% |
| ErCrO4 | 24.8 ± 0.1 | 24.7 | 2420 | Er p 98% |

### In2O3, a competing phase

In r²SCAN, on a 4×4×4 mesh, the highest filled level is at 3.9107 eV. The settings and the last cycles are below, and then, as a sample of VASP's projections, those of the highest filled band at the first k-point. The atoms are 24 O, 16 In, in that order.

```
ENCUT = 500
ISMEAR = 0
SIGMA = 0.03
METAGGA = R2SCAN
LORBIT = 1
RWIGS = 0.85 1.42

       N       E                     dE             d eps       ncg     rms          rms(c)
DAV:   7    -0.580064537762E+03   -0.20274E-03   -0.27127E-03  5912   0.847E-01    0.889E-02
DAV:   8    -0.580064564396E+03   -0.26634E-04   -0.34194E-04  3984   0.284E-01
   1 F= -.58006456E+03 E0= -.58006456E+03  d E =-.526037E-16

band   176 # energy    3.91073258 # occ.  2.00000000
ion      s     py     pz     px    dxy    dyz    dz2    dxz  x2-y2  fy3x2   fxyz   fyz2    fz3   fxz2   fzx2    fx3    tot
    1  0.000  0.003  0.034  0.006  0.000  0.000  0.000  0.000  0.000  0.000  0.000  0.000  0.000  0.000  0.000  0.000  0.042
    2  0.000  0.003  0.018  0.000  0.000  0.000  0.000  0.000  0.000  0.000  0.000  0.000  0.000  0.000  0.000  0.000  0.021
    3  0.000  0.006  0.003  0.034  0.000  0.000  0.000  0.000  0.000  0.000  0.000  0.000  0.000  0.000  0.000  0.000  0.042
    4  0.000  0.014  0.002  0.014  0.000  0.000  0.000  0.000  0.000  0.000  0.000  0.000  0.000  0.000  0.000  0.000  0.030
    5  0.000  0.003  0.018  0.000  0.000  0.000  0.000  0.000  0.000  0.000  0.000  0.000  0.000  0.000  0.000  0.000  0.021
    6  0.000  0.002  0.021  0.000  0.000  0.000  0.000  0.000  0.000  0.000  0.000  0.000  0.000  0.000  0.000  0.000  0.023
    7  0.000  0.021  0.000  0.002  0.000  0.000  0.000  0.000  0.000  0.000  0.000  0.000  0.000  0.000  0.000  0.000  0.023
    8  0.000  0.034  0.005  0.003  0.000  0.000  0.000  0.000  0.000  0.000  0.000  0.000  0.000  0.000  0.000  0.000  0.042
    9  0.000  0.000  0.003  0.018  0.000  0.000  0.000  0.000  0.000  0.000  0.000  0.000  0.000  0.000  0.000  0.000  0.020
   10  0.000  0.018  0.000  0.003  0.000  0.000  0.000  0.000  0.000  0.000  0.000  0.000  0.000  0.000  0.000  0.000  0.020
   11  0.000  0.002  0.014  0.014  0.000  0.000  0.000  0.000  0.000  0.000  0.000  0.000  0.000  0.000  0.000  0.000  0.030
   12  0.000  0.034  0.005  0.003  0.000  0.000  0.000  0.000  0.000  0.000  0.000  0.000  0.000  0.000  0.000  0.000  0.042
   13  0.000  0.018  0.000  0.003  0.000  0.000  0.000  0.000  0.000  0.000  0.000  0.000  0.000  0.000  0.000  0.000  0.020
   14  0.000  0.002  0.021  0.000  0.000  0.000  0.000  0.000  0.000  0.000  0.000  0.000  0.000  0.000  0.000  0.000  0.023
   15  0.000  0.000  0.002  0.021  0.000  0.000  0.000  0.000  0.000  0.000  0.000  0.000  0.000  0.000  0.000  0.000  0.023
   16  0.000  0.014  0.014  0.002  0.000  0.000  0.000  0.000  0.000  0.000  0.000  0.000  0.000  0.000  0.000  0.000  0.030
   17  0.000  0.000  0.002  0.021  0.000  0.000  0.000  0.000  0.000  0.000  0.000  0.000  0.000  0.000  0.000  0.000  0.023
   18  0.000  0.000  0.003  0.018  0.000  0.000  0.000  0.000  0.000  0.000  0.000  0.000  0.000  0.000  0.000  0.000  0.020
   19  0.000  0.014  0.002  0.014  0.000  0.000  0.000  0.000  0.000  0.000  0.000  0.000  0.000  0.000  0.000  0.000  0.030
   20  0.000  0.006  0.003  0.034  0.000  0.000  0.000  0.000  0.000  0.000  0.000  0.000  0.000  0.000  0.000  0.000  0.042
   21  0.000  0.014  0.014  0.002  0.000  0.000  0.000  0.000  0.000  0.000  0.000  0.000  0.000  0.000  0.000  0.000  0.030
   22  0.000  0.002  0.014  0.014  0.000  0.000  0.000  0.000  0.000  0.000  0.000  0.000  0.000  0.000  0.000  0.000  0.030
   23  0.000  0.021  0.000  0.002  0.000  0.000  0.000  0.000  0.000  0.000  0.000  0.000  0.000  0.000  0.000  0.000  0.023
   24  0.000  0.003  0.034  0.006  0.000  0.000  0.000  0.000  0.000  0.000  0.000  0.000  0.000  0.000  0.000  0.000  0.042
   25  0.000  0.000  0.000  0.000  0.000  0.000  0.000  0.002  0.000  0.000  0.000  0.000  0.000  0.000  0.000  0.000  0.003
   26  0.000  0.000  0.000  0.000  0.000  0.000  0.000  0.002  0.000  0.000  0.000  0.000  0.000  0.000  0.000  0.000  0.003
   27  0.000  0.000  0.000  0.000  0.006  0.000  0.001  0.002  0.000  0.000  0.000  0.000  0.000  0.000  0.000  0.000  0.009
   28  0.000  0.000  0.000  0.000  0.001  0.001  0.000  0.001  0.000  0.000  0.000  0.000  0.000  0.000  0.000  0.000  0.002
   29  0.000  0.000  0.000  0.000  0.000  0.002  0.000  0.000  0.000  0.000  0.000  0.000  0.000  0.000  0.000  0.000  0.003
   30  0.000  0.000  0.000  0.000  0.000  0.002  0.000  0.000  0.000  0.000  0.000  0.000  0.000  0.000  0.000  0.000  0.003
   31  0.000  0.000  0.000  0.000  0.000  0.003  0.000  0.003  0.000  0.000  0.000  0.000  0.000  0.000  0.000  0.000  0.007
   32  0.000  0.000  0.000  0.000  0.000  0.003  0.000  0.003  0.000  0.000  0.000  0.000  0.000  0.000  0.000  0.000  0.007
   33  0.000  0.000  0.000  0.000  0.003  0.000  0.000  0.004  0.000  0.000  0.000  0.000  0.000  0.000  0.000  0.000  0.007
   34  0.000  0.000  0.000  0.000  0.004  0.003  0.000  0.000  0.000  0.000  0.000  0.000  0.000  0.000  0.000  0.000  0.007
   35  0.000  0.000  0.000  0.000  0.000  0.002  0.001  0.006  0.000  0.000  0.000  0.000  0.000  0.000  0.000  0.000  0.009
   36  0.000  0.000  0.000  0.000  0.002  0.006  0.000  0.000  0.001  0.000  0.000  0.000  0.000  0.000  0.000  0.000  0.009
   37  0.000  0.000  0.000  0.000  0.004  0.003  0.000  0.000  0.000  0.000  0.000  0.000  0.000  0.000  0.000  0.000  0.007
   38  0.000  0.000  0.000  0.000  0.003  0.000  0.000  0.004  0.000  0.000  0.000  0.000  0.000  0.000  0.000  0.000  0.007
   39  0.000  0.000  0.000  0.000  0.002  0.000  0.000  0.000  0.000  0.000  0.000  0.000  0.000  0.000  0.000  0.000  0.003
   40  0.000  0.000  0.000  0.000  0.002  0.000  0.000  0.000  0.000  0.000  0.000  0.000  0.000  0.000  0.000  0.000  0.003
tot    0.000  0.232  0.232  0.233  0.026  0.026  0.002  0.026  0.002  0.001  0.001  0.001  0.000  0.001  0.001  0.001  0.784
```

In LAK, on a 4×4×4 mesh, the highest filled level is at 4.1284 eV. The settings and the last cycles are below, and then, as a sample of VASP's projections, those of the highest filled band at the first k-point. The atoms are 24 O, 16 In, in that order.

```
ENCUT = 500
ISMEAR = 0
SIGMA = 0.03
METAGGA = LAK
LORBIT = 1
RWIGS = 0.85 1.42

       N       E                     dE             d eps       ncg     rms          rms(c)
DAV:  13     0.268946185657E+03    0.25349E-03   -0.98414E-05  2984   0.136E-01    0.493E-02
DAV:  14     0.268946147290E+03   -0.38367E-04   -0.31780E-05  2440   0.127E-01
   1 F= 0.26894615E+03 E0= 0.26894615E+03  d E =-.580231E-27

band   176 # energy    4.12843515 # occ.  2.00000000
ion      s     py     pz     px    dxy    dyz    dz2    dxz  x2-y2  fy3x2   fxyz   fyz2    fz3   fxz2   fzx2    fx3    tot
    1  0.000  0.003  0.036  0.006  0.000  0.000  0.000  0.000  0.000  0.000  0.000  0.000  0.000  0.000  0.000  0.000  0.045
    2  0.000  0.002  0.018  0.000  0.000  0.000  0.000  0.000  0.000  0.000  0.000  0.000  0.000  0.000  0.000  0.000  0.020
    3  0.000  0.005  0.004  0.032  0.000  0.000  0.000  0.000  0.000  0.000  0.000  0.000  0.000  0.000  0.000  0.000  0.040
    4  0.000  0.016  0.002  0.014  0.000  0.000  0.000  0.000  0.000  0.000  0.000  0.000  0.000  0.000  0.000  0.000  0.032
    5  0.000  0.002  0.018  0.000  0.000  0.000  0.000  0.000  0.000  0.000  0.000  0.000  0.000  0.000  0.000  0.000  0.020
    6  0.000  0.002  0.024  0.000  0.000  0.000  0.000  0.000  0.000  0.000  0.000  0.000  0.000  0.000  0.000  0.000  0.026
    7  0.000  0.020  0.000  0.001  0.000  0.000  0.000  0.000  0.000  0.000  0.000  0.000  0.000  0.000  0.000  0.000  0.021
    8  0.000  0.033  0.007  0.002  0.000  0.000  0.000  0.000  0.000  0.000  0.000  0.000  0.000  0.000  0.000  0.000  0.041
    9  0.000  0.000  0.003  0.016  0.000  0.000  0.000  0.000  0.000  0.000  0.000  0.000  0.000  0.000  0.000  0.000  0.019
   10  0.000  0.019  0.000  0.004  0.000  0.000  0.000  0.000  0.000  0.000  0.000  0.000  0.000  0.000  0.000  0.000  0.023
   11  0.000  0.003  0.015  0.012  0.000  0.000  0.000  0.000  0.000  0.000  0.000  0.000  0.000  0.000  0.000  0.000  0.030
   12  0.000  0.033  0.007  0.002  0.000  0.000  0.000  0.000  0.000  0.000  0.000  0.000  0.000  0.000  0.000  0.000  0.041
   13  0.000  0.019  0.000  0.004  0.000  0.000  0.000  0.000  0.000  0.000  0.000  0.000  0.000  0.000  0.000  0.000  0.023
   14  0.000  0.002  0.024  0.000  0.000  0.000  0.000  0.000  0.000  0.000  0.000  0.000  0.000  0.000  0.000  0.000  0.026
   15  0.000  0.000  0.002  0.019  0.000  0.000  0.000  0.000  0.000  0.000  0.000  0.000  0.000  0.000  0.000  0.000  0.022
   16  0.000  0.013  0.014  0.001  0.000  0.000  0.000  0.000  0.000  0.000  0.000  0.000  0.000  0.000  0.000  0.000  0.028
   17  0.000  0.000  0.002  0.019  0.000  0.000  0.000  0.000  0.000  0.000  0.000  0.000  0.000  0.000  0.000  0.000  0.022
   18  0.000  0.000  0.003  0.016  0.000  0.000  0.000  0.000  0.000  0.000  0.000  0.000  0.000  0.000  0.000  0.000  0.019
   19  0.000  0.016  0.002  0.014  0.000  0.000  0.000  0.000  0.000  0.000  0.000  0.000  0.000  0.000  0.000  0.000  0.032
   20  0.000  0.005  0.004  0.032  0.000  0.000  0.000  0.000  0.000  0.000  0.000  0.000  0.000  0.000  0.000  0.000  0.040
   21  0.000  0.013  0.014  0.001  0.000  0.000  0.000  0.000  0.000  0.000  0.000  0.000  0.000  0.000  0.000  0.000  0.028
   22  0.000  0.003  0.015  0.012  0.000  0.000  0.000  0.000  0.000  0.000  0.000  0.000  0.000  0.000  0.000  0.000  0.030
   23  0.000  0.020  0.000  0.001  0.000  0.000  0.000  0.000  0.000  0.000  0.000  0.000  0.000  0.000  0.000  0.000  0.021
   24  0.000  0.003  0.036  0.006  0.000  0.000  0.000  0.000  0.000  0.000  0.000  0.000  0.000  0.000  0.000  0.000  0.045
   25  0.000  0.000  0.000  0.000  0.000  0.000  0.000  0.002  0.000  0.000  0.000  0.000  0.000  0.000  0.000  0.000  0.004
   26  0.000  0.000  0.000  0.000  0.000  0.000  0.000  0.002  0.000  0.000  0.000  0.000  0.000  0.000  0.000  0.000  0.004
   27  0.000  0.000  0.000  0.000  0.006  0.000  0.001  0.002  0.000  0.000  0.000  0.000  0.000  0.000  0.000  0.000  0.008
   28  0.000  0.000  0.000  0.000  0.001  0.001  0.000  0.000  0.000  0.000  0.000  0.000  0.000  0.000  0.000  0.000  0.002
   29  0.000  0.000  0.000  0.000  0.000  0.002  0.000  0.000  0.000  0.000  0.000  0.000  0.000  0.000  0.000  0.000  0.003
   30  0.000  0.000  0.000  0.000  0.000  0.002  0.000  0.000  0.000  0.000  0.000  0.000  0.000  0.000  0.000  0.000  0.003
   31  0.000  0.000  0.000  0.000  0.000  0.004  0.000  0.003  0.000  0.000  0.000  0.000  0.000  0.000  0.000  0.000  0.007
   32  0.000  0.000  0.000  0.000  0.000  0.004  0.000  0.003  0.000  0.000  0.000  0.000  0.000  0.000  0.000  0.000  0.007
   33  0.000  0.000  0.000  0.000  0.003  0.000  0.000  0.003  0.000  0.000  0.000  0.000  0.000  0.000  0.000  0.000  0.007
   34  0.000  0.000  0.000  0.000  0.003  0.002  0.000  0.000  0.000  0.000  0.000  0.000  0.000  0.000  0.000  0.000  0.006
   35  0.000  0.000  0.000  0.000  0.000  0.002  0.001  0.005  0.001  0.000  0.000  0.000  0.000  0.000  0.000  0.000  0.009
   36  0.000  0.000  0.000  0.000  0.002  0.006  0.000  0.000  0.001  0.000  0.000  0.000  0.000  0.000  0.000  0.000  0.009
   37  0.000  0.000  0.000  0.000  0.003  0.002  0.000  0.000  0.000  0.000  0.000  0.000  0.000  0.000  0.000  0.000  0.006
   38  0.000  0.000  0.000  0.000  0.003  0.000  0.000  0.003  0.000  0.000  0.000  0.000  0.000  0.000  0.000  0.000  0.007
   39  0.000  0.000  0.000  0.000  0.002  0.000  0.000  0.001  0.000  0.000  0.000  0.000  0.000  0.000  0.000  0.000  0.004
   40  0.000  0.000  0.000  0.000  0.002  0.000  0.000  0.001  0.000  0.000  0.000  0.000  0.000  0.000  0.000  0.000  0.004
tot    0.000  0.230  0.251  0.214  0.025  0.025  0.002  0.026  0.002  0.001  0.001  0.001  0.000  0.001  0.001  0.001  0.781
```

The filled states of r²SCAN, per eV and atom, summed from VASP's projections with a Gaussian of standard deviation 0.15 eV, and the two spectra in barns per eV and atom, are below. Rows with next to no filled states are left out.

| Binding energy (eV) | O s | O p | In s | In p | In d | In f | At 1.5 keV | At 6 keV |
| --- | --- | --- | --- | --- | --- | --- | --- | --- |
| -0.4 | 0.000 | 0.002 | 0.000 | 0.000 | 0.000 | 0.000 | 18.5 | 0.212 |
| -0.2 | 0.000 | 0.067 | 0.000 | 0.000 | 0.007 | 0.001 | 71.6 | 0.828 |
| 0.0 | 0.000 | 0.415 | 0.000 | 0.002 | 0.042 | 0.007 | 169 | 1.98 |
| 0.2 | 0.001 | 0.800 | 0.001 | 0.006 | 0.080 | 0.014 | 259 | 3.1 |
| 0.4 | 0.002 | 0.785 | 0.002 | 0.012 | 0.076 | 0.014 | 282 | 3.54 |
| 0.6 | 0.003 | 0.622 | 0.002 | 0.019 | 0.055 | 0.012 | 251 | 3.42 |
| 0.8 | 0.004 | 0.521 | 0.002 | 0.027 | 0.040 | 0.012 | 214 | 3.23 |
| 1.0 | 0.004 | 0.507 | 0.003 | 0.035 | 0.036 | 0.012 | 192 | 3.21 |
| 1.2 | 0.004 | 0.468 | 0.004 | 0.041 | 0.029 | 0.012 | 180 | 3.29 |
| 1.4 | 0.004 | 0.478 | 0.004 | 0.049 | 0.027 | 0.012 | 172 | 3.39 |
| 1.6 | 0.004 | 0.428 | 0.004 | 0.050 | 0.023 | 0.011 | 168 | 3.51 |
| 1.8 | 0.004 | 0.429 | 0.006 | 0.056 | 0.023 | 0.010 | 171 | 3.76 |
| 2.0 | 0.005 | 0.457 | 0.008 | 0.065 | 0.025 | 0.010 | 173 | 3.97 |
| 2.2 | 0.005 | 0.377 | 0.009 | 0.058 | 0.022 | 0.008 | 166 | 3.94 |
| 2.4 | 0.005 | 0.331 | 0.011 | 0.055 | 0.019 | 0.006 | 155 | 3.84 |
| 2.6 | 0.006 | 0.302 | 0.013 | 0.053 | 0.017 | 0.006 | 151 | 3.91 |
| 2.8 | 0.007 | 0.287 | 0.017 | 0.053 | 0.018 | 0.005 | 159 | 4.23 |
| 3.0 | 0.009 | 0.354 | 0.021 | 0.070 | 0.023 | 0.006 | 167 | 4.57 |
| 3.2 | 0.007 | 0.297 | 0.019 | 0.062 | 0.018 | 0.005 | 164 | 4.61 |
| 3.4 | 0.007 | 0.257 | 0.022 | 0.056 | 0.016 | 0.004 | 158 | 4.63 |
| 3.6 | 0.009 | 0.260 | 0.032 | 0.057 | 0.017 | 0.004 | 153 | 4.77 |
| 3.8 | 0.009 | 0.240 | 0.042 | 0.049 | 0.015 | 0.004 | 137 | 4.58 |
| 4.0 | 0.006 | 0.120 | 0.038 | 0.017 | 0.008 | 0.002 | 114 | 4.2 |
| 4.2 | 0.006 | 0.105 | 0.052 | 0.008 | 0.008 | 0.002 | 114 | 4.64 |
| 4.4 | 0.009 | 0.163 | 0.088 | 0.011 | 0.013 | 0.003 | 142 | 6.05 |
| 4.6 | 0.010 | 0.193 | 0.111 | 0.013 | 0.015 | 0.003 | 174 | 7.63 |
| 4.8 | 0.009 | 0.222 | 0.136 | 0.013 | 0.017 | 0.004 | 193 | 8.68 |
| 5.0 | 0.006 | 0.230 | 0.148 | 0.012 | 0.017 | 0.003 | 185 | 8.47 |
| 5.2 | 0.003 | 0.166 | 0.110 | 0.009 | 0.012 | 0.002 | 138 | 6.41 |
| 5.4 | 0.001 | 0.055 | 0.037 | 0.003 | 0.004 | 0.001 | 72.7 | 3.4 |
| 5.6 | 0.000 | 0.006 | 0.004 | 0.000 | 0.000 | 0.000 | 24.9 | 1.17 |
| 10.8 | 0.000 | 0.000 | 0.000 | 0.000 | 0.001 | 0.000 | 86.7 | 1.13 |
| 11.0 | 0.005 | 0.000 | 0.000 | 0.000 | 0.034 | 0.000 | 364 | 4.73 |
| 11.2 | 0.033 | 0.002 | 0.001 | 0.001 | 0.243 | 0.000 | 952 | 12.4 |
| 11.4 | 0.073 | 0.006 | 0.002 | 0.002 | 0.599 | 0.001 | 1640 | 21.3 |
| 11.6 | 0.074 | 0.007 | 0.003 | 0.003 | 0.702 | 0.001 | 2170 | 28 |
| 11.8 | 0.045 | 0.006 | 0.002 | 0.003 | 0.612 | 0.000 | 3110 | 39.8 |
| 12.0 | 0.036 | 0.008 | 0.001 | 0.003 | 1.264 | 0.000 | 5780 | 73.3 |
| 12.2 | 0.028 | 0.014 | 0.001 | 0.002 | 3.426 | 0.000 | 10000 | 127 |
| 12.4 | 0.016 | 0.040 | 0.002 | 0.002 | 5.200 | 0.000 | 12900 | 163 |
| 12.6 | 0.008 | 0.068 | 0.003 | 0.002 | 4.587 | 0.000 | 11500 | 146 |
| 12.8 | 0.002 | 0.037 | 0.001 | 0.001 | 1.844 | 0.000 | 6860 | 86.6 |
| 13.0 | 0.000 | 0.005 | 0.000 | 0.000 | 0.216 | 0.000 | 2590 | 32.6 |
| 13.2 | 0.000 | 0.000 | 0.000 | 0.000 | 0.006 | 0.000 | 590 | 7.45 |
| 17.0 | 0.002 | 0.000 | 0.000 | 0.000 | 0.000 | 0.000 | 58.8 | 1.08 |
| 17.2 | 0.049 | 0.000 | 0.000 | 0.002 | 0.005 | 0.001 | 254 | 4.66 |
| 17.4 | 0.359 | 0.000 | 0.001 | 0.012 | 0.044 | 0.005 | 678 | 12.5 |
| 17.6 | 0.924 | 0.000 | 0.004 | 0.033 | 0.122 | 0.010 | 1170 | 21.5 |
| 17.8 | 1.062 | 0.000 | 0.013 | 0.037 | 0.145 | 0.008 | 1350 | 25.2 |
| 18.0 | 0.779 | 0.000 | 0.024 | 0.023 | 0.097 | 0.004 | 1130 | 21.5 |
| 18.2 | 0.456 | 0.000 | 0.027 | 0.012 | 0.038 | 0.002 | 730 | 14.4 |
| 18.4 | 0.228 | 0.000 | 0.020 | 0.005 | 0.010 | 0.001 | 385 | 8 |
| 18.6 | 0.092 | 0.000 | 0.010 | 0.001 | 0.002 | 0.000 | 170 | 3.71 |
| 18.8 | 0.020 | 0.000 | 0.003 | 0.000 | 0.000 | 0.000 | 60.1 | 1.36 |
| 19.0 | 0.001 | 0.000 | 0.000 | 0.000 | 0.000 | 0.000 | 15.4 | 0.356 |

The peaks at 1.5 keV are below. A peak's place in LAK is the energy that has the same share of the electrons above it.

| Phase | Binding energy (eV) | In LAK (eV) | Height (b/eV per atom) | Made of |
| --- | --- | --- | --- | --- |
| In2O3 | 0.4 ± <0.1 | 0.4 | 282 | In d 74%, O p 20% |
| In2O3 | 4.9 ± 0.1 | 4.8 | 194 | In s 57%, In d 25% |
| In2O3 | 12.4 ± 0.2 | 12.6 | 12900 | In d 100% |
| In2O3 | 17.8 ± 0.5 | 18.3 | 1350 | O s 71%, In d 26% |

### ErCrO3, a competing phase

In r²SCAN+U, on a 5×5×4 mesh, the highest filled level is at 5.4445 eV. The settings and the last cycles are below, and then, as a sample of VASP's projections, those of the highest filled band of spin up at the first k-point. The atoms are 12 O, 4 Cr, 4 Er, in that order.

```
ENCUT = 500
ISMEAR = 0
SIGMA = 0.03
ISPIN = 2
LDAU = True
LDAUL = -1 2 -1
LDAUU = 0.0 1.8 0.0
METAGGA = R2SCAN
LORBIT = 1
RWIGS = 0.85 1.39 1.45

       N       E                     dE             d eps       ncg     rms          rms(c)
DAV:  18    -0.336389098320E+03   -0.76545E-04   -0.36771E-04 15136   0.190E-01    0.249E-02
DAV:  19    -0.336389115073E+03   -0.16752E-04   -0.10849E-04 11256   0.117E-01
   1 F= -.33638912E+03 E0= -.33638912E+03  d E =-.118282E-10  mag=    12.0003

band    88 # energy    5.44451815 # occ.  0.99999999
ion      s     py     pz     px    dxy    dyz    dz2    dxz  x2-y2  fy3x2   fxyz   fyz2    fz3   fxz2   fzx2    fx3    tot
    1  0.000  0.014  0.009  0.007  0.000  0.000  0.000  0.000  0.000  0.000  0.000  0.000  0.000  0.000  0.000  0.000  0.031
    2  0.000  0.014  0.009  0.007  0.000  0.000  0.000  0.000  0.000  0.000  0.000  0.000  0.000  0.000  0.000  0.000  0.031
    3  0.000  0.014  0.009  0.007  0.000  0.000  0.000  0.000  0.000  0.000  0.000  0.000  0.000  0.000  0.000  0.000  0.031
    4  0.000  0.014  0.009  0.007  0.000  0.000  0.000  0.000  0.000  0.000  0.000  0.000  0.000  0.000  0.000  0.000  0.031
    5  0.000  0.014  0.009  0.007  0.000  0.000  0.000  0.000  0.000  0.000  0.000  0.000  0.000  0.000  0.000  0.000  0.031
    6  0.000  0.014  0.009  0.007  0.000  0.000  0.000  0.000  0.000  0.000  0.000  0.000  0.000  0.000  0.000  0.000  0.031
    7  0.000  0.014  0.009  0.007  0.000  0.000  0.000  0.000  0.000  0.000  0.000  0.000  0.000  0.000  0.000  0.000  0.031
    8  0.000  0.014  0.009  0.007  0.000  0.000  0.000  0.000  0.000  0.000  0.000  0.000  0.000  0.000  0.000  0.000  0.031
    9  0.000  0.000  0.000  0.000  0.000  0.000  0.000  0.000  0.000  0.000  0.000  0.000  0.000  0.000  0.000  0.000  0.000
   10  0.000  0.000  0.000  0.000  0.000  0.000  0.000  0.000  0.000  0.000  0.000  0.000  0.000  0.000  0.000  0.000  0.000
   11  0.000  0.000  0.000  0.000  0.000  0.000  0.000  0.000  0.000  0.000  0.000  0.000  0.000  0.000  0.000  0.000  0.000
   12  0.000  0.000  0.000  0.000  0.000  0.000  0.000  0.000  0.000  0.000  0.000  0.000  0.000  0.000  0.000  0.000  0.000
   13  0.000  0.000  0.000  0.000  0.034  0.000  0.090  0.005  0.030  0.000  0.000  0.000  0.000  0.000  0.000  0.000  0.160
   14  0.000  0.000  0.000  0.000  0.034  0.000  0.090  0.005  0.030  0.000  0.000  0.000  0.000  0.000  0.000  0.000  0.160
   15  0.000  0.000  0.000  0.000  0.034  0.000  0.090  0.005  0.030  0.000  0.000  0.000  0.000  0.000  0.000  0.000  0.160
   16  0.000  0.000  0.000  0.000  0.034  0.000  0.090  0.005  0.030  0.000  0.000  0.000  0.000  0.000  0.000  0.000  0.160
   17  0.000  0.002  0.000  0.000  0.000  0.000  0.000  0.000  0.000  0.000  0.000  0.000  0.000  0.000  0.000  0.000  0.003
   18  0.000  0.002  0.000  0.000  0.000  0.000  0.000  0.000  0.000  0.000  0.000  0.000  0.000  0.000  0.000  0.000  0.003
   19  0.000  0.002  0.000  0.000  0.000  0.000  0.000  0.000  0.000  0.000  0.000  0.000  0.000  0.000  0.000  0.000  0.003
   20  0.000  0.002  0.000  0.000  0.000  0.000  0.000  0.000  0.000  0.000  0.000  0.000  0.000  0.000  0.000  0.000  0.003
tot    0.000  0.119  0.075  0.060  0.137  0.001  0.362  0.020  0.121  0.001  0.001  0.000  0.000  0.000  0.000  0.000  0.897
```

In LAK+U, on a 5×5×4 mesh, the highest filled level is at 5.5000 eV. The settings and the last cycles are below, and then, as a sample of VASP's projections, those of the highest filled band of spin up at the first k-point. The atoms are 12 O, 4 Cr, 4 Er, in that order.

```
ENCUT = 500
ISMEAR = 0
SIGMA = 0.03
ISPIN = 2
LDAU = True
LDAUL = -1 2 -1
LDAUU = 0.0 1.8 0.0
METAGGA = LAK
LORBIT = 1
RWIGS = 0.85 1.39 1.45

       N       E                     dE             d eps       ncg     rms          rms(c)
DAV:  19     0.857123462071E+02   -0.86652E-04   -0.33947E-04 16672   0.192E-01    0.263E-02
DAV:  20     0.857123363226E+02   -0.98845E-05   -0.60796E-05 10864   0.995E-02
   1 F= 0.85712336E+02 E0= 0.85712336E+02  d E =-.268190E-36  mag=    12.0004

band    88 # energy    5.48963689 # occ.  1.00000000
ion      s     py     pz     px    dxy    dyz    dz2    dxz  x2-y2  fy3x2   fxyz   fyz2    fz3   fxz2   fzx2    fx3    tot
    1  0.000  0.015  0.010  0.008  0.000  0.000  0.000  0.000  0.000  0.000  0.000  0.000  0.000  0.000  0.000  0.000  0.032
    2  0.000  0.015  0.010  0.008  0.000  0.000  0.000  0.000  0.000  0.000  0.000  0.000  0.000  0.000  0.000  0.000  0.032
    3  0.000  0.015  0.010  0.008  0.000  0.000  0.000  0.000  0.000  0.000  0.000  0.000  0.000  0.000  0.000  0.000  0.032
    4  0.000  0.015  0.010  0.008  0.000  0.000  0.000  0.000  0.000  0.000  0.000  0.000  0.000  0.000  0.000  0.000  0.032
    5  0.000  0.015  0.010  0.008  0.000  0.000  0.000  0.000  0.000  0.000  0.000  0.000  0.000  0.000  0.000  0.000  0.032
    6  0.000  0.015  0.010  0.008  0.000  0.000  0.000  0.000  0.000  0.000  0.000  0.000  0.000  0.000  0.000  0.000  0.032
    7  0.000  0.015  0.010  0.008  0.000  0.000  0.000  0.000  0.000  0.000  0.000  0.000  0.000  0.000  0.000  0.000  0.032
    8  0.000  0.015  0.010  0.008  0.000  0.000  0.000  0.000  0.000  0.000  0.000  0.000  0.000  0.000  0.000  0.000  0.032
    9  0.000  0.000  0.000  0.000  0.000  0.000  0.000  0.000  0.000  0.000  0.000  0.000  0.000  0.000  0.000  0.000  0.000
   10  0.000  0.000  0.000  0.000  0.000  0.000  0.000  0.000  0.000  0.000  0.000  0.000  0.000  0.000  0.000  0.000  0.000
   11  0.000  0.000  0.000  0.000  0.000  0.000  0.000  0.000  0.000  0.000  0.000  0.000  0.000  0.000  0.000  0.000  0.000
   12  0.000  0.000  0.000  0.000  0.000  0.000  0.000  0.000  0.000  0.000  0.000  0.000  0.000  0.000  0.000  0.000  0.000
   13  0.000  0.000  0.000  0.000  0.035  0.000  0.086  0.005  0.029  0.000  0.000  0.000  0.000  0.000  0.000  0.000  0.155
   14  0.000  0.000  0.000  0.000  0.035  0.000  0.086  0.005  0.029  0.000  0.000  0.000  0.000  0.000  0.000  0.000  0.155
   15  0.000  0.000  0.000  0.000  0.035  0.000  0.086  0.005  0.029  0.000  0.000  0.000  0.000  0.000  0.000  0.000  0.155
   16  0.000  0.000  0.000  0.000  0.035  0.000  0.086  0.005  0.029  0.000  0.000  0.000  0.000  0.000  0.000  0.000  0.155
   17  0.000  0.002  0.000  0.000  0.000  0.000  0.000  0.000  0.000  0.000  0.000  0.000  0.000  0.000  0.000  0.000  0.003
   18  0.000  0.002  0.000  0.000  0.000  0.000  0.000  0.000  0.000  0.000  0.000  0.000  0.000  0.000  0.000  0.000  0.003
   19  0.000  0.002  0.000  0.000  0.000  0.000  0.000  0.000  0.000  0.000  0.000  0.000  0.000  0.000  0.000  0.000  0.003
   20  0.000  0.002  0.000  0.000  0.000  0.000  0.000  0.000  0.000  0.000  0.000  0.000  0.000  0.000  0.000  0.000  0.003
tot    0.000  0.128  0.077  0.063  0.141  0.001  0.343  0.020  0.114  0.001  0.001  0.000  0.000  0.000  0.000  0.000  0.891
```

The filled states of r²SCAN+U, per eV and atom, summed from VASP's projections with a Gaussian of standard deviation 0.15 eV, and the two spectra in barns per eV and atom, are below. Rows with next to no filled states are left out.

| Binding energy (eV) | O s | O p | Cr s | Cr p | Cr d | Cr f | Er s | Er p | Er d | Er f | At 1.5 keV | At 6 keV |
| --- | --- | --- | --- | --- | --- | --- | --- | --- | --- | --- | --- | --- |
| -0.4 | 0.000 | 0.000 | 0.000 | 0.000 | 0.001 | 0.000 | 0.000 | 0.000 | 0.000 | 0.000 | 4.78 | 0.0519 |
| -0.2 | 0.000 | 0.010 | 0.000 | 0.000 | 0.023 | 0.000 | 0.000 | 0.000 | 0.000 | 0.000 | 19.8 | 0.216 |
| 0.0 | 0.000 | 0.069 | 0.000 | 0.001 | 0.169 | 0.001 | 0.001 | 0.002 | 0.003 | 0.001 | 49.9 | 0.55 |
| 0.2 | 0.001 | 0.142 | 0.001 | 0.002 | 0.360 | 0.002 | 0.001 | 0.003 | 0.008 | 0.001 | 82.6 | 0.917 |
| 0.4 | 0.001 | 0.151 | 0.001 | 0.003 | 0.408 | 0.003 | 0.002 | 0.003 | 0.010 | 0.002 | 98.7 | 1.1 |
| 0.6 | 0.001 | 0.137 | 0.001 | 0.003 | 0.370 | 0.003 | 0.002 | 0.003 | 0.009 | 0.002 | 91.8 | 1.02 |
| 0.8 | 0.001 | 0.096 | 0.001 | 0.003 | 0.248 | 0.002 | 0.001 | 0.002 | 0.006 | 0.001 | 70.1 | 0.781 |
| 1.0 | 0.000 | 0.062 | 0.000 | 0.002 | 0.138 | 0.002 | 0.001 | 0.001 | 0.003 | 0.001 | 49 | 0.586 |
| 1.2 | 0.000 | 0.080 | 0.000 | 0.002 | 0.089 | 0.003 | 0.000 | 0.001 | 0.003 | 0.001 | 42.5 | 0.678 |
| 1.4 | 0.000 | 0.202 | 0.000 | 0.004 | 0.045 | 0.007 | 0.001 | 0.004 | 0.005 | 0.002 | 56.8 | 1.21 |
| 1.6 | 0.001 | 0.444 | 0.001 | 0.009 | 0.041 | 0.013 | 0.002 | 0.010 | 0.013 | 0.004 | 87.4 | 2.07 |
| 1.8 | 0.001 | 0.631 | 0.002 | 0.013 | 0.057 | 0.016 | 0.004 | 0.013 | 0.023 | 0.007 | 117 | 2.83 |
| 2.0 | 0.002 | 0.635 | 0.003 | 0.013 | 0.062 | 0.016 | 0.004 | 0.013 | 0.029 | 0.008 | 132 | 3.16 |
| 2.2 | 0.002 | 0.575 | 0.002 | 0.013 | 0.069 | 0.014 | 0.004 | 0.011 | 0.033 | 0.007 | 133 | 3.11 |
| 2.4 | 0.002 | 0.504 | 0.002 | 0.013 | 0.071 | 0.012 | 0.003 | 0.009 | 0.032 | 0.006 | 127 | 2.91 |
| 2.6 | 0.002 | 0.452 | 0.003 | 0.014 | 0.076 | 0.011 | 0.003 | 0.007 | 0.032 | 0.006 | 121 | 2.72 |
| 2.8 | 0.002 | 0.408 | 0.003 | 0.015 | 0.073 | 0.010 | 0.003 | 0.006 | 0.032 | 0.005 | 117 | 2.63 |
| 3.0 | 0.002 | 0.388 | 0.004 | 0.015 | 0.066 | 0.010 | 0.004 | 0.006 | 0.033 | 0.004 | 116 | 2.65 |
| 3.2 | 0.002 | 0.389 | 0.005 | 0.018 | 0.073 | 0.009 | 0.004 | 0.007 | 0.032 | 0.004 | 117 | 2.7 |
| 3.4 | 0.003 | 0.379 | 0.005 | 0.020 | 0.087 | 0.009 | 0.004 | 0.007 | 0.029 | 0.003 | 121 | 2.74 |
| 3.6 | 0.002 | 0.385 | 0.005 | 0.023 | 0.110 | 0.007 | 0.003 | 0.008 | 0.026 | 0.003 | 130 | 2.88 |
| 3.8 | 0.002 | 0.448 | 0.005 | 0.031 | 0.141 | 0.007 | 0.003 | 0.009 | 0.031 | 0.003 | 147 | 3.18 |
| 4.0 | 0.002 | 0.517 | 0.006 | 0.042 | 0.169 | 0.006 | 0.003 | 0.010 | 0.034 | 0.003 | 167 | 3.58 |
| 4.2 | 0.002 | 0.561 | 0.007 | 0.049 | 0.186 | 0.006 | 0.004 | 0.012 | 0.036 | 0.003 | 178 | 3.92 |
| 4.4 | 0.003 | 0.515 | 0.008 | 0.044 | 0.162 | 0.005 | 0.006 | 0.013 | 0.036 | 0.003 | 173 | 3.99 |
| 4.6 | 0.002 | 0.416 | 0.008 | 0.033 | 0.138 | 0.003 | 0.007 | 0.011 | 0.030 | 0.002 | 153 | 3.76 |
| 4.8 | 0.002 | 0.314 | 0.009 | 0.021 | 0.115 | 0.002 | 0.007 | 0.009 | 0.022 | 0.002 | 133 | 3.5 |
| 5.0 | 0.002 | 0.286 | 0.016 | 0.017 | 0.097 | 0.002 | 0.008 | 0.009 | 0.021 | 0.001 | 125 | 3.53 |
| 5.2 | 0.003 | 0.308 | 0.032 | 0.017 | 0.088 | 0.002 | 0.009 | 0.007 | 0.022 | 0.002 | 127 | 3.76 |
| 5.4 | 0.003 | 0.307 | 0.047 | 0.014 | 0.078 | 0.001 | 0.008 | 0.005 | 0.022 | 0.002 | 125 | 3.81 |
| 5.6 | 0.003 | 0.260 | 0.049 | 0.011 | 0.071 | 0.001 | 0.007 | 0.004 | 0.019 | 0.001 | 108 | 3.35 |
| 5.8 | 0.002 | 0.169 | 0.031 | 0.006 | 0.053 | 0.000 | 0.006 | 0.002 | 0.012 | 0.001 | 76.8 | 2.42 |
| 6.0 | 0.001 | 0.073 | 0.011 | 0.002 | 0.027 | 0.000 | 0.004 | 0.001 | 0.005 | 0.000 | 42.2 | 1.35 |
| 6.2 | 0.000 | 0.017 | 0.002 | 0.000 | 0.008 | 0.000 | 0.001 | 0.000 | 0.001 | 0.000 | 17 | 0.547 |
| 6.4 | 0.000 | 0.002 | 0.000 | 0.000 | 0.001 | 0.000 | 0.000 | 0.000 | 0.000 | 0.000 | 4.77 | 0.155 |
| 17.2 | 0.001 | 0.000 | 0.000 | 0.000 | 0.000 | 0.000 | 0.000 | 0.000 | 0.000 | 0.000 | 41.6 | 1.16 |
| 17.4 | 0.036 | 0.000 | 0.000 | 0.002 | 0.001 | 0.001 | 0.000 | 0.005 | 0.000 | 0.000 | 177 | 4.85 |
| 17.6 | 0.269 | 0.000 | 0.001 | 0.011 | 0.007 | 0.004 | 0.000 | 0.037 | 0.002 | 0.001 | 471 | 12.6 |
| 17.8 | 0.695 | 0.000 | 0.004 | 0.025 | 0.022 | 0.009 | 0.001 | 0.081 | 0.007 | 0.002 | 831 | 21.7 |
| 18.0 | 0.918 | 0.000 | 0.007 | 0.029 | 0.033 | 0.010 | 0.002 | 0.079 | 0.012 | 0.003 | 1050 | 26.3 |
| 18.2 | 0.878 | 0.000 | 0.011 | 0.024 | 0.032 | 0.008 | 0.003 | 0.053 | 0.014 | 0.003 | 1020 | 24.8 |
| 18.4 | 0.664 | 0.001 | 0.015 | 0.016 | 0.022 | 0.005 | 0.004 | 0.037 | 0.011 | 0.002 | 794 | 19.1 |
| 18.6 | 0.339 | 0.000 | 0.011 | 0.008 | 0.009 | 0.002 | 0.003 | 0.021 | 0.005 | 0.001 | 506 | 12.3 |
| 18.8 | 0.158 | 0.000 | 0.008 | 0.004 | 0.002 | 0.001 | 0.003 | 0.012 | 0.001 | 0.000 | 278 | 6.94 |
| 19.0 | 0.090 | 0.000 | 0.006 | 0.002 | 0.000 | 0.000 | 0.002 | 0.007 | 0.000 | 0.000 | 148 | 3.81 |
| 19.2 | 0.053 | 0.000 | 0.004 | 0.001 | 0.000 | 0.000 | 0.001 | 0.003 | 0.000 | 0.000 | 83.4 | 2.16 |
| 19.4 | 0.035 | 0.000 | 0.003 | 0.000 | 0.000 | 0.000 | 0.001 | 0.002 | 0.000 | 0.000 | 47.1 | 1.21 |
| 19.6 | 0.013 | 0.000 | 0.001 | 0.000 | 0.000 | 0.000 | 0.000 | 0.000 | 0.000 | 0.000 | 23 | 0.578 |
| 19.8 | 0.002 | 0.000 | 0.000 | 0.000 | 0.000 | 0.000 | 0.000 | 0.000 | 0.000 | 0.000 | 8.29 | 0.206 |
| 23.0 | 0.000 | 0.000 | 0.000 | 0.000 | 0.000 | 0.000 | 0.000 | 0.001 | 0.000 | 0.000 | 109 | 6.66 |
| 23.2 | 0.000 | 0.000 | 0.000 | 0.000 | 0.000 | 0.000 | 0.000 | 0.052 | 0.000 | 0.000 | 504 | 30.8 |
| 23.4 | 0.005 | 0.003 | 0.000 | 0.000 | 0.000 | 0.000 | 0.000 | 0.562 | 0.000 | 0.000 | 1370 | 83.9 |
| 23.6 | 0.025 | 0.007 | 0.000 | 0.001 | 0.001 | 0.000 | 0.000 | 1.466 | 0.000 | 0.000 | 2340 | 142 |
| 23.8 | 0.056 | 0.007 | 0.001 | 0.002 | 0.001 | 0.000 | 0.000 | 1.567 | 0.000 | 0.000 | 2680 | 162 |
| 24.0 | 0.071 | 0.004 | 0.002 | 0.003 | 0.001 | 0.000 | 0.000 | 1.219 | 0.000 | 0.000 | 2170 | 131 |
| 24.2 | 0.036 | 0.002 | 0.001 | 0.001 | 0.001 | 0.000 | 0.000 | 0.491 | 0.000 | 0.000 | 1240 | 74.2 |
| 24.4 | 0.005 | 0.000 | 0.000 | 0.000 | 0.000 | 0.000 | 0.000 | 0.061 | 0.000 | 0.000 | 462 | 27.7 |
| 24.6 | 0.000 | 0.000 | 0.000 | 0.000 | 0.000 | 0.000 | 0.000 | 0.002 | 0.000 | 0.000 | 107 | 6.38 |

The peaks at 1.5 keV are below. A peak's place in LAK is the energy that has the same share of the electrons above it.

| Phase | Binding energy (eV) | In LAK (eV) | Height (b/eV per atom) | Made of |
| --- | --- | --- | --- | --- |
| ErCrO3 | 0.4 ± <0.1 | 0.4 | 98.7 | Cr d 68%, O p 11% |
| ErCrO3 | 2.1 ± 0.2 | 1.9 | 134 | O p 36%, Er d 25%, Er p 18% |
| ErCrO3 | 4.2 ± 0.2 | 4.0 | 178 | O p 24%, Er d 22%, Cr d 18%, Cr p 15%, Er p 13% |
| ErCrO3 | 18.1 ± 0.3 | 18.4 | 1060 | O s 84%, Er p 12% |
| ErCrO3 | 23.8 ± 0.2 | 23.6 | 2680 | Er p 98% |

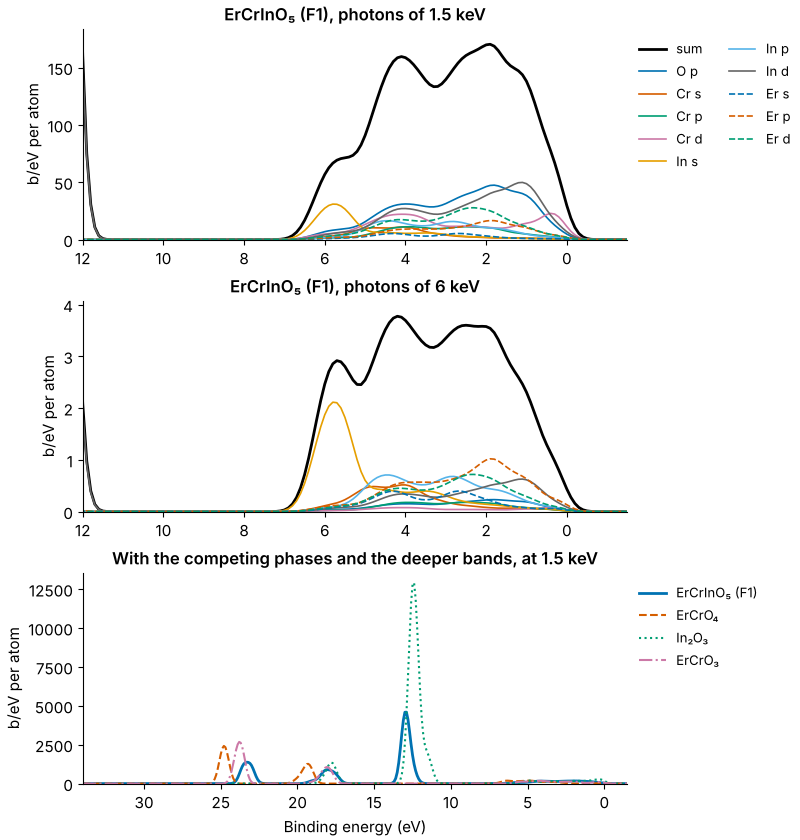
The valence photoemission of ErCrInO5 (F1) in r²SCAN+U (with no U in ErCrO4) without spin–orbit coupling, by orbital at two photon energies, and beside its competing phases. Each crystal's energies are counted from its own valence top, or Fermi level if it has no gap, and lines are drawn 0.6 eV wide. The first two panels are scaled to the upper band, so a deeper peak may run off them.


Each is the whole time from the start to the converged result. Like runs can differ several times over from one machine to another.

```
```

## Band edges against the vacuum of ErCrInO₅, polymorph F1

### Set-up

The slabs are cut from polymorph F1, in its state F1-1, as DFT relaxed it. All the spins start parallel, as in the crystal's lowest order. No other order or filling of the orbitals was tried in the slabs. U is 1.8 eV on Cr, as calculated for this crystal. The crystal's cell and atoms were relaxed without U, and are kept. The slabs are those of the surface energies, with the same indices.

A crystal's levels have no zero of their own, so a slab ties them to the vacuum. A thin slab's own levels are moved by its faces and by confinement, so the crystal's edges are carried into it instead, by the potential at the cores of the atoms in its middle. The ionisation energy runs from the valence top to the vacuum, and the electron affinity from the conduction bottom. Both depend on the face, through its dipole.

### The crystal

In r²SCAN+rVV10+U on a 3×2×2 mesh, VASP printed the potential at each atom's core, and the levels at the k-points of the two edges:

```
 average (electrostatic) potential at core
       1-118.8376       2-118.9175       3-118.2799       4-118.1221       5-118.1221
       6-118.8376       7-118.6826       8-118.2799       9-118.6826      10-118.6619
      11-118.6826      12-118.2799      13-118.2799      14-118.6826      15-118.9175
      16-118.6619      17-118.3660      18-118.3660      19-118.3660      20-118.3660
      21 -99.7699      22 -99.7699      23 -99.7699      24 -99.7699      25 -77.8326
      26 -77.7413      27 -77.8326      28 -77.7413      29 -35.5067      30 -35.8560
      31 -35.8560      32 -35.5067

 spin component 1
 k-point     1 :       0.0000    0.0000    0.0000
  band No.  band energies     occupation 
    134       3.8604      1.00000
    135       4.0074      1.00000
    136       4.1817      1.00000
    137       5.5768      0.00000
    138       5.6309      0.00000
    139       5.6434      0.00000

 spin component 1
 k-point     2 :       0.3333    0.0000    0.0000
  band No.  band energies     occupation 
    134       3.8438      1.00000
    135       3.9205      1.00000
    136       4.0180      1.00000
    137       5.4389      0.00000
    138       5.5747      0.00000
    139       5.6477      0.00000
```

The highest filled level is 4.182 eV and the lowest empty one 5.439, on the crystal's own zero. The gap on this mesh is 1.257 eV.

### The (010) face

The slab has 64 atoms in 2 repeats of the crystal, and as cut is 14.1 Å thick. No thicker one was run in DFT.

This is VASP's electrostatic energy of an electron, averaged over planes, on the slab's own zero. Each pair is a height above the slab's middle in Å and the energy in eV.

```
−14.20 5.564; −13.70 5.564; −13.20 5.564; −12.70 5.563; −12.20 5.563; −11.70 5.563; −11.20 5.563; −10.70 5.563; −10.20 5.563; −9.70 5.563; −9.20 5.561; −8.70 5.551; −8.20 5.495; −7.70 5.176; −7.20 3.288; −6.70 −5.291; −6.20 −9.188; −5.70 −11.784; −5.20 −7.080; −4.70 −7.998; −4.20 −2.473; −3.70 1.096; −3.20 −6.330; −2.70 −6.408; −2.20 −6.958; −1.70 −7.362; −1.20 −8.502; −0.70 −4.286; −0.20 −0.799; 0.30 −1.050; 0.80 −5.684; 1.30 −8.220; 1.80 −7.548; 2.30 −6.720; 2.80 −6.777; 3.30 −5.018; 3.80 1.530; 4.30 −4.282; 4.80 −7.572; 5.30 −7.887; 5.80 −11.798; 6.30 −8.840; 6.80 −3.474; 7.30 3.945; 7.80 5.283; 8.30 5.514; 8.80 5.555; 9.30 5.562; 9.80 5.563; 10.30 5.563; 10.80 5.563; 11.30 5.563; 11.80 5.563; 12.30 5.563; 12.80 5.563; 13.30 5.564; 13.80 5.564; 14.30 5.564
```

The vacuum level, read 1.5 Å from the cell's edge, is 5.564 eV. It changes by 0.001 eV over the next 0.7 Å inward.

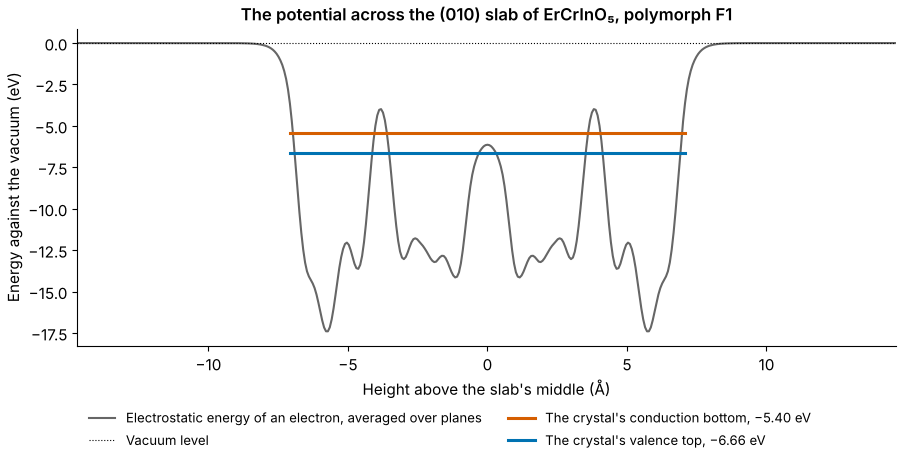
The potential across the (010) slab in r²SCAN+rVV10+U, with the crystal's band edges placed on it.

VASP printed the potential at each atom's core, and the levels at the k-points of the slab's highest filled one and its lowest empty one:

```
 average (electrostatic) potential at core
       1-122.9041       2-123.4580       3-123.4580       4-123.7434       5-123.7682
       6-123.7682       7-123.4701       8-123.4329       9-123.4329      10-123.5032
      11-123.5778      12-123.9759      13-123.9759      14-124.3430      15-123.5954
      16-123.5954      17-123.9947      18-123.5787      19-123.5787      20-124.1119
      21-124.1119      22-123.5787      23-123.5787      24-123.9947      25-123.5954
      26-123.5954      27-124.3430      28-123.9759      29-123.9759      30-123.5778
      31-123.5032      32-123.4329      33-123.4329      34-123.4701      35-123.7682
      36-123.7682      37-123.7434      38-123.4580      39-123.4580      40-122.9041
      41-104.5616      42-104.5616      43-105.1097      44-105.1097      45-105.1097
      46-105.1097      47-104.5616      48-104.5616      49 -83.3892      50 -83.1067
      51 -82.8845      52 -83.1223      53 -83.1223      54 -82.8845      55 -83.1067
      56 -83.3892      57 -40.6959      58 -40.7527      59 -40.7525      60 -41.1184
      61 -41.1184      62 -40.7525      63 -40.7527      64 -40.6959

 spin component 1
 k-point     1 :       0.0000    0.0000    0.0000
  band No.  band energies     occupation 
    270      -0.7529      1.00000
    271      -0.5293      1.00000
    272      -0.5291      1.00000
    273       0.2926      0.00000
    274       0.3190      0.00000
    275       0.3532      0.00000

 spin component 1
 k-point     3 :       0.5000    0.0000    0.0000
  band No.  band energies     occupation 
    270      -0.9315      1.00000
    271      -0.7706      1.00000
    272      -0.7703      1.00000
    273       0.0630      0.00000
    274       0.1735      0.00000
    275       0.4047      0.00000
```

The potential at each atom's core, in eV, is compared with that at the same site of the crystal. The atoms marked as inner give the shift between the two zeros, and the others show how far the face's influence reaches.

| Atom | Height (Å) | In the slab | In the crystal | Shift | Inner |
| --- | --- | --- | --- | --- | --- |
| O 1 | −6.71 | −122.904 | −118.838 | −4.067 |  |
| O 2 | −6.55 | −123.458 | −118.280 | −5.178 |  |
| O 3 | −6.55 | −123.458 | −118.280 | −5.178 |  |
| O 4 | −6.40 | −123.743 | −118.662 | −5.081 |  |
| In 49 | −6.18 | −83.389 | −77.833 | −5.557 |  |
| Er 57 | −5.81 | −40.696 | −35.856 | −4.840 |  |
| O 5 | −5.78 | −123.768 | −118.366 | −5.402 |  |
| O 6 | −5.78 | −123.768 | −118.366 | −5.402 |  |
| Cr 41 | −5.69 | −104.562 | −99.770 | −4.792 |  |
| Cr 42 | −5.69 | −104.562 | −99.770 | −4.792 |  |
| In 50 | −4.91 | −83.107 | −77.741 | −5.365 |  |
| Er 58 | −4.90 | −40.753 | −35.507 | −5.246 |  |
| O 7 | −4.69 | −123.470 | −118.918 | −4.553 |  |
| O 10 | −4.50 | −123.503 | −118.122 | −5.381 |  |
| O 8 | −4.48 | −123.433 | −118.683 | −4.750 |  |
| O 9 | −4.48 | −123.433 | −118.683 | −4.750 |  |
| O 11 | −3.26 | −123.578 | −118.122 | −5.456 |  |
| O 12 | −3.15 | −123.976 | −118.683 | −5.293 |  |
| O 13 | −3.15 | −123.976 | −118.683 | −5.293 |  |
| O 14 | −2.96 | −124.343 | −118.918 | −5.425 |  |
| Er 59 | −2.74 | −40.752 | −35.507 | −5.246 | yes |
| In 51 | −2.64 | −82.885 | −77.741 | −5.143 | yes |
| Cr 43 | −2.15 | −105.110 | −99.770 | −5.340 | yes |
| Cr 44 | −2.15 | −105.110 | −99.770 | −5.340 | yes |
| O 15 | −1.70 | −123.595 | −118.366 | −5.229 | yes |
| O 16 | −1.70 | −123.595 | −118.366 | −5.229 | yes |
| O 17 | −1.14 | −123.995 | −118.662 | −5.333 | yes |
| O 18 | −1.13 | −123.579 | −118.280 | −5.299 | yes |
| O 19 | −1.13 | −123.579 | −118.280 | −5.299 | yes |
| O 20 | −0.94 | −124.112 | −118.838 | −5.274 | yes |
| In 52 | −0.91 | −83.122 | −77.833 | −5.290 | yes |
| Er 60 | −0.56 | −41.118 | −35.856 | −5.262 | yes |
| Er 61 | 0.56 | −41.118 | −35.856 | −5.262 | yes |
| In 53 | 0.91 | −83.122 | −77.833 | −5.290 | yes |
| O 21 | 0.94 | −124.112 | −118.838 | −5.274 | yes |
| O 22 | 1.13 | −123.579 | −118.280 | −5.299 | yes |
| O 23 | 1.13 | −123.579 | −118.280 | −5.299 | yes |
| O 24 | 1.14 | −123.995 | −118.662 | −5.333 | yes |
| O 25 | 1.70 | −123.595 | −118.366 | −5.229 | yes |
| O 26 | 1.70 | −123.595 | −118.366 | −5.229 | yes |
| Cr 45 | 2.15 | −105.110 | −99.770 | −5.340 | yes |
| Cr 46 | 2.15 | −105.110 | −99.770 | −5.340 | yes |
| In 54 | 2.64 | −82.885 | −77.741 | −5.143 | yes |
| Er 62 | 2.74 | −40.752 | −35.507 | −5.246 | yes |
| O 27 | 2.96 | −124.343 | −118.918 | −5.425 |  |
| O 28 | 3.15 | −123.976 | −118.683 | −5.293 |  |
| O 29 | 3.15 | −123.976 | −118.683 | −5.293 |  |
| O 30 | 3.26 | −123.578 | −118.122 | −5.456 |  |
| O 32 | 4.48 | −123.433 | −118.683 | −4.750 |  |
| O 33 | 4.48 | −123.433 | −118.683 | −4.750 |  |
| O 31 | 4.50 | −123.503 | −118.122 | −5.381 |  |
| O 34 | 4.69 | −123.470 | −118.918 | −4.553 |  |
| Er 63 | 4.90 | −40.753 | −35.507 | −5.246 |  |
| In 55 | 4.91 | −83.107 | −77.741 | −5.365 |  |
| Cr 47 | 5.69 | −104.562 | −99.770 | −4.792 |  |
| Cr 48 | 5.69 | −104.562 | −99.770 | −4.792 |  |
| O 35 | 5.78 | −123.768 | −118.366 | −5.402 |  |
| O 36 | 5.78 | −123.768 | −118.366 | −5.402 |  |
| Er 64 | 5.81 | −40.696 | −35.856 | −4.840 |  |
| In 56 | 6.18 | −83.389 | −77.833 | −5.557 |  |
| O 37 | 6.40 | −123.743 | −118.662 | −5.081 |  |
| O 38 | 6.55 | −123.458 | −118.280 | −5.178 |  |
| O 39 | 6.55 | −123.458 | −118.280 | −5.178 |  |
| O 40 | 6.71 | −122.904 | −118.838 | −4.067 |  |

The 24 inner atoms' mean shift is −5.274 eV, with a scatter of 0.054.

So the crystal's valence top lies at 4.182 + (−5.274) = −1.092 eV on the slab's zero. The ionisation energy is 5.564 − (−1.092) = 6.656 eV. The electron affinity is that less the gap, 6.656 − 1.257 = 5.399 eV.

To test the mesh, the slab's starting geometry is run on 4×3×1 and on 5×4×1. The cores' potentials and the planar averages, on each in turn:

```
 average (electrostatic) potential at core
       1-122.8391       2-123.3379       3-123.3379       4-123.5847       5-123.7938
       6-123.7938       7-123.3962       8-123.4785       9-123.4785      10-123.4715
      11-123.8111      12-124.1722      13-124.1722      14-124.5278      15-123.8713
      16-123.8713      17-124.2726      18-123.8421      19-123.8421      20-124.3696
      21-124.3696      22-123.8421      23-123.8421      24-124.2726      25-123.8713
      26-123.8713      27-124.5278      28-124.1722      29-124.1722      30-123.8111
      31-123.4715      32-123.4785      33-123.4785      34-123.3962      35-123.7938
      36-123.7938      37-123.5847      38-123.3379      39-123.3379      40-122.8391
      41-104.5134      42-104.5134      43-105.3461      44-105.3461      45-105.3461
      46-105.3461      47-104.5134      48-104.5134      49 -83.3344      50 -83.2104
      51 -83.1418      52 -83.3907      53 -83.3907      54 -83.1418      55 -83.2104
      56 -83.3344      57 -40.7654      58 -40.9111      59 -41.0934      60 -41.3803
      61 -41.3803      62 -41.0934      63 -40.9111      64 -40.7654

−13.20 5.688; −11.70 5.694; −10.20 5.704; −8.70 5.699; −7.20 2.451; −5.70 −11.198; −4.20 −1.484; −2.70 −6.536; −1.20 −8.770; 0.30 −1.318; 1.80 −7.812; 3.30 −5.311; 4.80 −7.971; 6.30 −8.409; 7.80 5.334; 9.30 5.709; 10.80 5.699; 12.30 5.691; 13.80 5.687

 average (electrostatic) potential at core
       1-122.8393       2-123.3374       3-123.3374       4-123.5839       5-123.7938
       6-123.7938       7-123.3978       8-123.4796       9-123.4796      10-123.4725
      11-123.8149      12-124.1765      13-124.1765      14-124.5318      15-123.8766
      16-123.8766      17-124.2773      18-123.8468      19-123.8468      20-124.3742
      21-124.3742      22-123.8468      23-123.8468      24-124.2773      25-123.8766
      26-123.8766      27-124.5318      28-124.1765      29-124.1765      30-123.8149
      31-123.4724      32-123.4796      33-123.4796      34-123.3978      35-123.7938
      36-123.7938      37-123.5839      38-123.3374      39-123.3374      40-122.8393
      41-104.5135      42-104.5135      43-105.3504      44-105.3504      45-105.3504
      46-105.3504      47-104.5135      48-104.5135      49 -83.3337      50 -83.2113
      51 -83.1458      52 -83.3957      53 -83.3957      54 -83.1458      55 -83.2113
      56 -83.3337      57 -40.7646      58 -40.9119      59 -41.0964      60 -41.3856
      61 -41.3856      62 -41.0964      63 -40.9119      64 -40.7646

−13.20 5.683; −11.70 5.694; −10.20 5.708; −8.70 5.705; −7.20 2.452; −5.70 −11.197; −4.20 −1.484; −2.70 −6.537; −1.20 −8.772; 0.30 −1.321; 1.80 −7.814; 3.30 −5.312; 4.80 −7.970; 6.30 −8.408; 7.80 5.337; 9.30 5.715; 10.80 5.702; 12.30 5.689; 13.80 5.681
```

The vacuum level less the inner cores' mean is 5.688 − (−100.314) = 106.002 eV on the first, and 5.683 − (−100.319) = 106.002 on the second.

At each point of the relaxation the driver returned the mean vacuum level and the held cores' mean potential, in eV.

| Point | Vacuum | Cores | Difference |
| --- | --- | --- | --- |
| 1 | 5.688 | −100.314 | 106.002 |
| 2 | 5.502 | −99.929 | 105.431 |
| 3 | 5.581 | −100.086 | 105.667 |
| 4 | 5.541 | −100.002 | 105.543 |
| 5 | 5.564 | −100.046 | 105.610 |

For both energies the error in eV is 0.054 for the inner cores' scatter, 0.067 for the last step of the relaxation and 0.000 for the mesh, which combine as √(0.054² + 0.067² + 0.000²) = 0.086. The slab's highest filled level lies 0.56 eV above the crystal's valence top. Within the atoms' spheres it is 57% O p, 32% Cr d and 4% In d, with 100% on the 50% of the atoms that lie within 2.5 Å of the outermost. The slab's lowest empty level lies 0.10 eV below the crystal's conduction bottom. Within the atoms' spheres it is 76% Cr d and 18% O p, with 2% on the 50% of the atoms that lie within 2.5 Å of the outermost.

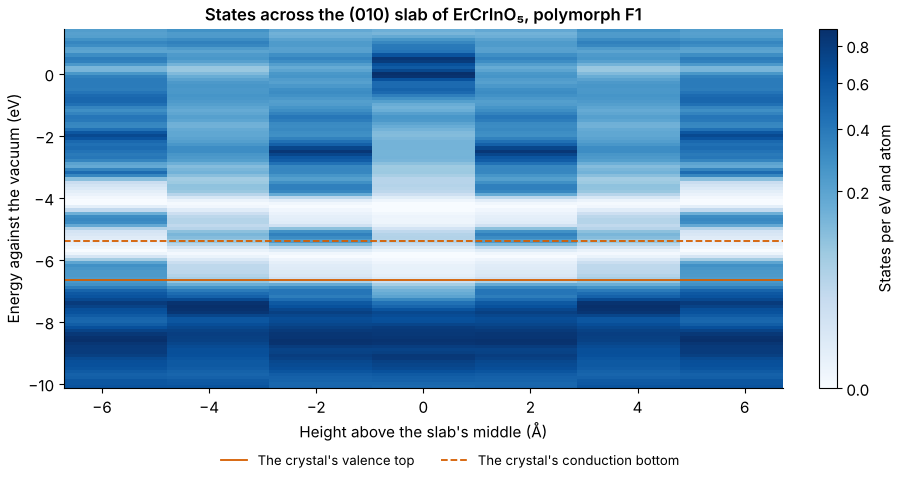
The density of states in slices across the (010) slab in r²SCAN+rVV10+U, counting only what lies within the atoms' spheres, with each atom shared between its two nearest slices. It comes from a 4×3×1 mesh with each level broadened by a Gaussian of 0.1 eV, so edges are blurred and a wide band can show false dips. The colour scale is stretched at its low end, so that faint states show.

These are the states per eV and atom near the edges, by slices of height in Å, for the upper half of the slab. Energies are in eV from the crystal's valence top.

| Energy | −1.0 to 1.0 | 1.0 to 2.9 | 2.9 to 4.8 | 4.8 to 6.7 |
| --- | --- | --- | --- | --- |
| −2.44 | 0.830 | 0.790 | 0.651 | 0.769 |
| −2.24 | 0.747 | 0.746 | 0.659 | 0.808 |
| −2.04 | 0.857 | 0.870 | 0.728 | 0.848 |
| −1.84 | 0.845 | 0.854 | 0.774 | 0.881 |
| −1.64 | 0.822 | 0.817 | 0.760 | 0.752 |
| −1.44 | 0.735 | 0.726 | 0.666 | 0.554 |
| −1.24 | 0.640 | 0.675 | 0.609 | 0.507 |
| −1.04 | 0.710 | 0.770 | 0.850 | 0.635 |
| −0.84 | 0.510 | 0.645 | 0.903 | 0.750 |
| −0.64 | 0.316 | 0.460 | 0.693 | 0.705 |
| −0.44 | 0.171 | 0.412 | 0.466 | 0.594 |
| −0.24 | 0.113 | 0.320 | 0.273 | 0.376 |
| −0.04 | 0.023 | 0.058 | 0.093 | 0.251 |
| 0.16 | 0.003 | 0.009 | 0.049 | 0.244 |
| 0.36 | 0.002 | 0.005 | 0.036 | 0.261 |
| 0.56 | 0.001 | 0.002 | 0.022 | 0.194 |
| 0.76 | 0.000 | 0.000 | 0.001 | 0.011 |
| 0.96 | 0.001 | 0.005 | 0.001 | 0.000 |
| 1.16 | 0.025 | 0.123 | 0.041 | 0.001 |
| 1.36 | 0.050 | 0.303 | 0.112 | 0.005 |
| 1.56 | 0.034 | 0.282 | 0.103 | 0.012 |
| 1.76 | 0.002 | 0.016 | 0.034 | 0.181 |
| 1.96 | 0.000 | 0.003 | 0.045 | 0.321 |
| 2.16 | 0.000 | 0.001 | 0.019 | 0.154 |
| 2.36 | 0.000 | 0.000 | 0.000 | 0.003 |
| 2.56 | 0.000 | 0.003 | 0.001 | 0.000 |
| 2.76 | 0.020 | 0.173 | 0.044 | 0.001 |
| 2.96 | 0.043 | 0.362 | 0.096 | 0.007 |
| 3.16 | 0.044 | 0.285 | 0.078 | 0.024 |
| 3.36 | 0.063 | 0.262 | 0.109 | 0.325 |
| 3.56 | 0.079 | 0.332 | 0.131 | 0.336 |

### The (111) face

The slab has 96 atoms in 3 repeats of the crystal, and as cut is 12.7 Å thick. No thicker one was run in DFT.

This is VASP's electrostatic energy of an electron, averaged over planes, on the slab's own zero. Each pair is a height above the slab's middle in Å and the energy in eV.

```
−13.48 4.402; −12.98 4.402; −12.48 4.401; −11.98 4.401; −11.48 4.401; −10.98 4.400; −10.48 4.400; −9.98 4.399; −9.48 4.399; −8.98 4.397; −8.48 4.392; −7.98 4.370; −7.48 4.262; −6.98 3.680; −6.48 1.535; −5.98 −2.095; −5.48 −5.052; −4.98 −7.460; −4.48 −4.848; −3.98 −4.308; −3.48 −6.942; −2.98 −6.293; −2.48 −1.838; −1.98 −3.661; −1.48 −6.825; −0.98 −7.970; −0.48 −4.818; 0.02 −4.242; 0.52 −7.119; 1.02 −6.929; 1.52 −2.540; 2.02 −3.849; 2.52 −6.049; 3.02 −8.799; 3.52 −5.926; 4.02 −4.548; 4.52 −5.907; 5.02 −6.609; 5.52 −3.272; 6.02 −0.016; 6.52 2.045; 7.02 3.639; 7.52 4.193; 8.02 4.283; 8.52 4.299; 9.02 4.302; 9.52 4.303; 10.02 4.303; 10.52 4.303; 11.02 4.303; 11.52 4.303; 12.02 4.303; 12.52 4.303; 13.02 4.303; 13.52 4.303
```

The vacuum level, read 1.5 Å from the cell's edge, is 4.401 eV below the slab and 4.303 above it. It changes by 0.000 eV over the next 0.7 Å inward.

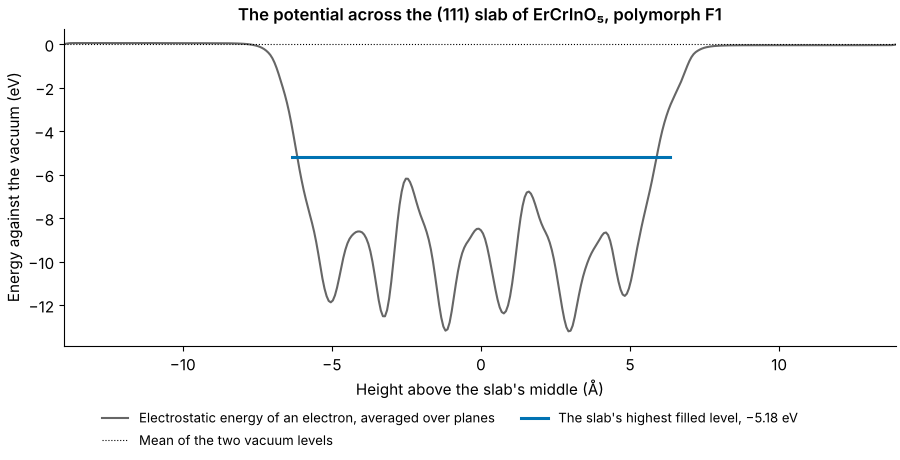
The potential across the (111) slab in r²SCAN+rVV10+U, with the slab's own highest filled level.

VASP printed the potential at each atom's core, and the levels at the k-points of the slab's highest filled one and its lowest empty one:

```
 average (electrostatic) potential at core
       1-123.4888       2-124.0171       3-125.1655       4-123.6039       5-123.9791
       6-124.1834       7-123.5133       8-123.9285       9-124.1914      10-124.1276
      11-123.8467      12-123.9428      13-123.8719      14-124.4750      15-123.8108
      16-123.2575      17-123.7316      18-124.3401      19-123.4442      20-123.8897
      21-123.7702      22-122.9560      23-123.5778      24-123.9207      25-124.1876
      26-123.7415      27-123.6639      28-124.1726      29-123.7104      30-124.1886
      31-123.5415      32-124.0594      33-123.9308      34-124.5374      35-124.2190
      36-124.2406      37-123.9010      38-124.3853      39-124.1060      40-123.9906
      41-123.9869      42-124.1936      43-124.1322      44-124.0481      45-124.7091
      46-124.7335      47-124.1452      48-124.4718      49-124.4005      50-124.1985
      51-124.1112      52-124.1058      53-124.4439      54-124.4674      55-124.1474
      56-125.5610      57-123.8202      58-124.2709      59-123.9498      60-124.1205
      61-106.0323      62-104.7668      63-105.0982      64-103.3906      65-105.2828
      66-105.0430      67-105.3806      68-105.1672      69-105.4651      70-103.5042
      71-106.3410      72-104.9604      73 -83.3557      74 -83.7165      75 -83.2737
      76 -83.3215      77 -82.9563      78 -83.1256      79 -83.4753      80 -83.3555
      81 -83.5439      82 -83.7031      83 -84.1080      84 -83.7571      85 -41.6584
      86 -41.2585      87 -41.5550      88 -41.1801      89 -41.2297      90 -40.9065
      91 -41.4871      92 -41.8106      93 -41.5391      94 -41.7611      95 -41.8133
      96 -41.8162

 spin component 1
 k-point     3 :       0.0000    0.3333    0.0000
  band No.  band energies     occupation 
    405      -0.9567      1.00000
    406      -0.9068      1.00000
    407      -0.8282      1.00000
    408      -0.0133      0.00000
    409       0.1084      0.00000
    410       0.1357      0.00000

 spin component 1
 k-point     2 :       0.3333    0.0000    0.0000
  band No.  band energies     occupation 
    405      -0.9648      1.00000
    406      -0.9256      1.00000
    407      -0.8444      1.00000
    408      -0.0189      0.00000
    409       0.1045      0.00000
    410       0.1387      0.00000
```

The potential at each atom's core, in eV, is compared with that at the same site of the crystal. The atoms marked as inner give the shift between the two zeros, and the others show how far the face's influence reaches.

| Atom | Height (Å) | In the slab | In the crystal | Shift | Inner |
| --- | --- | --- | --- | --- | --- |
| O 1 | −6.45 | −123.489 | −118.280 | −5.209 |  |
| O 2 | −5.99 | −124.017 | −118.918 | −5.100 |  |
| O 3 | −5.97 | −125.165 | −118.280 | −6.886 |  |
| Er 85 | −5.93 | −41.658 | −35.856 | −5.802 |  |
| O 8 | −5.81 | −123.928 | −118.683 | −5.246 |  |
| Cr 62 | −5.32 | −104.767 | −99.770 | −4.997 |  |
| O 4 | −5.24 | −123.604 | −118.366 | −5.238 |  |
| In 73 | −5.24 | −83.356 | −77.741 | −5.614 |  |
| Cr 61 | −5.20 | −106.032 | −99.770 | −6.262 |  |
| O 7 | −5.19 | −123.513 | −118.366 | −5.147 |  |
| O 6 | −5.06 | −124.183 | −118.122 | −6.061 |  |
| Er 86 | −5.03 | −41.258 | −35.507 | −5.752 |  |
| O 5 | −4.98 | −123.979 | −118.662 | −5.317 |  |
| O 9 | −4.64 | −124.191 | −118.280 | −5.912 |  |
| O 10 | −4.62 | −124.128 | −118.838 | −5.290 |  |
| In 74 | −4.38 | −83.716 | −77.741 | −5.975 |  |
| In 75 | −4.15 | −83.274 | −77.833 | −5.441 |  |
| O 12 | −4.06 | −123.943 | −118.683 | −5.260 |  |
| O 11 | −3.95 | −123.847 | −118.122 | −5.725 |  |
| O 14 | −3.41 | −124.475 | −118.838 | −5.637 |  |
| Er 87 | −3.39 | −41.555 | −35.856 | −5.699 |  |
| O 13 | −3.35 | −123.872 | −118.280 | −5.592 |  |
| O 15 | −3.31 | −123.811 | −118.366 | −5.445 |  |
| Cr 63 | −3.29 | −105.098 | −99.770 | −5.328 |  |
| Cr 64 | −3.17 | −103.391 | −99.770 | −3.621 |  |
| In 76 | −3.14 | −83.322 | −77.833 | −5.489 |  |
| O 17 | −3.14 | −123.732 | −118.366 | −5.366 |  |
| O 16 | −3.12 | −123.257 | −118.683 | −4.575 |  |
| O 18 | −3.09 | −124.340 | −118.918 | −5.423 |  |
| O 19 | −2.26 | −123.444 | −118.280 | −5.164 | yes |
| Er 88 | −2.09 | −41.180 | −35.856 | −5.324 | yes |
| O 20 | −2.08 | −123.890 | −118.662 | −5.228 | yes |
| Er 89 | −1.95 | −41.230 | −35.507 | −5.723 | yes |
| O 21 | −1.93 | −123.770 | −118.918 | −4.853 | yes |
| O 22 | −1.82 | −122.956 | −118.683 | −4.273 | yes |
| O 23 | −1.44 | −123.578 | −118.280 | −5.298 | yes |
| O 24 | −1.29 | −123.921 | −118.366 | −5.555 | yes |
| O 25 | −1.27 | −124.188 | −118.662 | −5.526 | yes |
| Cr 65 | −1.22 | −105.283 | −99.770 | −5.513 | yes |
| In 77 | −1.18 | −82.956 | −77.741 | −5.215 | yes |
| O 26 | −1.12 | −123.742 | −118.122 | −5.619 | yes |
| O 27 | −1.08 | −123.664 | −118.366 | −5.298 | yes |
| Er 90 | −1.06 | −40.907 | −35.507 | −5.400 | yes |
| O 28 | −1.05 | −124.173 | −118.683 | −5.490 | yes |
| Cr 66 | −0.97 | −105.043 | −99.770 | −5.273 | yes |
| In 78 | −0.39 | −83.126 | −77.741 | −5.384 | yes |
| O 29 | −0.38 | −123.710 | −118.280 | −5.431 | yes |
| O 30 | −0.33 | −124.189 | −118.838 | −5.351 | yes |
| In 79 | −0.04 | −83.475 | −77.833 | −5.643 | yes |
| O 31 | 0.28 | −123.541 | −118.122 | −5.419 | yes |
| O 32 | 0.31 | −124.059 | −118.683 | −5.377 | yes |
| O 33 | 0.45 | −123.931 | −118.280 | −5.651 | yes |
| Er 91 | 0.55 | −41.487 | −35.856 | −5.631 | yes |
| O 34 | 0.70 | −124.537 | −118.838 | −5.700 | yes |
| O 35 | 0.72 | −124.219 | −118.366 | −5.853 | yes |
| Cr 67 | 0.78 | −105.381 | −99.770 | −5.611 | yes |
| O 36 | 0.90 | −124.241 | −118.683 | −5.558 | yes |
| O 37 | 0.94 | −123.901 | −118.366 | −5.535 | yes |
| O 38 | 1.00 | −124.385 | −118.918 | −5.468 | yes |
| In 80 | 1.02 | −83.356 | −77.833 | −5.523 | yes |
| Cr 68 | 1.04 | −105.167 | −99.770 | −5.397 | yes |
| O 39 | 1.82 | −124.106 | −118.280 | −5.826 | yes |
| Er 92 | 1.99 | −41.811 | −35.856 | −5.955 | yes |
| O 40 | 2.00 | −123.991 | −118.662 | −5.329 | yes |
| Er 93 | 2.13 | −41.539 | −35.507 | −6.032 | yes |
| O 41 | 2.15 | −123.987 | −118.918 | −5.069 | yes |
| O 42 | 2.26 | −124.194 | −118.683 | −5.511 | yes |
| O 43 | 2.66 | −124.132 | −118.280 | −5.852 |  |
| O 44 | 2.81 | −124.048 | −118.366 | −5.682 |  |
| O 45 | 2.82 | −124.709 | −118.662 | −6.047 |  |
| Er 94 | 2.93 | −41.761 | −35.507 | −6.254 |  |
| Cr 69 | 2.93 | −105.465 | −99.770 | −5.695 |  |
| In 81 | 2.95 | −83.544 | −77.741 | −5.803 |  |
| O 47 | 3.01 | −124.145 | −118.366 | −5.779 |  |
| Cr 70 | 3.06 | −103.504 | −99.770 | −3.734 |  |
| O 48 | 3.09 | −124.472 | −118.683 | −5.789 |  |
| O 46 | 3.25 | −124.734 | −118.122 | −6.611 |  |
| O 49 | 3.79 | −124.400 | −118.280 | −6.121 |  |
| O 50 | 3.80 | −124.198 | −118.838 | −5.361 |  |
| In 83 | 3.89 | −84.108 | −77.833 | −6.275 |  |
| In 82 | 3.90 | −83.703 | −77.741 | −5.962 |  |
| O 51 | 4.33 | −124.111 | −118.122 | −5.989 |  |
| Er 95 | 4.53 | −41.813 | −35.856 | −5.957 |  |
| O 52 | 4.64 | −124.106 | −118.683 | −5.423 |  |
| O 54 | 4.66 | −124.467 | −118.838 | −5.630 |  |
| O 55 | 4.80 | −124.147 | −118.366 | −5.781 |  |
| O 58 | 4.85 | −124.271 | −118.918 | −5.353 |  |
| Cr 71 | 5.01 | −106.341 | −99.770 | −6.571 |  |
| O 57 | 5.02 | −123.820 | −118.366 | −5.454 |  |
| In 84 | 5.11 | −83.757 | −77.833 | −5.924 |  |
| Cr 72 | 5.21 | −104.960 | −99.770 | −5.191 |  |
| O 53 | 5.47 | −124.444 | −118.280 | −6.164 |  |
| O 59 | 5.75 | −123.950 | −118.662 | −5.288 |  |
| Er 96 | 5.77 | −41.816 | −35.507 | −6.309 |  |
| O 56 | 6.00 | −125.561 | −118.683 | −6.878 |  |
| O 60 | 6.56 | −124.121 | −118.683 | −5.438 |  |

The 38 inner atoms' mean shift is −5.448 eV, with a scatter of 0.265 about a slope that, if it went on, would drop 0.67 eV from the middle to a side.

No band edges are taken from this face, since its two sides differ, and its middle holds a field of about 0.1 V/Å, in a slab 13 Å thick. Its own highest filled level lies 5.23 and 5.13 eV under the vacuum below and above.

### The (011) face

The slab has 64 atoms in 2 repeats of the crystal, and as cut is 11.3 Å thick. No thicker one was run in DFT.

This is VASP's electrostatic energy of an electron, averaged over planes, on the slab's own zero. Each pair is a height above the slab's middle in Å and the energy in eV.

```
−12.80 4.870; −12.30 4.870; −11.80 4.871; −11.30 4.871; −10.80 4.872; −10.30 4.873; −9.80 4.875; −9.30 4.877; −8.80 4.878; −8.30 4.878; −7.80 4.871; −7.30 4.828; −6.80 4.607; −6.30 3.327; −5.80 1.128; −5.30 −1.890; −4.80 −6.651; −4.30 −3.813; −3.80 −5.519; −3.30 −5.210; −2.80 −2.694; −2.30 −8.635; −1.80 −11.567; −1.30 −5.619; −0.80 −3.891; −0.30 −3.194; 0.20 −4.901; 0.70 −8.042; 1.20 −5.130; 1.70 −3.113; 2.20 −5.301; 2.70 −3.256; 3.20 −6.698; 3.70 −10.951; 4.20 −7.528; 4.70 −6.682; 5.20 −3.372; 5.70 0.471; 6.20 3.016; 6.70 3.568; 7.20 3.668; 7.70 3.687; 8.20 3.692; 8.70 3.693; 9.20 3.694; 9.70 3.695; 10.20 3.695; 10.70 3.696; 11.20 3.696; 11.70 3.696; 12.20 3.696; 12.70 3.696
```

The vacuum level, read 1.5 Å from the cell's edge, is 4.871 eV below the slab and 3.696 above it. It changes by 0.001 eV over the next 0.7 Å inward.

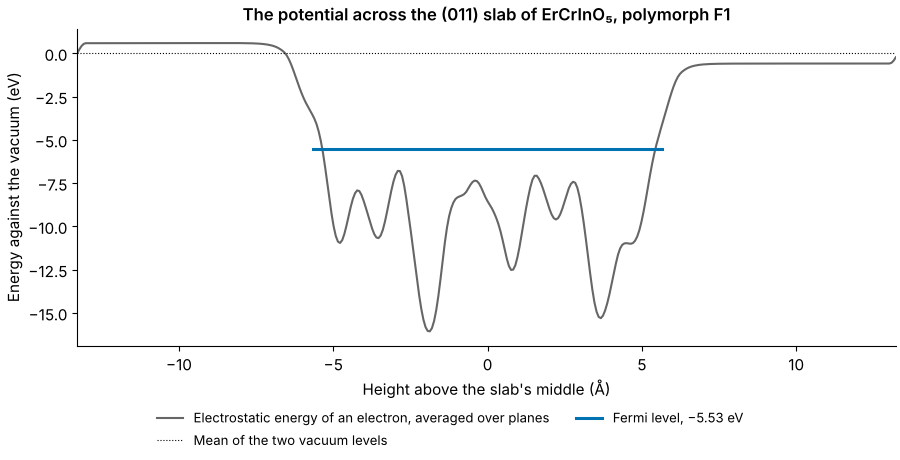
The potential across the (011) slab in r²SCAN+rVV10+U, with its Fermi level. The step at the cell's edge is the dipole correction.

```
 E-fermi :  -1.2513     XC(G=0):  -5.5878     alpha+bet : -5.5423
```

The slab's Fermi level is −1.251 eV, so its work function is 6.12 and 4.95 eV below and above. The crystal has a gap and this slab has none, so the face's own states hold the Fermi level, and it gives no band edges.

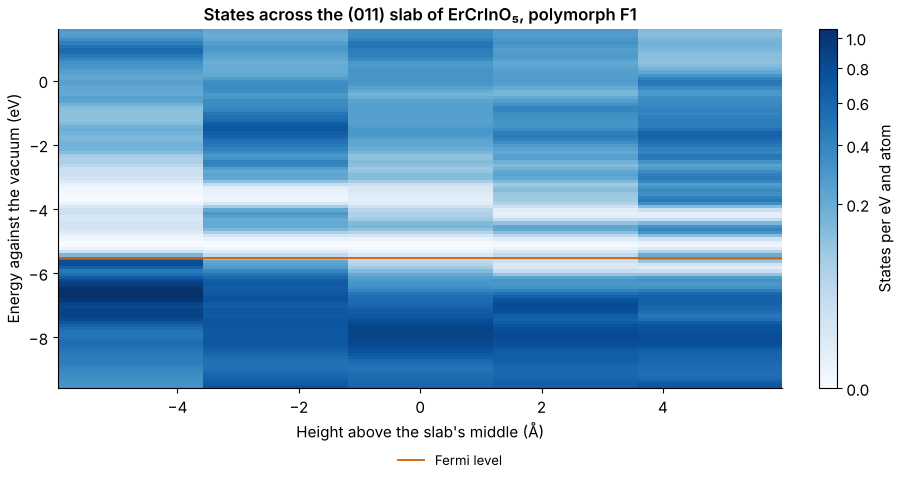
The density of states in slices across the (011) slab in r²SCAN+rVV10+U, counting only what lies within the atoms' spheres, with each atom shared between its two nearest slices. It comes from a 4×2×1 mesh with each level broadened by a Gaussian of 0.1 eV, so edges are blurred and a wide band can show false dips. The colour scale is stretched at its low end, so that faint states show.

### The hybrid's correction

A semilocal functional usually puts a crystal's filled levels too high and its gap too narrow. The effect of the hybrid HSE06 is found on a thin slab of 32 atoms cut on (010) and relaxed in PET-OMat, and on the crystal. Each is run in both functionals at one geometry, cutoff (500 eV) and mesh, so that those errors cancel. The slab gives the move of the valence top against the vacuum, and the crystal the change of the gap. The hybrid has no U.

The thin slab in r²SCAN+rVV10+U, with its cycles, its levels at the two edges and its planar average:

```
       N       E                     dE             d eps       ncg     rms          rms(c)
DAV:   1    -0.476564985185E+03   -0.47656E+03   -0.71002E+00  5085   0.314E+01    0.597E+00
DAV:   2    -0.476267990651E+03    0.29699E+00   -0.13723E+00  5190   0.169E+01    0.332E+00
DAV:   3    -0.476294315174E+03   -0.26325E-01   -0.32087E-01  5280   0.505E+00    0.297E+00
DAV:   4    -0.476280998985E+03    0.13316E-01   -0.10001E-01  5280   0.377E+00    0.162E+00
DAV:   5    -0.476278665162E+03    0.23338E-02   -0.61732E-02  5280   0.246E+00    0.951E-01
DAV:   6    -0.476277495838E+03    0.11693E-02   -0.18200E-02  5280   0.157E+00    0.424E-01
DAV:   7    -0.476278079226E+03   -0.58339E-03   -0.80005E-03  5265   0.714E-01    0.303E-01
DAV:   8    -0.476279006078E+03   -0.92685E-03   -0.23705E-03  5280   0.510E-01    0.203E-01
DAV:   9    -0.476280630967E+03   -0.16249E-02   -0.17085E-03  5280   0.416E-01    0.735E-02
DAV:  10    -0.476280986006E+03   -0.35504E-03   -0.51377E-04  4935   0.182E-01    0.526E-02
DAV:  11    -0.476281718221E+03   -0.73221E-03   -0.41968E-04  4140   0.130E-01    0.432E-02
DAV:  12    -0.476282003840E+03   -0.28562E-03   -0.17757E-04  3705   0.115E-01    0.247E-02
DAV:  13    -0.476282302364E+03   -0.29852E-03   -0.17548E-04  4020   0.991E-02    0.177E-02
DAV:  14    -0.476282782360E+03   -0.48000E-03   -0.38812E-04  4440   0.981E-02    0.244E-02
DAV:  15    -0.476282840538E+03   -0.58178E-04   -0.81950E-05  3315   0.754E-02    0.163E-02
DAV:  16    -0.476282801226E+03    0.39312E-04   -0.13459E-04  3645   0.732E-02    0.205E-02
DAV:  17    -0.476282833456E+03   -0.32230E-04   -0.99891E-05  3690   0.653E-02    0.868E-03
DAV:  18    -0.476282886553E+03   -0.53097E-04   -0.25396E-05  2700   0.605E-02    0.659E-03
DAV:  19    -0.476282829924E+03    0.56629E-04   -0.15703E-05  2445   0.450E-02    0.500E-03
DAV:  20    -0.476282865257E+03   -0.35333E-04   -0.94561E-06  2280   0.494E-02    0.668E-03
DAV:  21    -0.476282925188E+03   -0.59931E-04   -0.95399E-06  2265   0.418E-02    0.446E-03
DAV:  22    -0.476283003816E+03   -0.78629E-04   -0.79111E-06  2220   0.452E-02    0.333E-03
DAV:  23    -0.476283138966E+03   -0.13515E-03   -0.74381E-06  2220   0.422E-02    0.305E-03
DAV:  24    -0.476283217925E+03   -0.78959E-04   -0.63655E-06  2220   0.408E-02    0.210E-03
DAV:  25    -0.476283210255E+03    0.76701E-05   -0.55644E-06  2220   0.389E-02
   1 F= -.47628321E+03 E0= -.47628321E+03  d E =-.880466E-14  mag=     8.0000

 spin component 1
 k-point     3 :       0.0000    0.5000    0.0000
  band No.  band energies     occupation 
    134      -2.4972      1.00000
    135      -2.1845      1.00000
    136      -2.1845      1.00000
    137      -0.9825      0.00000
    138      -0.9825      0.00000
    139      -0.8305      0.00000

 spin component 1
 k-point     2 :       0.3333    0.0000    0.0000
  band No.  band energies     occupation 
    134      -2.6942      1.00000
    135      -2.5257      1.00000
    136      -2.5071      1.00000
    137      -1.1539      0.00000
    138      -1.1361      0.00000
    139      -0.7747      0.00000

−10.39 3.686; −9.89 3.686; −9.39 3.686; −8.89 3.687; −8.39 3.687; −7.89 3.687; −7.39 3.687; −6.89 3.687; −6.39 3.687; −5.89 3.686; −5.39 3.681; −4.89 3.660; −4.39 3.545; −3.89 2.904; −3.39 −1.057; −2.89 −9.391; −2.39 −9.828; −1.89 −11.667; −1.39 −7.352; −0.89 −9.946; −0.39 −2.938; 0.11 −0.524; 0.61 −6.733; 1.11 −9.199; 1.61 −8.704; 2.11 −11.920; 2.61 −9.594; 3.11 −6.632; 3.61 1.573; 4.11 3.317; 4.61 3.618; 5.11 3.673; 5.61 3.684; 6.11 3.686; 6.61 3.687; 7.11 3.687; 7.61 3.687; 8.11 3.687; 8.61 3.687; 9.11 3.687; 9.61 3.686; 10.11 3.686; 10.61 3.686
```

The crystal in r²SCAN+rVV10+U:

```
       N       E                     dE             d eps       ncg     rms          rms(c)
DAV:   1    -0.485572752970E+03   -0.48557E+03   -0.67148E+00 10005   0.283E+01    0.537E+00
DAV:   2    -0.485399984650E+03    0.17277E+00   -0.11412E+00 10380   0.145E+01    0.334E+00
DAV:   3    -0.485412144824E+03   -0.12160E-01   -0.24035E-01 10560   0.477E+00    0.286E+00
DAV:   4    -0.485417352283E+03   -0.52075E-02   -0.10102E-01 10560   0.328E+00    0.153E+00
DAV:   5    -0.485422572456E+03   -0.52202E-02   -0.47966E-02 10530   0.204E+00    0.100E+00
DAV:   6    -0.485422847256E+03   -0.27480E-03   -0.95710E-03 10560   0.141E+00    0.223E-01
DAV:   7    -0.485423154920E+03   -0.30766E-03   -0.46644E-03 10500   0.543E-01    0.204E-01
DAV:   8    -0.485423218226E+03   -0.63306E-04   -0.11911E-03 10560   0.336E-01    0.152E-01
DAV:   9    -0.485423223334E+03   -0.51083E-05   -0.59584E-04 10500   0.321E-01    0.931E-02
DAV:  10    -0.485423240306E+03   -0.16972E-04   -0.20999E-04  8235   0.183E-01    0.286E-02
DAV:  11    -0.485423245582E+03   -0.52754E-05   -0.85642E-05  6465   0.104E-01
   1 F= -.48542325E+03 E0= -.48542325E+03  d E =-.141627E-14  mag=     8.0000

 spin component 1
 k-point     1 :       0.0000    0.0000    0.0000
  band No.  band energies     occupation 
    134       3.8615      1.00000
    135       4.0084      1.00000
    136       4.1830      1.00000
    137       5.5784      0.00000
    138       5.6326      0.00000
    139       5.6452      0.00000

 spin component 1
 k-point     2 :       0.3333    0.0000    0.0000
  band No.  band energies     occupation 
    134       3.8449      1.00000
    135       3.9217      1.00000
    136       4.0190      1.00000
    137       5.4406      0.00000
    138       5.5765      0.00000
    139       5.6492      0.00000
```

The thin slab in HSE06, with its cycles, its levels at the two edges and its planar average:

```
       N       E                     dE             d eps       ncg     rms          rms(c)
DAV:   1    -0.298897192124E+03   -0.29890E+03   -0.12226E+01  5640   0.411E+01    0.691E+00
DAV:   2    -0.298442645697E+03    0.45455E+00   -0.24670E+00  5370   0.182E+01    0.408E+00
DAV:   3    -0.298570326586E+03   -0.12768E+00   -0.10452E+00  5760   0.126E+01    0.400E+00
DAV:   4    -0.298526856430E+03    0.43470E-01   -0.36153E-01  5070   0.113E+01    0.298E+00
DAV:   5    -0.298660671676E+03   -0.13382E+00   -0.41901E-01  5760   0.710E+00    0.316E+00
DAV:   6    -0.298457110307E+03    0.20356E+00   -0.28917E-01  5220   0.952E+00    0.912E-01
DAV:   7    -0.298515444049E+03   -0.58334E-01   -0.14970E-01  5760   0.240E+00    0.103E+00
DAV:   8    -0.298518642809E+03   -0.31988E-02   -0.21630E-02  5310   0.102E+00    0.973E-01
DAV:   9    -0.298514503776E+03    0.41390E-02   -0.37849E-03  5760   0.576E-01    0.927E-01
DAV:  10    -0.298505916097E+03    0.85877E-02   -0.77541E-03  5520   0.135E+00    0.601E-01
DAV:  11    -0.298523178143E+03   -0.17262E-01   -0.19614E-02  5520   0.204E+00    0.135E+00
DAV:  12    -0.298514498589E+03    0.86796E-02   -0.32561E-03  5580   0.703E-01    0.107E+00
DAV:  13    -0.298512095598E+03    0.24030E-02   -0.10044E-03  5700   0.297E-01    0.977E-01
DAV:  14    -0.298510801480E+03    0.12941E-02   -0.15324E-03  5700   0.328E-01    0.783E-01
DAV:  15    -0.298507589483E+03    0.32120E-02   -0.54702E-03  5640   0.904E-01    0.355E-01
DAV:  16    -0.298508512157E+03   -0.92267E-03   -0.12721E-02  5760   0.102E+00    0.186E-01
DAV:  17    -0.298511245682E+03   -0.27335E-02   -0.53706E-03  5460   0.483E-01    0.348E-01
DAV:  18    -0.298511665726E+03   -0.42004E-03   -0.11447E-03  5760   0.215E-01    0.429E-01
DAV:  19    -0.298512722714E+03   -0.10570E-02   -0.90008E-04  5730   0.213E-01    0.541E-01
DAV:  20    -0.298511444623E+03    0.12781E-02   -0.20075E-04  5490   0.179E-01    0.500E-01
DAV:  21    -0.298508537520E+03    0.29071E-02   -0.36203E-03  5670   0.664E-01    0.207E-01
DAV:  22    -0.298509115691E+03   -0.57817E-03   -0.28825E-03  5640   0.388E-01    0.455E-02
DAV:  23    -0.298509522723E+03   -0.40703E-03   -0.32513E-04  4860   0.201E-01    0.584E-02
DAV:  24    -0.298510084535E+03   -0.56181E-03   -0.96491E-04  5670   0.342E-01    0.192E-01
DAV:  25    -0.298509620341E+03    0.46419E-03   -0.26652E-04  5430   0.242E-01    0.119E-01
DAV:  26    -0.298509552453E+03    0.67888E-04   -0.94844E-04  5760   0.310E-01    0.280E-02
DAV:  27    -0.298509791332E+03   -0.23888E-03   -0.46877E-04  5520   0.122E-01    0.837E-02
DAV:  28    -0.298509860636E+03   -0.69304E-04   -0.12103E-04  5400   0.603E-02    0.115E-01
DAV:  29    -0.298509851695E+03    0.89409E-05   -0.34456E-05  4260   0.340E-02    0.124E-01
DAV:  30    -0.298509757734E+03    0.93961E-04   -0.28586E-05  4290   0.742E-02    0.954E-02
DAV:  31    -0.298509733266E+03    0.24467E-04   -0.62832E-05  5040   0.593E-02    0.664E-02
DAV:  32    -0.298509741742E+03   -0.84756E-05   -0.20428E-05  3900   0.356E-02    0.522E-02
DAV:  33    -0.298509755110E+03   -0.13368E-04   -0.71646E-06  3390   0.190E-02    0.477E-02
DAV:  34    -0.298509759304E+03   -0.41946E-05   -0.17481E-06  2430   0.130E-02    0.457E-02
DAV:  35    -0.298509764204E+03   -0.48996E-05   -0.12686E-06  2490   0.117E-02    0.446E-02
DAV:  36    -0.298509794442E+03   -0.30238E-04   -0.46995E-06  2820   0.287E-02    0.536E-02
DAV:  37    -0.298509812614E+03   -0.18172E-04   -0.43293E-06  3000   0.203E-02    0.569E-02
DAV:  38    -0.298509798173E+03    0.14440E-04   -0.24406E-06  2880   0.282E-02    0.481E-02
DAV:  39    -0.298509779419E+03    0.18755E-04   -0.19598E-05  3660   0.456E-02    0.286E-02
DAV:  40    -0.298509781718E+03   -0.22990E-05   -0.36983E-05  4440   0.501E-02    0.839E-03
DAV:  41    -0.298509789124E+03   -0.74065E-05   -0.15594E-05  3570   0.231E-02    0.421E-03
DAV:  42    -0.298509791742E+03   -0.26182E-05   -0.25903E-06  2760   0.152E-02
   1 F= -.29850979E+03 E0= -.29850979E+03  d E =-.534688E-55  mag=     8.0000

 spin component 1
 k-point     3 :       0.0000    0.5000    0.0000
  band No.  band energies     occupation 
    134      -3.3309      1.00000
    135      -2.9541      1.00000
    136      -2.9541      1.00000
    137      -0.5352      0.00000
    138      -0.5352      0.00000
    139      -0.3245      0.00000

 spin component 1
 k-point     2 :       0.3333    0.0000    0.0000
  band No.  band energies     occupation 
    134      -3.4634      1.00000
    135      -3.3300      1.00000
    136      -3.3267      1.00000
    137      -0.7270      0.00000
    138      -0.7018      0.00000
    139      -0.2596      0.00000

−10.39 3.667; −9.89 3.667; −9.39 3.667; −8.89 3.667; −8.39 3.667; −7.89 3.667; −7.39 3.667; −6.89 3.667; −6.39 3.667; −5.89 3.666; −5.39 3.662; −4.89 3.642; −4.39 3.530; −3.89 2.898; −3.39 −1.041; −2.89 −9.358; −2.39 −9.788; −1.89 −11.626; −1.39 −7.299; −0.89 −9.910; −0.39 −2.904; 0.11 −0.488; 0.61 −6.701; 1.11 −9.155; 1.61 −8.654; 2.11 −11.882; 2.61 −9.556; 3.11 −6.605; 3.61 1.580; 4.11 3.306; 4.61 3.601; 5.11 3.655; 5.61 3.665; 6.11 3.667; 6.61 3.667; 7.11 3.667; 7.61 3.667; 8.11 3.667; 8.61 3.667; 9.11 3.667; 9.61 3.667; 10.11 3.667; 10.61 3.667
```

The crystal in HSE06:

```
       N       E                     dE             d eps       ncg     rms          rms(c)
DAV:   1    -0.306403157079E+03   -0.30640E+03   -0.96254E+00 10520   0.414E+01    0.663E+00
DAV:   2    -0.305931912080E+03    0.47124E+00   -0.26321E+00 10380   0.183E+01    0.365E+00
DAV:   3    -0.306079527636E+03   -0.14762E+00   -0.13047E+00 11520   0.140E+01    0.374E+00
DAV:   4    -0.306029491241E+03    0.50036E-01   -0.25568E-01 10820   0.968E+00    0.278E+00
DAV:   5    -0.306106304253E+03   -0.76813E-01   -0.23516E-01 11360   0.715E+00    0.219E+00
DAV:   6    -0.306009403823E+03    0.96900E-01   -0.15559E-01 10360   0.894E+00    0.757E-01
DAV:   7    -0.306035993774E+03   -0.26590E-01   -0.55152E-02 11520   0.176E+00    0.802E-01
DAV:   8    -0.306032920149E+03    0.30736E-02   -0.10016E-02 11140   0.107E+00    0.610E-01
DAV:   9    -0.306030976057E+03    0.19441E-02   -0.17774E-03 11440   0.555E-01    0.500E-01
DAV:  10    -0.306031006525E+03   -0.30468E-04   -0.69029E-04 11520   0.180E-01    0.442E-01
DAV:  11    -0.306029466140E+03    0.15404E-02   -0.13541E-03 11060   0.626E-01    0.175E-01
DAV:  12    -0.306029607990E+03   -0.14185E-03   -0.21684E-03 11520   0.467E-01    0.963E-02
DAV:  13    -0.306030210333E+03   -0.60234E-03   -0.13551E-03 11520   0.352E-01    0.156E-01
DAV:  14    -0.306030300353E+03   -0.90019E-04   -0.32537E-04 11080   0.130E-01    0.184E-01
DAV:  15    -0.306030596034E+03   -0.29568E-03   -0.23633E-04  8640   0.147E-01    0.243E-01
DAV:  16    -0.306029865943E+03    0.73009E-03   -0.26711E-04 10500   0.310E-01    0.147E-01
DAV:  17    -0.306029830367E+03    0.35576E-04   -0.31955E-04 10560   0.142E-01    0.909E-02
DAV:  18    -0.306029910408E+03   -0.80040E-04   -0.65610E-05 10260   0.700E-02    0.872E-02
DAV:  19    -0.306029920733E+03   -0.10325E-04   -0.80851E-06  5460   0.287E-02    0.862E-02
DAV:  20    -0.306029885924E+03    0.34809E-04   -0.13501E-05  6120   0.553E-02    0.686E-02
DAV:  21    -0.306029847216E+03    0.38707E-04   -0.23086E-04 11100   0.181E-01    0.370E-02
DAV:  22    -0.306029900381E+03   -0.53165E-04   -0.14245E-04 10620   0.810E-02    0.567E-02
DAV:  23    -0.306029913445E+03   -0.13064E-04   -0.31019E-05  8420   0.407E-02    0.656E-02
DAV:  24    -0.306029968775E+03   -0.55329E-04   -0.34209E-05  7020   0.780E-02    0.893E-02
DAV:  25    -0.306029933246E+03    0.35528E-04   -0.11094E-05  6800   0.496E-02    0.841E-02
DAV:  26    -0.306029843883E+03    0.89363E-04   -0.73168E-05  8760   0.153E-01    0.403E-02
DAV:  27    -0.306029867002E+03   -0.23119E-04   -0.83120E-05 10260   0.668E-02    0.285E-02
DAV:  28    -0.306029874952E+03   -0.79499E-05   -0.14697E-05  7040   0.344E-02    0.295E-02
DAV:  29    -0.306029877260E+03   -0.23082E-05   -0.44919E-06  4360   0.242E-02
   1 F= -.30602988E+03 E0= -.30602988E+03  d E =-.226572E-16  mag=     8.0000

 spin component 1
 k-point     1 :       0.0000    0.0000    0.0000
  band No.  band energies     occupation 
    134       3.0879      1.00000
    135       3.1277      1.00000
    136       3.3928      1.00000
    137       6.0345      0.00000
    138       6.0806      0.00000
    139       6.0865      0.00000

 spin component 1
 k-point     2 :       0.3333    0.0000    0.0000
  band No.  band energies     occupation 
    134       3.0379      1.00000
    135       3.1131      1.00000
    136       3.1452      1.00000
    137       5.8667      0.00000
    138       6.0185      0.00000
    139       6.1176      0.00000
```

| eV | r²SCAN+rVV10+U | HSE06 |
| --- | --- | --- |
| Slab (3×2×1): vacuum level | 3.686 | 3.667 |
| Slab: highest filled level | −2.184 | −2.954 |
| Slab: their difference | 5.870 | 6.621 |
| Crystal (3×2×2): highest filled level | 4.183 | 3.393 |
| Crystal: lowest empty level | 5.441 | 5.867 |
| Crystal: gap on that mesh | 1.258 | 2.474 |

HSE06 changes the ionisation energy by 6.621 − 5.870 = +0.751 eV, and the gap by +1.216 eV, to 2.47. The electron affinity therefore changes by −0.465 eV. These changes are applied to every face, which assumes that the thin slab's levels respond as the crystal's do. As a test, the thin slab's own gap goes from 1.030 to 2.227 eV, a change that differs from the crystal's by 0.019 eV. That is taken as the error of the shift, though it tests the gap and not the valence top alone.

### The alignment

| Face | Ionisation energy, r²SCAN+rVV10+U (eV) | Electron affinity (eV) | Ionisation energy, shifted by HSE06 (eV) | Electron affinity (eV) |
| --- | --- | --- | --- | --- |
| (010) | 6.66 | 5.40 | 7.41 | 4.93 |

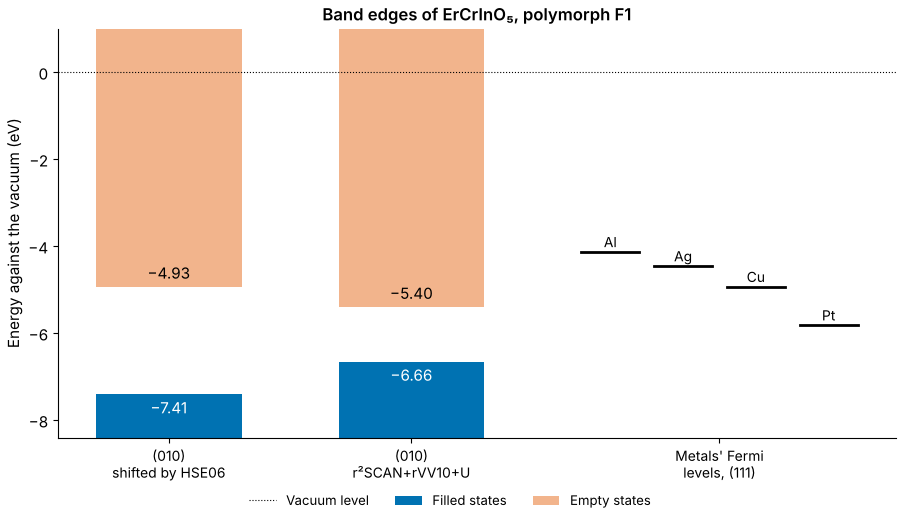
The band edges against the vacuum, face by face, beside the Fermi levels of metals as calculated in r²SCAN+rVV10.

In r²SCAN+rVV10+U the (010) slab has a filled level 0.56 eV above the valence top, with 100% of it on the outer 50% of the atoms.

By the Schottky–Mott rule a metal of work function Φ has a barrier of Φ less the affinity for electrons, and of the ionisation energy less Φ for holes. A negative barrier means that carriers spill in. Real interfaces have states of their own, which draw the barriers toward a common value. The metals' work functions come from (111) slabs, calculated in r²SCAN+rVV10 by the same method. For each, the Fermi level and the planar average were:

```
Al, 9 layers, 20×20×1 mesh

 E-fermi :   4.0038     XC(G=0):  -7.6679     alpha+bet : -9.9940

−14.64 8.146; −13.14 8.146; −11.64 8.032; −10.14 3.371; −8.64 −3.695; −7.14 −11.490; −5.64 3.044; −4.14 −6.661; −2.64 −9.401; −1.14 3.188; 0.36 −9.142; 1.86 −6.858; 3.36 3.047; 4.86 −11.383; 6.36 −4.547; 7.86 2.814; 9.36 −13.411; 10.86 7.278; 12.36 8.130; 13.86 8.147; 15.36 8.145
```

So Al has 8.146 − (4.004) = 4.14 eV.

```
Ag, 9 layers, 20×20×1 mesh

 E-fermi :   3.0705     XC(G=0):  -8.9833     alpha+bet : -6.3007

−15.12 7.538; −13.62 7.537; −12.12 7.489; −10.62 5.384; −9.12 −10.134; −7.62 −4.396; −6.12 2.654; −4.62 −13.264; −3.12 0.235; −1.62 −0.237; −0.12 −13.071; 1.38 2.918; 2.88 −5.026; 4.38 −9.917; 5.88 3.656; 7.38 −9.875; 8.88 −4.741; 10.38 3.585; 11.88 7.450; 13.38 7.536; 14.88 7.538
```

So Ag has 7.538 − (3.070) = 4.47 eV.

```
Cu, 10 layers, 22×22×1 mesh

 E-fermi :   1.7365     XC(G=0):  -9.4817     alpha+bet : -7.3724

−14.81 6.679; −13.31 6.674; −11.81 6.627; −10.31 4.255; −8.81 −5.879; −7.31 −8.695; −5.81 −1.137; −4.31 0.255; −2.81 −7.567; −1.31 −7.301; 0.19 0.661; 1.69 −1.623; 3.19 −9.003; 4.69 −5.147; 6.19 1.355; 7.69 −3.765; 9.19 −9.046; 10.69 5.743; 12.19 6.656; 13.69 6.675; 15.19 6.680
```

So Cu has 6.679 − (1.736) = 4.94 eV.

```
Pt, 9 layers, 20×20×1 mesh

 E-fermi :   4.3449     XC(G=0): -10.1580     alpha+bet : -9.2344

−14.69 10.172; −13.19 10.170; −11.69 10.127; −10.19 6.765; −8.69 −10.223; −7.19 −10.721; −5.69 3.965; −4.19 −12.144; −2.69 −10.215; −1.19 3.995; 0.31 −12.902; 1.81 −9.117; 3.31 3.831; 4.81 −13.684; 6.31 −8.427; 7.81 4.113; 9.31 −14.334; 10.81 9.616; 12.31 10.164; 13.81 10.171; 15.31 10.172
```

So Pt has 10.172 − (4.345) = 5.83 eV.

The barriers are those on (010) in the HSE06-shifted levels, whose ionisation energy is 7.41 eV and affinity 4.93 eV.

| Metal | Φ on (111) (eV) | Barrier for electrons (eV) | Barrier for holes (eV) |
| --- | --- | --- | --- |
| Al | 4.14 | −0.79 | 3.26 |
| Ag | 4.47 | −0.47 | 2.94 |
| Cu | 4.94 | 0.01 | 2.46 |
| Pt | 5.83 | 0.89 | 1.58 |



### Result

On (010), the lowest of the faces that give band edges in DFT, the ionisation energy is 7.41 ± 0.09 eV and the electron affinity 4.93 ± 0.09 eV in the HSE06-shifted levels, with a gap of 2.47 eV. The error in eV is 0.054 for the inner cores' scatter, 0.067 for the last step of the relaxation, 0.000 for the mesh and 0.019 for the hybrid's shift, which combine as √(0.054² + 0.067² + 0.000² + 0.019²) = 0.088, and leaves out the functional's own. In r²SCAN+rVV10+U they are 6.66 and 5.40 eV.

By the Schottky–Mott rule, which ignores the interface's own states, the barrier for electrons from Al is none, and that for holes from Pt is 1.58 eV. Water's redox levels weren't simulated, so nothing is claimed about splitting it.

### Limits

The faces are clean and in vacuum. Water, adsorbates or another termination add dipoles, which would move these levels. Spin–orbit coupling is left out, and would move an edge that lies on a heavy element. An edge that lies in a shell with a U moves with that U, whose own error isn't in the bar, and multiplets are left out. The 4f shell of Er is frozen in the core, so its levels are missing, though they could lie in the gap and set an edge. (111) gives no band edges, since its two sides differ, and its middle holds a field of about 0.1 V/Å, in a slab 13 Å thick. (011) gives no band edges, since its slab has no gap, so the face's own states set the potential inside it.
